# Simulated properties of BaSr2Br3Cl3, polymorph F3

The nominal charges in BaSr2Br3Cl3 are Ba +2, Sr +2, Br -1 and Cl -1. A structure search gave the polymorphs and their orderings their names. “The learned potential” is the interatomic potential of that search. Our DFT code, like VASP, is a plane-wave DFT code. These logs supplement a report on the compound, whose other calculations supply the inputs that aren't derived here.

F3-11, an ordering of polymorph F3, as relaxed in r²SCAN+rVV10 with no U, in fractional coordinates:
P1; a 9.209, b 9.209, c 12.169, α 95.4, β 95.4, γ 97.3
Ba 0.460 0.792 0.876
Ba 0.042 0.709 0.625
Ba 0.291 0.958 0.374
Ba 0.957 0.290 0.372
Sr 0.999 0.001 0.000
Sr 0.252 0.252 0.753
Sr 0.709 0.044 0.626
Sr 0.501 0.499 0.500
Sr 0.541 0.211 0.123
Sr 0.747 0.747 0.248
Sr 0.208 0.541 0.123
Sr 0.792 0.457 0.875
Br 0.457 0.450 0.956
Br 0.442 0.849 0.148
Br 0.101 0.692 0.900
Br 0.706 0.704 0.704
Br 0.695 0.108 0.898
Br 0.358 0.949 0.651
Br 0.948 0.955 0.455
Br 0.941 0.350 0.651
Br 0.601 0.194 0.397
Br 0.205 0.207 0.200
Br 0.196 0.599 0.393
Br 0.847 0.441 0.143
Cl 0.313 0.067 0.942
Cl 0.315 0.559 0.686
Cl 0.754 0.744 0.998
Cl 0.568 0.312 0.689
Cl 0.567 0.814 0.442
Cl 0.996 0.005 0.751
Cl 0.809 0.563 0.434
Cl 0.803 0.059 0.182
Cl 0.252 0.252 0.503
Cl 0.060 0.806 0.185
Cl 0.062 0.319 0.939
Cl 0.496 0.497 0.247
Ba has 9 Br/Cl at 3.07–3.41 Å; Sr has 9 Br/Cl at 2.98–3.39 Å.
By those neighbours, the Ba polyhedra share corners and faces with one another and form a three-dimensional network; the Sr polyhedra share corners, edges and faces with one another and form a three-dimensional network. All the bonds between cations and anions together form a three-dimensional network.

F3-1, one ordering of polymorph F3, as relaxed in r²SCAN+rVV10 with no U, in fractional coordinates:
P-6; a 7.975, b 7.975, c 4.593, α 90.0, β 90.0, γ 120.0
Ba 1b 0.000 0.000 0.500
Sr 1e 0.667 0.333 0.000
Sr 1d 0.333 0.667 0.500
Br 3j 0.657 0.737 0.000
Cl 3k 0.921 0.579 0.500
Ba has 9 Br/Cl at 3.09–3.38 Å; Sr has 9 Br/Cl at 3.00–3.29 Å.
By those neighbours, the Ba polyhedra share faces with one another and form chains; the Sr polyhedra share edges and faces with one another and form a three-dimensional network. All the bonds between cations and anions together form a three-dimensional network.

A calculation below may use another cell or other axes, or relax the structure again.

## Charges and bonding of BaSr2Br3Cl3 in polymorph F3

Values are weighted means over 2 orderings of this polymorph, ordering F3-11 (P1) (84%) and ordering F3-1 (P-6) (15%), which together stand for 99% of its weight at 300 K. Each one's share includes the orderings that it stands for, which have no DFT of their own.

Bader's analysis divides space at the surfaces across which the electron density has no gradient, so that each nucleus has a basin. The basins were found in the density of all electrons, rebuilt from the projector-augmented waves, with the weights of Yu and Trinkle in critic2. The smooth valence density was then added up in them, since a grid can't resolve the cusps at the nuclei.

### Ordering F3-11 (P1)

The cell has 36 atoms, and these vectors in Å, which fix the axes x, y and z and all fractional coordinates: a₁ = (9.2087, -0.0055, 0.0043); a₂ = (-1.1624, 9.1351, 0.0020); a₃ = (-1.1417, -1.2937, 12.0461). The density is that of r²SCAN+rVV10 in VASP at 600 eV, on a 3×3×2 mesh of k-points, and is tabulated on a grid of 144×144×180 points.

```
       N       E                     dE             d eps       ncg     rms          rms(c)
DAV:   1    -0.589800908520E+03   -0.58980E+03   -0.77123E+00  3750   0.887E+00    0.190E+01
DAV:   2    -0.589854688158E+03   -0.53780E-01   -0.58698E-01  6225   0.377E+00    0.111E+01
DAV:   3    -0.589844149633E+03    0.10539E-01   -0.12817E-01  5025   0.103E+00    0.717E-01
DAV:   4    -0.589845651312E+03   -0.15017E-02   -0.36239E-02  4950   0.541E-01    0.666E-01
DAV:   5    -0.589845300754E+03    0.35056E-03   -0.29895E-03  5535   0.166E-01    0.448E-01
DAV:   6    -0.589845243377E+03    0.57377E-04   -0.75184E-04  5175   0.681E-02    0.174E-01
DAV:   7    -0.589845173055E+03    0.70323E-04   -0.60105E-04  5205   0.654E-02    0.291E-02
DAV:   8    -0.589845175050E+03   -0.19959E-05   -0.11674E-04  4575   0.325E-02    0.269E-02
DAV:   9    -0.589845168894E+03    0.61560E-05   -0.21024E-05  3075   0.171E-02
   1 F= -.58984517E+03 E0= -.58984517E+03  d E =-.656290E-25
```

This is critic2's table, with the atoms in order of atomic number. Volumes are in bohr³, each of 0.14818 Å³. The last column has the valence electrons in each basin, and the columns cp, ncp and mult, which label the sites, aren't used. Nor are Pop and Lap, the sums of the whole density and its Laplacian, which the cusps spoil.

```
* Integrated atomic properties
# Integrable properties 1 to 4
# Id   cp   ncp   Name  Z   mult     Volume            Pop             Lap          electrons
  1    1    1      Cl   17  --   1.89763753E+02  1.75008642E+01 -4.40110205E-01  7.82150441E+00
  2    2    2      Cl   17  --   1.88648808E+02  1.72634187E+01 -1.13898589E-03  7.81216431E+00
  3    3    3      Cl   17  --   1.87561749E+02  1.75127895E+01  1.56350184E-01  7.81814146E+00
  4    4    4      Cl   17  --   1.90832185E+02  1.98476458E+01  9.37460725E-01  7.82853922E+00
  5    5    5      Cl   17  --   1.90397217E+02  1.74320485E+01 -1.46604365E-01  7.82116465E+00
  6    6    6      Cl   17  --   1.90684403E+02  1.75656036E+01 -1.89290875E+00  7.82004916E+00
  7    7    7      Cl   17  --   1.87706864E+02  1.77920156E+01  1.16753516E-01  7.81153066E+00
  8    8    8      Cl   17  --   1.90858760E+02  1.74111509E+01  3.28913721E-01  7.82173434E+00
  9    9    9      Cl   17  --   1.88060502E+02  1.74688350E+01 -3.43282226E-02  7.81145932E+00
  10   10   10     Cl   17  --   1.90927231E+02  1.76340109E+01  1.91089657E-01  7.82103119E+00
  11   11   11     Cl   17  --   1.89749288E+02  1.96783680E+01  1.27876648E+00  7.82791519E+00
  12   12   12     Cl   17  --   1.90675135E+02  1.73063179E+01  1.45296318E-01  7.82758671E+00
  13   13   13     Br   35  --   2.38164112E+02  3.72982506E+01 -1.40577979E+00  7.79412692E+00
  14   14   14     Br   35  --   2.38238387E+02  3.45019351E+01  6.08084793E-01  7.78741376E+00
  15   15   15     Br   35  --   2.37781071E+02  3.44149308E+01 -1.27267642E-01  7.78775067E+00
  16   16   16     Br   35  --   2.37795335E+02  3.43550197E+01 -1.89834943E-01  7.78693482E+00
  17   17   17     Br   35  --   2.38211666E+02  3.44638349E+01  9.69394996E-02  7.79401983E+00
  18   18   18     Br   35  --   2.37345939E+02  3.44281550E+01 -1.63834558E-01  7.78190181E+00
  19   19   19     Br   35  --   2.37300746E+02  3.43201001E+01 -1.47289263E+00  7.78156474E+00
  20   20   20     Br   35  --   2.37724446E+02  3.43738424E+01 -1.28380897E+00  7.78780856E+00
  21   21   21     Br   35  --   2.38343167E+02  3.42999281E+01  1.54047451E-01  7.78743464E+00
  22   22   22     Br   35  --   2.38369650E+02  3.48119071E+01 -7.99243843E-01  7.78835752E+00
  23   23   23     Br   35  --   2.37097956E+02  3.45291882E+01  3.85762003E-01  7.78156024E+00
  24   24   24     Br   35  --   2.37965975E+02  3.44598119E+01 -6.10271650E-01  7.79346735E+00
  25   25   25     Sr   38  --   1.25865968E+02  4.19084693E+01  1.34132449E+00  8.36377551E+00
  26   26   26     Sr   38  --   1.25566235E+02  3.49139447E+01 -5.49806456E-01  8.36439730E+00
  27   27   27     Sr   38  --   1.30229517E+02  3.53126771E+01 -1.57901511E-01  8.37334960E+00
  28   28   28     Sr   38  --   1.25449684E+02  4.13261248E+01 -4.27405988E-01  8.36450316E+00
  29   29   29     Sr   38  --   1.29957515E+02  3.53091974E+01  4.03791667E-01  8.37441513E+00
  30   30   30     Sr   38  --   1.25599790E+02  3.47917195E+01 -1.27771006E-01  8.36420393E+00
  31   31   31     Sr   38  --   1.30087330E+02  4.09574950E+01  1.39300062E+00  8.37389311E+00
  32   32   32     Sr   38  --   1.29046590E+02  3.49734285E+01  3.66722805E-01  8.37632233E+00
  33   33   33     Ba   56  --   1.71059242E+02  5.30048813E+01  4.28143545E-01  8.43850402E+00
  34   34   34     Ba   56  --   1.72613230E+02  5.29823405E+01 -1.42060626E-01  8.43524971E+00
  35   35   35     Ba   56  --   1.71487383E+02  5.34681368E+01  5.72323264E-01  8.43801628E+00
  36   36   36     Ba   56  --   1.71247755E+02  5.62534221E+01  1.06819941E+00  8.43820912E+00
------------------------------------------------------------------------------------------------
  Sum                            6.83841459E+03  1.14587181E+03  1.15962795E-11  2.88000001E+02
```

critic2 took 11.0 s, reading the grids included, with 16 threads (AMD EPYC).

The basins hold 288.000 of the cell's 288 valence electrons, and fill 1013.35 of its 1013.35 Å³. An atom's charge is the valence count that the calculation gives it, less the electrons N in its basin. Its radius is that of a sphere of the basin's volume.

| Site | Atoms | Fractional position | Valence | N | Charge (e) | Volume (Å³) | Radius (Å) |
| --- | --- | --- | --- | --- | --- | --- | --- |
| Ba1 | 1 | 0.460 0.792 0.876 | 10 | 8.438 | +1.562 | 25.35 | 1.82 |
| Ba2 | 1 | 0.042 0.709 0.625 | 10 | 8.435 | +1.565 | 25.58 | 1.83 |
| Ba3 | 1 | 0.291 0.958 0.374 | 10 | 8.438 | +1.562 | 25.41 | 1.82 |
| Ba4 | 1 | 0.957 0.290 0.372 | 10 | 8.438 | +1.562 | 25.38 | 1.82 |
| Sr1 | 1 | 0.999 0.001 0.000 | 10 | 8.364 | +1.636 | 18.65 | 1.65 |
| Sr2 | 1 | 0.252 0.252 0.753 | 10 | 8.364 | +1.636 | 18.61 | 1.64 |
| Sr3 | 1 | 0.709 0.044 0.626 | 10 | 8.373 | +1.627 | 19.30 | 1.66 |
| Sr4 | 1 | 0.501 0.499 0.500 | 10 | 8.364 | +1.636 | 18.59 | 1.64 |
| Sr5 | 1 | 0.541 0.211 0.123 | 10 | 8.374 | +1.626 | 19.26 | 1.66 |
| Sr6 | 1 | 0.747 0.747 0.248 | 10 | 8.364 | +1.636 | 18.61 | 1.64 |
| Sr7 | 1 | 0.208 0.541 0.123 | 10 | 8.374 | +1.626 | 19.28 | 1.66 |
| Sr8 | 1 | 0.792 0.457 0.875 | 10 | 8.376 | +1.624 | 19.12 | 1.66 |
| Br1 | 1 | 0.457 0.450 0.956 | 7 | 7.794 | -0.794 | 35.29 | 2.03 |
| Br2 | 1 | 0.442 0.849 0.148 | 7 | 7.787 | -0.787 | 35.30 | 2.04 |
| Br3 | 1 | 0.101 0.692 0.900 | 7 | 7.788 | -0.788 | 35.24 | 2.03 |
| Br4 | 1 | 0.706 0.704 0.704 | 7 | 7.787 | -0.787 | 35.24 | 2.03 |
| Br5 | 1 | 0.696 0.108 0.898 | 7 | 7.794 | -0.794 | 35.30 | 2.03 |
| Br6 | 1 | 0.358 0.949 0.651 | 7 | 7.782 | -0.782 | 35.17 | 2.03 |
| Br7 | 1 | 0.948 0.955 0.455 | 7 | 7.782 | -0.782 | 35.16 | 2.03 |
| Br8 | 1 | 0.941 0.350 0.651 | 7 | 7.788 | -0.788 | 35.23 | 2.03 |
| Br9 | 1 | 0.601 0.194 0.397 | 7 | 7.787 | -0.787 | 35.32 | 2.04 |
| Br10 | 1 | 0.205 0.207 0.200 | 7 | 7.788 | -0.788 | 35.32 | 2.04 |
| Br11 | 1 | 0.196 0.599 0.393 | 7 | 7.782 | -0.782 | 35.13 | 2.03 |
| Br12 | 1 | 0.847 0.441 0.143 | 7 | 7.793 | -0.793 | 35.26 | 2.03 |
| Cl1 | 1 | 0.313 0.067 0.942 | 7 | 7.822 | -0.822 | 28.12 | 1.89 |
| Cl2 | 1 | 0.315 0.559 0.686 | 7 | 7.812 | -0.812 | 27.95 | 1.88 |
| Cl3 | 1 | 0.754 0.744 0.998 | 7 | 7.818 | -0.818 | 27.79 | 1.88 |
| Cl4 | 1 | 0.568 0.312 0.689 | 7 | 7.829 | -0.829 | 28.28 | 1.89 |
| Cl5 | 1 | 0.567 0.814 0.442 | 7 | 7.821 | -0.821 | 28.21 | 1.89 |
| Cl6 | 1 | 0.996 0.005 0.751 | 7 | 7.820 | -0.820 | 28.26 | 1.89 |
| Cl7 | 1 | 0.809 0.563 0.434 | 7 | 7.811 | -0.811 | 27.82 | 1.88 |
| Cl8 | 1 | 0.803 0.059 0.182 | 7 | 7.822 | -0.822 | 28.28 | 1.89 |
| Cl9 | 1 | 0.252 0.252 0.503 | 7 | 7.811 | -0.811 | 27.87 | 1.88 |
| Cl10 | 1 | 0.060 0.806 0.185 | 7 | 7.821 | -0.821 | 28.29 | 1.89 |
| Cl11 | 1 | 0.062 0.319 0.939 | 7 | 7.828 | -0.828 | 28.12 | 1.89 |
| Cl12 | 1 | 0.496 0.497 0.247 | 7 | 7.828 | -0.828 | 28.26 | 1.89 |

For an error bar the charges were found again in r²SCAN with lighter settings: 500 eV, a 1×1×1 mesh, a grid of 120×120×144 points and no rVV10.

```
* Integrated atomic properties
# Integrable properties 1 to 4
# Id   cp   ncp   Name  Z   mult     Volume            Pop             Lap          electrons
  1    1    1      Cl   17  --   1.89828693E+02  1.72896472E+01 -9.23795750E-01  7.82462414E+00
  2    2    2      Cl   17  --   1.88730826E+02  1.85657023E+01 -4.63404769E+00  7.81541170E+00
  3    3    3      Cl   17  --   1.87549182E+02  1.71806352E+01 -7.79575917E-01  7.82106903E+00
  4    4    4      Cl   17  --   1.90872613E+02  1.74827047E+01  3.22788421E-01  7.83120345E+00
  5    5    5      Cl   17  --   1.90456690E+02  1.77775999E+01  1.15141234E+00  7.82430523E+00
  6    6    6      Cl   17  --   1.90659721E+02  1.73211224E+01 -6.36161381E+00  7.82332426E+00
  7    7    7      Cl   17  --   1.87775141E+02  1.70750576E+01  1.26043584E+00  7.81467016E+00
  8    8    8      Cl   17  --   1.90892182E+02  1.79588021E+01  8.46618814E-01  7.82440814E+00
  9    9    9      Cl   17  --   1.88045377E+02  1.72799133E+01  5.94367811E-01  7.81466291E+00
  10   10   10     Cl   17  --   1.90964772E+02  1.73176572E+01  4.82142424E+00  7.82365945E+00
  11   11   11     Cl   17  --   1.89792430E+02  1.73115538E+01  1.37315318E+00  7.83049462E+00
  12   12   12     Cl   17  --   1.90631000E+02  1.69406592E+01 -2.55035386E+00  7.83052400E+00
  13   13   13     Br   35  --   2.38206465E+02  3.54391659E+01  1.21515471E+00  7.79529546E+00
  14   14   14     Br   35  --   2.38312628E+02  3.50485829E+01 -1.09584078E+00  7.79093227E+00
  15   15   15     Br   35  --   2.37842782E+02  3.53004083E+01  3.66765941E+00  7.79094225E+00
  16   16   16     Br   35  --   2.37833950E+02  3.41274059E+01  4.12437071E+01  7.78829137E+00
  17   17   17     Br   35  --   2.38287897E+02  3.42732816E+01  7.93333157E-01  7.79733917E+00
  18   18   18     Br   35  --   2.37423998E+02  3.61561789E+01 -2.48689376E+00  7.78559718E+00
  19   19   19     Br   35  --   2.37346989E+02  3.41411279E+01  1.43607829E+01  7.78269969E+00
  20   20   20     Br   35  --   2.37785128E+02  4.15483957E+01  1.42458400E+01  7.79082102E+00
  21   21   21     Br   35  --   2.38423285E+02  3.73542271E+01  1.41170097E+00  7.79090840E+00
  22   22   22     Br   35  --   2.38430369E+02  3.52819197E+01  3.12820102E+00  7.78997746E+00
  23   23   23     Br   35  --   2.37167688E+02  3.41586978E+01 -3.54777125E+00  7.78500925E+00
  24   24   24     Br   35  --   2.38027302E+02  3.41957933E+01  6.47420693E-01  7.79638672E+00
  25   25   25     Sr   38  --   1.25762000E+02  4.77531656E+01 -3.77947752E-01  8.35868541E+00
  26   26   26     Sr   38  --   1.25440125E+02  3.49411841E+01 -7.14471853E-01  8.35922110E+00
  27   27   27     Sr   38  --   1.30194518E+02  3.67364622E+01 -5.88152242E-01  8.36807311E+00
  28   28   28     Sr   38  --   1.25330469E+02  4.67045931E+01  2.72456324E+00  8.35937793E+00
  29   29   29     Sr   38  --   1.29938295E+02  3.51721471E+01 -6.67571749E-01  8.36949146E+00
  30   30   30     Sr   38  --   1.25472630E+02  3.47721459E+01  6.33883962E-01  8.35908896E+00
  31   31   31     Sr   38  --   1.30047004E+02  3.78405050E+01 -6.31482219E-01  8.36867296E+00
  32   32   32     Sr   38  --   1.28994203E+02  4.23222221E+01 -1.50968783E+00  8.37099650E+00
  33   33   33     Ba   56  --   1.70933708E+02  5.63365085E+01 -1.17517240E+00  8.43191157E+00
  34   34   34     Ba   56  --   1.72516867E+02  3.21647961E+02 -6.02145438E+01  8.42903586E+00
  35   35   35     Ba   56  --   1.71352598E+02  1.09274227E+02 -4.69282406E+00  8.43103675E+00
  36   36   36     Ba   56  --   1.71145060E+02  5.25408319E+01 -1.49070106E+00  8.43185444E+00
------------------------------------------------------------------------------------------------
  Sum                            6.83841459E+03  1.49256819E+03 -6.11644069E-11  2.88000003E+02
```

critic2 took 4.5 s, reading the grids included, with 16 threads (AMD EPYC).

Then they were found with those settings in the hybrid HSE06.

```
       N       E                     dE             d eps       ncg     rms          rms(c)
DAV:   1    -0.219067877463E+03   -0.21907E+03   -0.55815E+00   480   0.809E+00    0.112E+01
DAV:   2    -0.219102351638E+03   -0.34474E-01   -0.17861E-01   540   0.148E+00    0.925E+00
DAV:   3    -0.219101572754E+03    0.77888E-03   -0.62872E-03   600   0.256E-01    0.785E+00
DAV:   4    -0.219100994863E+03    0.57789E-03   -0.40940E-03   480   0.134E-01    0.596E+00
DAV:   5    -0.219101252768E+03   -0.25791E-03   -0.14479E-03   360   0.915E-02    0.450E+00
DAV:   6    -0.219101571182E+03   -0.31841E-03   -0.60514E-04   360   0.121E-01    0.338E+00
DAV:   7    -0.219101815313E+03   -0.24413E-03   -0.42764E-04   360   0.817E-02    0.253E+00
DAV:   8    -0.219101998266E+03   -0.18295E-03   -0.26058E-04   360   0.110E-01    0.189E+00
DAV:   9    -0.219102121089E+03   -0.12282E-03   -0.18103E-04   360   0.676E-02    0.142E+00
DAV:  10    -0.219102207181E+03   -0.86091E-04   -0.11353E-04   360   0.814E-02    0.105E+00
DAV:  11    -0.219102263649E+03   -0.56468E-04   -0.78415E-05   360   0.497E-02    0.786E-01
DAV:  12    -0.219102303146E+03   -0.39498E-04   -0.49789E-05   360   0.561E-02    0.584E-01
DAV:  13    -0.219102330740E+03   -0.27594E-04   -0.34540E-05   360   0.355E-02    0.436E-01
DAV:  14    -0.219102349901E+03   -0.19160E-04   -0.23096E-05   360   0.386E-02
   1 F= -.21910235E+03 E0= -.21910235E+03  d E =-.296726E-14
```

```
* Integrated atomic properties
# Integrable properties 1 to 4
# Id   cp   ncp   Name  Z   mult     Volume            Pop             Lap          electrons
  1    1    1      Cl   17  --   1.89791492E+02  1.72915687E+01 -8.75678300E-01  7.82630843E+00
  2    2    2      Cl   17  --   1.88743772E+02  1.85679557E+01 -4.59687403E+00  7.81769439E+00
  3    3    3      Cl   17  --   1.87512329E+02  1.71826416E+01 -6.65843870E-01  7.82276459E+00
  4    4    4      Cl   17  --   1.90804851E+02  1.74843042E+01  3.53467020E-01  7.83280798E+00
  5    5    5      Cl   17  --   1.90438283E+02  1.77795514E+01  9.84466619E-01  7.82650275E+00
  6    6    6      Cl   17  --   1.90620819E+02  1.73230089E+01 -6.08692555E+00  7.82522419E+00
  7    7    7      Cl   17  --   1.87791402E+02  1.70773110E+01  1.30504817E+00  7.81705194E+00
  8    8    8      Cl   17  --   1.90856972E+02  1.79607280E+01  8.55150939E-01  7.82623043E+00
  9    9    9      Cl   17  --   1.88062025E+02  1.72821788E+01  7.24054569E-01  7.81712075E+00
  10   10   10     Cl   17  --   1.90938189E+02  1.73196678E+01  4.44808895E+00  7.82567020E+00
  11   11   11     Cl   17  --   1.89717974E+02  1.73132014E+01  1.39919104E+00  7.83185849E+00
  12   12   12     Cl   17  --   1.90554937E+02  1.69422357E+01 -2.63665798E+00  7.83209203E+00
  13   13   13     Br   35  --   2.38381013E+02  3.54401340E+01  1.05605925E+00  7.79575830E+00
  14   14   14     Br   35  --   2.38545581E+02  3.50497820E+01 -1.01332049E+00  7.79192772E+00
  15   15   15     Br   35  --   2.38073669E+02  3.53016768E+01  3.04420775E+00  7.79189830E+00
  16   16   16     Br   35  --   2.38074342E+02  3.41286727E+01  3.96606455E+01  7.78948638E+00
  17   17   17     Br   35  --   2.38456840E+02  3.42741403E+01  7.64681510E-01  7.79778308E+00
  18   18   18     Br   35  --   2.37716565E+02  3.61575693E+01 -3.02143384E+00  7.78708785E+00
  19   19   19     Br   35  --   2.37650980E+02  3.41425486E+01  1.35558094E+01  7.78438711E+00
  20   20   20     Br   35  --   2.38024367E+02  4.15496336E+01  1.34142049E+01  7.79202766E+00
  21   21   21     Br   35  --   2.38658127E+02  3.73553125E+01  1.46548623E+00  7.79207450E+00
  22   22   22     Br   35  --   2.38670828E+02  3.52830957E+01  2.80222921E+00  7.79101329E+00
  23   23   23     Br   35  --   2.37460791E+02  3.41600533E+01 -3.14154062E+00  7.78656068E+00
  24   24   24     Br   35  --   2.38201882E+02  3.41967546E+01  6.65580360E-01  7.79698695E+00
  25   25   25     Sr   38  --   1.25732909E+02  4.77510956E+01 -4.55158234E-01  8.35654657E+00
  26   26   26     Sr   38  --   1.25408698E+02  3.49390436E+01 -7.04158379E-01  8.35713311E+00
  27   27   27     Sr   38  --   1.30145506E+02  3.67346490E+01 -5.96594073E-01  8.36647091E+00
  28   28   28     Sr   38  --   1.25301910E+02  4.67024631E+01  2.67963308E+00  8.35739340E+00
  29   29   29     Sr   38  --   1.29885866E+02  3.51704517E+01 -6.64699837E-01  8.36782080E+00
  30   30   30     Sr   38  --   1.25443136E+02  3.47700081E+01  5.96734727E-01  8.35701494E+00
  31   31   31     Sr   38  --   1.29994984E+02  3.78387583E+01 -5.24227555E-01  8.36697720E+00
  32   32   32     Sr   38  --   1.28938897E+02  4.23205762E+01 -1.41593088E+00  8.36932243E+00
  33   33   33     Ba   56  --   1.70398495E+02  5.63312144E+01 -1.08516670E+00  8.42664752E+00
  34   34   34     Ba   56  --   1.71980437E+02  3.21638831E+02 -5.64985460E+01  8.42374985E+00
  35   35   35     Ba   56  --   1.70821606E+02  1.09268368E+02 -4.42139267E+00  8.42589477E+00
  36   36   36     Ba   56  --   1.70614110E+02  5.25353536E+01 -1.37059019E+00  8.42671392E+00
------------------------------------------------------------------------------------------------
  Sum                            6.83841459E+03  1.49256454E+03  1.17295063E-11  2.88000003E+02
```

The error bar is the root of the sum of the squares of the two changes in each element's mean. It covers the settings and the choice between these two functionals, and not the choice of how to divide space.

| Element | First run (e) | Lighter settings (e) | HSE06 (e) | ± |
| --- | --- | --- | --- | --- |
| Ba | +1.563 | +1.569 | +1.574 | 0.008 |
| Sr | +1.631 | +1.636 | +1.638 | 0.005 |
| Br | -0.788 | -0.790 | -0.791 | 0.003 |
| Cl | -0.820 | -0.823 | -0.825 | 0.004 |

Hirshfeld's rule divides space otherwise. It shares the density at each point among the atoms in proportion to their free, neutral densities, and usually gives smaller charges. Here it was applied to the smooth valence density of the first run.

```
* Integrated atomic properties
# Integrable properties 1 to 4
# Id   cp   ncp   Name  Z   mult     Volume            Pop             Lap          electrons
  1    1    1      Cl   17  --   1.40309428E+02  1.68514773E+01 -1.56029563E+00  7.17773806E+00
  2    2    2      Cl   17  --   1.39690746E+02  1.66193869E+01 -1.56271552E+00  7.17402654E+00
  3    3    3      Cl   17  --   1.39530519E+02  1.68689938E+01 -1.55084314E+00  7.17996060E+00
  4    4    4      Cl   17  --   1.40650851E+02  1.91927512E+01 -1.58722002E+00  7.17907762E+00
  5    5    5      Cl   17  --   1.40613681E+02  1.67839268E+01 -1.55713822E+00  7.17865622E+00
  6    6    6      Cl   17  --   1.40750908E+02  1.69155840E+01 -1.56662540E+00  7.17567627E+00
  7    7    7      Cl   17  --   1.39403678E+02  1.71496670E+01 -1.57013634E+00  7.17509182E+00
  8    8    8      Cl   17  --   1.40619223E+02  1.67590377E+01 -1.56565918E+00  7.17527131E+00
  9    9    9      Cl   17  --   1.39779822E+02  1.68284674E+01 -1.56172603E+00  7.17694265E+00
  10   10   10     Cl   17  --   1.40762972E+02  1.69851278E+01 -1.56304203E+00  7.17775354E+00
  11   11   11     Cl   17  --   1.40355428E+02  1.90263025E+01 -1.57762061E+00  7.18125198E+00
  12   12   12     Cl   17  --   1.40722004E+02  1.66514328E+01 -1.55488493E+00  7.17813710E+00
  13   13   13     Br   35  --   1.76317944E+02  3.66023190E+01 -1.50993911E+00  7.11559565E+00
  14   14   14     Br   35  --   1.76443792E+02  3.38095563E+01 -1.51953822E+00  7.11308314E+00
  15   15   15     Br   35  --   1.76290944E+02  3.37232779E+01 -1.51401945E+00  7.11399711E+00
  16   16   16     Br   35  --   1.76256758E+02  3.36650263E+01 -1.51230364E+00  7.11486680E+00
  17   17   17     Br   35  --   1.76540159E+02  3.37690687E+01 -1.50297150E+00  7.11657422E+00
  18   18   18     Br   35  --   1.76025286E+02  3.37363280E+01 -1.53470368E+00  7.10878658E+00
  19   19   19     Br   35  --   1.76024232E+02  3.36295774E+01 -1.53211352E+00  7.10972903E+00
  20   20   20     Br   35  --   1.76330802E+02  3.36820234E+01 -1.51298158E+00  7.11388719E+00
  21   21   21     Br   35  --   1.76525567E+02  3.36078390E+01 -1.51796525E+00  7.11335298E+00
  22   22   22     Br   35  --   1.76410961E+02  3.41175220E+01 -1.52143531E+00  7.11201264E+00
  23   23   23     Br   35  --   1.75920352E+02  3.38383813E+01 -1.53271361E+00  7.10944653E+00
  24   24   24     Br   35  --   1.76420082E+02  3.37664616E+01 -1.49963882E+00  7.11742001E+00
  25   25   25     Sr   38  --   2.36519672E+02  4.32676078E+01  3.14040841E+00  9.70372743E+00
  26   26   26     Sr   38  --   2.35789059E+02  3.62726206E+01  3.14459038E+00  9.70375911E+00
  27   27   27     Sr   38  --   2.41199462E+02  3.66296085E+01  2.90072543E+00  9.66701952E+00
  28   28   28     Sr   38  --   2.35490913E+02  4.26831819E+01  3.13010227E+00  9.70226651E+00
  29   29   29     Sr   38  --   2.40929135E+02  3.66304739E+01  2.90821882E+00  9.67239635E+00
  30   30   30     Sr   38  --   2.35871855E+02  3.61500352E+01  3.13003178E+00  9.70329287E+00
  31   31   31     Sr   38  --   2.41202772E+02  4.22779130E+01  2.91492068E+00  9.67102932E+00
  32   32   32     Sr   38  --   2.39511479E+02  3.63031302E+01  2.95205054E+00  9.68225196E+00
  33   33   33     Ba   56  --   2.82882664E+02  5.43532901E+01  3.21356287E+00  9.75852910E+00
  34   34   34     Ba   56  --   2.84134117E+02  5.43168553E+01  3.16761323E+00  9.74188530E+00
  35   35   35     Ba   56  --   2.83433998E+02  5.48105042E+01  3.19105868E+00  9.75206277E+00
  36   36   36     Ba   56  --   2.82753323E+02  5.75970525E+01  3.19494765E+00  9.75344485E+00
------------------------------------------------------------------------------------------------
  Sum                            6.83841459E+03  1.14587181E+03 -3.38878703E-10  2.88000001E+02
```

critic2 took 19.9 s, reading the grids included, with 16 threads (AMD EPYC).

| Element | Valence | Mean N | Hirshfeld charge (e) | Bader charge (e) |
| --- | --- | --- | --- | --- |
| Ba | 10 | 9.751 | +0.249 | +1.563 |
| Sr | 10 | 9.688 | +0.312 | +1.631 |
| Br | 7 | 7.113 | -0.113 | -0.788 |
| Cl | 7 | 7.177 | -0.177 | -0.820 |

The nominal charges are oxidation states that were assumed with the composition, and not calculated, so they need not be this structure's. Against them the mean Bader charges are Ba +1.56 for +2 (78%), Sr +1.63 for +2 (82%), Br -0.79 for -1 (79%) and Cl -0.82 for -1 (82%).

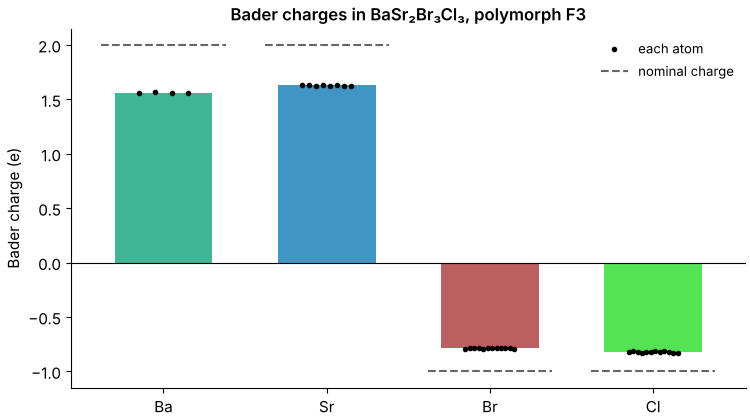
Ordering F3-11 (P1). The Bader charge of each atom (dots) and each element's mean (bars), with the assumed nominal charges (dashed).

Neighbours are pairs with no third atom in the sphere that they span, and within 1.2 times either atom's nearest distance, with each distance scaled by the two covalent radii. A contact with under a fifth of the density of the densest one between the same elements is left out, as is one whose line dips twice. Along each pair's straight line the density of all electrons was interpolated, and its least value found. That lies close to the bond critical point of an unbent bond. It is low where closed shells touch, and higher where electrons are shared. Its place divides the distance into two radii.

| Pair | Distance (Å) | In the cell | Least density (e/Å³) | First radius (Å) | Second radius (Å) |
| --- | --- | --- | --- | --- | --- |
| Ba1–Cl3 | 3.066 | 1 | 0.169 | 1.53 | 1.53 |
| Ba4–Cl7 | 3.069 | 1 | 0.167 | 1.53 | 1.53 |
| Ba3–Cl9 | 3.080 | 1 | 0.164 | 1.54 | 1.54 |
| Ba1–Cl2 | 3.081 | 1 | 0.163 | 1.54 | 1.54 |
| Ba2–Cl2 | 3.081 | 1 | 0.163 | 1.54 | 1.54 |
| Ba2–Cl7 | 3.088 | 1 | 0.161 | 1.54 | 1.54 |
| Ba3–Cl10 | 3.091 | 1 | 0.161 | 1.55 | 1.55 |
| Ba3–Cl5 | 3.091 | 1 | 0.161 | 1.55 | 1.55 |
| Ba4–Cl9 | 3.095 | 1 | 0.159 | 1.55 | 1.55 |
| Ba1–Cl1 | 3.099 | 1 | 0.157 | 1.55 | 1.55 |
| Ba2–Cl6 | 3.100 | 1 | 0.157 | 1.55 | 1.55 |
| Ba4–Cl8 | 3.100 | 1 | 0.157 | 1.55 | 1.55 |
| Sr7–Cl11 | 2.977 | 1 | 0.149 | 1.43 | 1.55 |
| Sr5–Cl1 | 2.987 | 1 | 0.145 | 1.43 | 1.55 |
| Sr8–Cl3 | 2.991 | 1 | 0.144 | 1.44 | 1.56 |
| Sr3–Cl4 | 2.997 | 1 | 0.143 | 1.44 | 1.56 |
| Sr5–Cl12 | 3.000 | 1 | 0.142 | 1.44 | 1.56 |
| Sr8–Cl4 | 3.000 | 1 | 0.142 | 1.44 | 1.56 |
| Sr8–Cl11 | 3.002 | 1 | 0.141 | 1.44 | 1.56 |
| Sr5–Cl8 | 3.004 | 1 | 0.140 | 1.44 | 1.56 |
| Sr3–Cl6 | 3.006 | 1 | 0.140 | 1.44 | 1.56 |
| Sr3–Cl5 | 3.009 | 1 | 0.139 | 1.44 | 1.56 |
| Sr6–Cl7 | 3.012 | 1 | 0.135 | 1.45 | 1.57 |
| Sr7–Cl10 | 3.012 | 1 | 0.138 | 1.45 | 1.57 |
| Sr7–Cl12 | 3.017 | 1 | 0.137 | 1.42 | 1.60 |
| Sr2–Cl2 | 3.019 | 1 | 0.133 | 1.45 | 1.57 |
| Sr4–Cl7 | 3.020 | 1 | 0.133 | 1.45 | 1.57 |
| Sr4–Cl2 | 3.024 | 1 | 0.131 | 1.45 | 1.57 |
| Sr4–Cl9 | 3.030 | 1 | 0.130 | 1.45 | 1.58 |
| Sr1–Cl6 | 3.031 | 1 | 0.130 | 1.45 | 1.58 |
| Sr1–Cl8 | 3.034 | 1 | 0.129 | 1.46 | 1.58 |
| Sr2–Cl9 | 3.034 | 1 | 0.129 | 1.46 | 1.58 |
| Sr2–Cl1 | 3.041 | 1 | 0.127 | 1.46 | 1.58 |
| Sr1–Cl1 | 3.043 | 1 | 0.126 | 1.46 | 1.58 |
| Sr6–Cl8 | 3.045 | 1 | 0.126 | 1.46 | 1.58 |
| Sr6–Cl10 | 3.046 | 1 | 0.126 | 1.46 | 1.58 |
| Sr1–Cl3 | 3.047 | 1 | 0.125 | 1.46 | 1.58 |
| Sr6–Cl3 | 3.047 | 1 | 0.126 | 1.46 | 1.58 |
| Sr4–Cl5 | 3.048 | 1 | 0.125 | 1.46 | 1.58 |
| Sr2–Cl6 | 3.050 | 1 | 0.124 | 1.46 | 1.59 |
| Sr6–Cl12 | 3.051 | 1 | 0.125 | 1.46 | 1.59 |
| Sr2–Cl11 | 3.058 | 1 | 0.123 | 1.47 | 1.59 |
| Sr1–Cl10 | 3.060 | 1 | 0.122 | 1.47 | 1.59 |
| Sr4–Cl4 | 3.065 | 1 | 0.121 | 1.47 | 1.59 |
| Sr6–Cl5 | 3.071 | 1 | 0.119 | 1.47 | 1.60 |
| Sr4–Cl12 | 3.075 | 1 | 0.118 | 1.48 | 1.60 |
| Sr2–Cl4 | 3.084 | 1 | 0.116 | 1.48 | 1.60 |
| Sr1–Cl11 | 3.085 | 1 | 0.116 | 1.48 | 1.60 |
| Ba2–Br4 | 3.319 | 1 | 0.121 | 1.63 | 1.69 |
| Ba4–Br7 | 3.324 | 1 | 0.120 | 1.63 | 1.70 |
| Ba1–Br2 | 3.325 | 1 | 0.119 | 1.63 | 1.70 |
| Ba3–Br2 | 3.326 | 1 | 0.119 | 1.63 | 1.70 |
| Ba3–Br9 | 3.330 | 1 | 0.118 | 1.63 | 1.70 |
| Ba4–Br9 | 3.333 | 1 | 0.117 | 1.63 | 1.70 |
| Ba1–Br6 | 3.334 | 1 | 0.117 | 1.63 | 1.70 |
| Ba1–Br4 | 3.342 | 1 | 0.115 | 1.64 | 1.70 |
| Ba3–Br11 | 3.344 | 1 | 0.115 | 1.64 | 1.71 |
| Ba4–Br11 | 3.346 | 1 | 0.115 | 1.64 | 1.71 |
| Ba4–Br10 | 3.351 | 1 | 0.114 | 1.64 | 1.71 |
| Ba2–Br7 | 3.354 | 1 | 0.113 | 1.64 | 1.71 |
| Ba2–Br3 | 3.365 | 1 | 0.110 | 1.65 | 1.72 |
| Ba4–Br12 | 3.367 | 1 | 0.110 | 1.65 | 1.72 |
| Ba1–Br3 | 3.371 | 1 | 0.109 | 1.65 | 1.72 |
| Ba2–Br8 | 3.371 | 1 | 0.109 | 1.65 | 1.72 |
| Ba3–Br6 | 3.373 | 1 | 0.109 | 1.65 | 1.72 |
| Ba1–Br5 | 3.376 | 1 | 0.108 | 1.65 | 1.72 |
| Ba3–Br10 | 3.377 | 1 | 0.108 | 1.65 | 1.72 |
| Ba1–Br1 | 3.378 | 1 | 0.107 | 1.66 | 1.72 |
| Ba3–Br7 | 3.393 | 1 | 0.105 | 1.66 | 1.73 |
| Ba2–Br6 | 3.399 | 1 | 0.103 | 1.67 | 1.73 |
| Ba4–Br8 | 3.408 | 1 | 0.101 | 1.67 | 1.74 |
| Ba2–Br11 | 3.410 | 1 | 0.101 | 1.67 | 1.74 |
| Sr2–Br1 | 3.231 | 1 | 0.106 | 1.49 | 1.74 |
| Sr6–Br2 | 3.233 | 1 | 0.105 | 1.49 | 1.75 |
| Sr4–Br9 | 3.244 | 1 | 0.102 | 1.49 | 1.75 |
| Sr1–Br10 | 3.246 | 1 | 0.102 | 1.49 | 1.75 |
| Sr2–Br6 | 3.248 | 1 | 0.101 | 1.49 | 1.75 |
| Sr5–Br1 | 3.251 | 1 | 0.101 | 1.50 | 1.76 |
| Sr1–Br5 | 3.255 | 1 | 0.100 | 1.50 | 1.76 |
| Sr4–Br11 | 3.261 | 1 | 0.099 | 1.50 | 1.76 |
| Sr4–Br4 | 3.263 | 1 | 0.099 | 1.50 | 1.76 |
| Sr6–Br12 | 3.263 | 1 | 0.099 | 1.50 | 1.76 |
| Sr8–Br5 | 3.264 | 1 | 0.098 | 1.50 | 1.76 |
| Sr1–Br3 | 3.267 | 1 | 0.098 | 1.50 | 1.76 |
| Sr8–Br12 | 3.271 | 1 | 0.097 | 1.50 | 1.77 |
| Sr2–Br8 | 3.274 | 1 | 0.096 | 1.51 | 1.77 |
| Sr5–Br12 | 3.279 | 1 | 0.095 | 1.51 | 1.77 |
| Sr6–Br7 | 3.279 | 1 | 0.095 | 1.51 | 1.77 |
| Sr8–Br8 | 3.281 | 1 | 0.095 | 1.51 | 1.77 |
| Sr3–Br8 | 3.282 | 1 | 0.095 | 1.51 | 1.77 |
| Sr3–Br6 | 3.286 | 1 | 0.094 | 1.51 | 1.77 |
| Sr7–Br3 | 3.287 | 1 | 0.094 | 1.51 | 1.77 |
| Sr7–Br11 | 3.288 | 1 | 0.094 | 1.51 | 1.78 |
| Sr7–Br10 | 3.298 | 1 | 0.091 | 1.52 | 1.78 |
| Sr3–Br7 | 3.302 | 1 | 0.091 | 1.52 | 1.78 |
| Sr5–Br10 | 3.310 | 1 | 0.089 | 1.52 | 1.79 |
| Sr7–Br2 | 3.313 | 1 | 0.089 | 1.52 | 1.79 |
| Sr8–Br3 | 3.316 | 1 | 0.088 | 1.53 | 1.79 |
| Sr5–Br5 | 3.320 | 1 | 0.087 | 1.53 | 1.79 |
| Sr3–Br5 | 3.321 | 1 | 0.087 | 1.53 | 1.79 |
| Sr8–Br1 | 3.329 | 1 | 0.086 | 1.53 | 1.80 |
| Sr7–Br1 | 3.336 | 1 | 0.085 | 1.53 | 1.80 |
| Sr8–Br4 | 3.340 | 1 | 0.084 | 1.54 | 1.80 |
| Sr5–Br9 | 3.342 | 1 | 0.084 | 1.54 | 1.80 |
| Sr3–Br9 | 3.353 | 1 | 0.082 | 1.54 | 1.81 |
| Sr3–Br4 | 3.353 | 1 | 0.082 | 1.54 | 1.81 |
| Sr7–Br12 | 3.366 | 1 | 0.079 | 1.55 | 1.82 |
| Sr5–Br2 | 3.393 | 1 | 0.075 | 1.56 | 1.83 |
| Sr5–Sr8 | 4.571 | 1 | 0.025 | 2.33 | 2.24 |
| Ba1–Sr7 | 4.587 | 1 | 0.022 | 2.43 | 2.16 |
| Ba4–Sr7 | 4.595 | 1 | 0.022 | 2.44 | 2.16 |
| Ba1–Sr3 | 4.597 | 1 | 0.022 | 2.44 | 2.16 |
| Ba2–Sr8 | 4.597 | 1 | 0.022 | 2.44 | 2.16 |

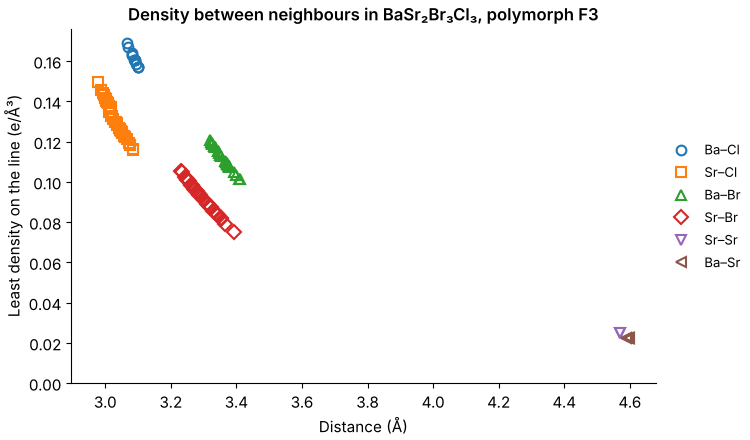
Ordering F3-11 (P1). The least electron density on the straight line between each pair of neighbours, against their distance.

This is the density in e/Å³ along the densest contact of each pair of elements, against the share of the way from the first atom to the second.

| Share | Ba–Cl, 3.07 Å | Sr–Cl, 2.98 Å | Ba–Br, 3.32 Å | Sr–Br, 3.23 Å | Sr–Sr, 4.57 Å | Ba–Sr, 4.60 Å |
| --- | --- | --- | --- | --- | --- | --- |
| 0.15 | 15.4 | 7.47 | 10.7 | 5.52 | 2.33 | 2.64 |
| 0.20 | 4.05 | 3.23 | 3 | 2.69 | 0.85 | 1.11 |
| 0.25 | 1.91 | 1.83 | 1.54 | 1.4 | 0.264 | 0.448 |
| 0.30 | 1.11 | 0.939 | 0.846 | 0.654 | 0.0853 | 0.164 |
| 0.35 | 0.618 | 0.459 | 0.438 | 0.295 | 0.0381 | 0.064 |
| 0.40 | 0.342 | 0.237 | 0.229 | 0.15 | 0.0273 | 0.0332 |
| 0.45 | 0.208 | 0.158 | 0.14 | 0.107 | 0.0253 | 0.0248 |
| 0.50 | 0.169 | 0.156 | 0.122 | 0.118 | 0.025 | 0.0227 |
| 0.55 | 0.197 | 0.21 | 0.154 | 0.169 | 0.0252 | 0.0227 |
| 0.60 | 0.289 | 0.324 | 0.236 | 0.268 | 0.0272 | 0.0249 |
| 0.65 | 0.471 | 0.527 | 0.389 | 0.44 | 0.038 | 0.0357 |
| 0.70 | 0.785 | 0.861 | 0.653 | 0.725 | 0.0854 | 0.0819 |
| 0.75 | 1.26 | 1.35 | 1.07 | 1.16 | 0.265 | 0.257 |
| 0.80 | 1.83 | 1.9 | 1.81 | 1.97 | 0.851 | 0.832 |
| 0.85 | 2.65 | 2.84 | 5.26 | 5.99 | 2.33 | 2.29 |

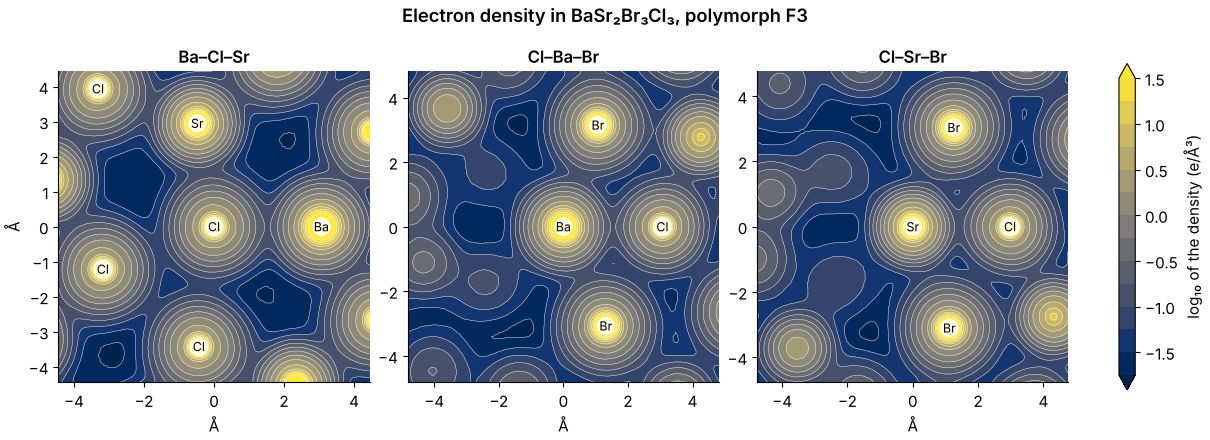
Ordering F3-11 (P1). The density of all electrons in planes through Ba–Cl–Sr, Cl–Ba–Br and Cl–Sr–Br, with contours a quarter of a decade apart. Atoms within 0.35 Å of a plane are labelled.

The electron localisation function, ELF, is near 1 where electrons pair, 0.5 in a uniform gas, and near 0 between closed shells. It was found from the smooth valence orbitals on a grid of 56×56×80 points, so it is only qualitative near a nucleus, and means nothing inside the cores. These are its values along the same lines.

| Share | Ba–Cl | Sr–Cl | Ba–Br | Sr–Br | Sr–Sr | Ba–Sr |
| --- | --- | --- | --- | --- | --- | --- |
| 0.25 | 0.90 | 0.88 | 0.91 | 0.88 | 0.54 | 0.80 |
| 0.30 | 0.88 | 0.82 | 0.88 | 0.78 | 0.09 | 0.44 |
| 0.35 | 0.79 | 0.57 | 0.73 | 0.44 | 0.02 | 0.08 |
| 0.40 | 0.49 | 0.19 | 0.37 | 0.10 | 0.01 | 0.02 |
| 0.45 | 0.17 | 0.07 | 0.10 | 0.05 | 0.02 | 0.01 |
| 0.50 | 0.10 | 0.12 | 0.09 | 0.16 | 0.02 | 0.02 |
| 0.55 | 0.25 | 0.43 | 0.30 | 0.55 | 0.02 | 0.02 |
| 0.60 | 0.60 | 0.75 | 0.66 | 0.80 | 0.01 | 0.01 |
| 0.65 | 0.81 | 0.85 | 0.82 | 0.87 | 0.02 | 0.02 |
| 0.70 | 0.87 | 0.89 | 0.87 | 0.90 | 0.10 | 0.10 |
| 0.75 | 0.89 | 0.89 | 0.88 | 0.90 | 0.55 | 0.55 |

| Pair | Mean ELF where the density is least |
| --- | --- |
| Ba–Cl | 0.10 |
| Sr–Cl | 0.06 |
| Ba–Br | 0.07 |
| Sr–Br | 0.05 |
| Sr–Sr | 0.02 |
| Ba–Sr | 0.02 |

Its maxima above 0.6 that lie over 0.45 Å from every nucleus mark bonding pairs, lone pairs, or the closed outer shell of an anion or a cation. One this close to a heavy atom can lie inside its core. In a void with almost no density the function is unreliable. Those over 0.5 Å beyond the nearest atom's covalent radius aren't listed. This is the highest beside each site.

| Nearest site | ELF | Fractional position | Distance (Å) | Next nearest | Its distance (Å) |
| --- | --- | --- | --- | --- | --- |
| Ba1 | 0.91 | 0.500 0.857 0.925 | 0.83 | Cl1 | 2.75 |
| Ba3 | 0.91 | 0.304 0.875 0.350 | 0.82 | Br11 | 2.72 |
| Ba2 | 0.91 | 0.107 0.750 0.675 | 0.84 | Cl2 | 2.76 |
| Ba4 | 0.91 | 0.964 0.321 0.438 | 0.81 | Br8 | 2.62 |
| Br12 | 0.90 | 0.821 0.518 0.175 | 0.85 | Sr6 | 2.42 |
| Br1 | 0.90 | 0.411 0.393 0.900 | 0.86 | Sr2 | 2.37 |
| Br5 | 0.90 | 0.768 0.071 0.925 | 0.84 | Sr1 | 2.42 |
| Br8 | 0.90 | 0.018 0.321 0.675 | 0.82 | Sr2 | 2.45 |
| Br3 | 0.90 | 0.071 0.768 0.925 | 0.82 | Sr1 | 2.45 |
| Br4 | 0.90 | 0.661 0.643 0.650 | 0.86 | Sr4 | 2.41 |
| Br9 | 0.90 | 0.571 0.268 0.425 | 0.82 | Sr4 | 2.42 |
| Br7 | 0.90 | 0.893 0.911 0.400 | 0.84 | Sr6 | 2.45 |
| Br6 | 0.90 | 0.339 0.036 0.675 | 0.87 | Sr2 | 2.39 |
| Br2 | 0.90 | 0.518 0.821 0.175 | 0.82 | Sr6 | 2.41 |
| Br10 | 0.90 | 0.143 0.161 0.150 | 0.84 | Sr1 | 2.41 |
| Br11 | 0.90 | 0.268 0.571 0.425 | 0.82 | Sr4 | 2.45 |
| Sr5 | 0.89 | 0.482 0.250 0.112 | 0.70 | Cl12 | 2.65 |
| Sr3 | 0.89 | 0.732 0.089 0.675 | 0.69 | Cl4 | 2.70 |
| Sr7 | 0.89 | 0.250 0.482 0.112 | 0.72 | Cl12 | 2.64 |
| Sr8 | 0.89 | 0.839 0.482 0.925 | 0.72 | Cl11 | 2.69 |
| Cl4 | 0.89 | 0.554 0.357 0.638 | 0.79 | Sr4 | 2.27 |
| Cl11 | 0.89 | 0.107 0.304 0.888 | 0.80 | Sr2 | 2.26 |
| Cl12 | 0.89 | 0.482 0.500 0.312 | 0.82 | Sr4 | 2.27 |
| Cl3 | 0.89 | 0.750 0.732 0.062 | 0.81 | Sr6 | 2.25 |
| Cl10 | 0.89 | 0.054 0.857 0.138 | 0.78 | Sr1 | 2.29 |
| Cl1 | 0.89 | 0.232 0.054 0.962 | 0.81 | Sr1 | 2.24 |
| Cl5 | 0.89 | 0.607 0.804 0.388 | 0.80 | Sr6 | 2.28 |
| Cl6 | 0.89 | 0.054 0.071 0.738 | 0.79 | Sr2 | 2.29 |
| Sr1 | 0.89 | 0.982 0.071 0.012 | 0.69 | Cl11 | 2.57 |
| Sr2 | 0.89 | 0.196 0.214 0.712 | 0.70 | Cl6 | 2.60 |
| Sr4 | 0.89 | 0.464 0.464 0.450 | 0.70 | Cl12 | 2.56 |
| Sr6 | 0.89 | 0.804 0.714 0.275 | 0.71 | Cl7 | 2.49 |
| Cl8 | 0.89 | 0.786 0.982 0.212 | 0.83 | Sr6 | 2.24 |
| Cl2 | 0.89 | 0.304 0.482 0.712 | 0.80 | Sr2 | 2.22 |
| Cl7 | 0.89 | 0.732 0.536 0.450 | 0.77 | Sr4 | 2.26 |
| Cl9 | 0.89 | 0.304 0.321 0.488 | 0.80 | Sr4 | 2.27 |

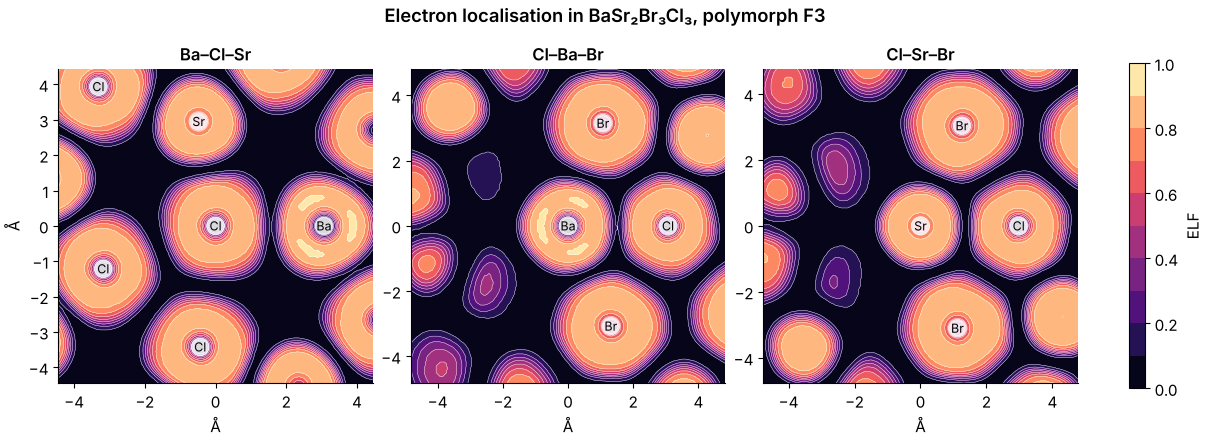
Ordering F3-11 (P1). The electron localisation function of the valence electrons in planes through Ba–Cl–Sr, Cl–Ba–Br and Cl–Sr–Br. Atoms within 0.35 Å of a plane are labelled, and values inside their cores mean nothing. Any specks or ragged edges where the density is low are numerical noise.

VASP averages an electron's electrostatic energy in the smooth density over a small sphere round each nucleus. Between atoms of one element, a lower energy tends to bind the core electrons more tightly. It isn't a core level, which also feels exchange and correlation, and the true shape of the atom's own shells inside its sphere. So calculated core levels can split by more or less. These are VASP's values in eV, with the atoms in order of atomic number.

```
 average (electrostatic) potential at core
       1-149.8375       2-149.8460       3-149.8011       4-149.7973       5-149.7937
       6-149.8558       7-149.8500       8-149.8543       9-149.7939      10-149.8158
      11-149.8078      12-149.8255      13 -66.6325      14 -66.6612      15 -66.6243
      16 -66.6112      17 -66.6256      18 -66.6702      19 -66.6611      20 -66.6153
      21 -66.6453      22 -66.6689      23 -66.6590      24 -66.6102      25 -62.1754
      26 -62.1588      27 -62.6518      28 -62.1520      29 -62.6372      30 -62.1627
      31 -62.6401      32 -62.5589      33 -89.0034      34 -89.0955      35 -89.0330
      36 -89.0292
```

| Site | Energy at the core (eV) | Below the element's mean (eV) | Madelung potential of the Bader charges (V) | Of the nominal charges (V) |
| --- | --- | --- | --- | --- |
| Ba1 | -89.003 | -0.04 | -11.37 | -14.45 |
| Ba2 | -89.096 | +0.06 | -11.32 | -14.33 |
| Ba3 | -89.033 | -0.01 | -11.35 | -14.39 |
| Ba4 | -89.029 | -0.01 | -11.35 | -14.40 |
| Sr1 | -62.175 | -0.22 | -13.02 | -15.97 |
| Sr2 | -62.159 | -0.23 | -13.03 | -16.00 |
| Sr3 | -62.652 | +0.26 | -12.07 | -14.91 |
| Sr4 | -62.152 | -0.24 | -13.05 | -16.01 |
| Sr5 | -62.637 | +0.25 | -12.06 | -14.91 |
| Sr6 | -62.163 | -0.23 | -13.03 | -15.99 |
| Sr7 | -62.640 | +0.25 | -12.06 | -14.91 |
| Sr8 | -62.559 | +0.17 | -12.14 | -15.05 |
| Br1 | -66.632 | -0.01 | +6.16 | +7.68 |
| Br2 | -66.661 | +0.02 | +6.12 | +7.76 |
| Br3 | -66.624 | -0.02 | +6.07 | +7.69 |
| Br4 | -66.611 | -0.03 | +6.03 | +7.65 |
| Br5 | -66.626 | -0.01 | +6.13 | +7.66 |
| Br6 | -66.670 | +0.03 | +6.08 | +7.82 |
| Br7 | -66.661 | +0.02 | +6.06 | +7.80 |
| Br8 | -66.615 | -0.03 | +6.05 | +7.66 |
| Br9 | -66.645 | 0.00 | +6.08 | +7.72 |
| Br10 | -66.669 | +0.03 | +6.14 | +7.78 |
| Br11 | -66.659 | +0.02 | +6.06 | +7.80 |
| Br12 | -66.610 | -0.03 | +6.11 | +7.63 |
| Cl1 | -149.838 | +0.01 | +6.64 | +8.09 |
| Cl2 | -149.846 | +0.02 | +6.56 | +8.14 |
| Cl3 | -149.801 | -0.02 | +6.56 | +8.00 |
| Cl4 | -149.797 | -0.03 | +6.64 | +7.97 |
| Cl5 | -149.794 | -0.03 | +6.54 | +7.97 |
| Cl6 | -149.856 | +0.03 | +6.63 | +8.09 |
| Cl7 | -149.850 | +0.03 | +6.55 | +8.13 |
| Cl8 | -149.854 | +0.03 | +6.66 | +8.13 |
| Cl9 | -149.794 | -0.03 | +6.48 | +8.05 |
| Cl10 | -149.816 | -0.01 | +6.58 | +8.03 |
| Cl11 | -149.808 | -0.02 | +6.66 | +7.98 |
| Cl12 | -149.826 | 0.00 | +6.68 | +8.02 |

The Madelung potentials are Ewald sums over point charges at the other nuclei. A higher one binds electrons more tightly, but it leaves out the atom's own charge and the shapes of its neighbours, so it need not follow small shifts. Their energy, E = ½ Σ qV, is -4.96 eV per atom with the Bader charges and -7.66 with the nominal ones.

### Ordering F3-1 (P-6)

The cell has 9 atoms, and these vectors in Å, which fix the axes x, y and z and all fractional coordinates: a₁ = (0.0000, 0.0000, 4.5934); a₂ = (7.9754, 0.0000, 0.0000); a₃ = (-3.9877, 6.9069, 0.0000). The density is that of r²SCAN+rVV10 in VASP at 600 eV, on a 5×4×4 mesh of k-points, and is tabulated on a grid of 72×120×120 points.

```
       N       E                     dE             d eps       ncg     rms          rms(c)
DAV:   1    -0.147485028264E+03   -0.14749E+03   -0.20868E+00  1264   0.865E+00    0.136E+01
DAV:   2    -0.147485520406E+03   -0.49214E-03   -0.12405E-01  1912   0.314E+00    0.773E+00
DAV:   3    -0.147479907470E+03    0.56129E-02   -0.75897E-02  1528   0.118E+00    0.139E+00
DAV:   4    -0.147478839539E+03    0.10679E-02   -0.11112E-02  1680   0.664E-01    0.586E-01
DAV:   5    -0.147478940476E+03   -0.10094E-03   -0.73704E-04  1664   0.149E-01    0.540E-01
DAV:   6    -0.147478880804E+03    0.59672E-04   -0.26180E-04  1728   0.868E-02    0.304E-02
DAV:   7    -0.147478881201E+03   -0.39733E-06   -0.23574E-05  1600   0.232E-02
   1 F= -.14747888E+03 E0= -.14747888E+03  d E =-.716118E-12
```

This is critic2's table, with the atoms in order of atomic number. Volumes are in bohr³, each of 0.14818 Å³. The last column has the valence electrons in each basin, and the columns cp, ncp and mult, which label the sites, aren't used. Nor are Pop and Lap, the sums of the whole density and its Laplacian, which the cusps spoil.

```
* Integrated atomic properties
# Integrable properties 1 to 4
# Id   cp   ncp   Name  Z   mult     Volume            Pop             Lap          electrons
  1    1    1      Cl   17  --   1.89364574E+02  1.77475639E+01  4.07144440E+02  7.82017952E+00
  2    2    1      Cl   17  --   1.89365468E+02  1.77475601E+01  2.93437342E+02  7.82017565E+00
  3    3    1      Cl   17  --   1.89365894E+02  1.77475701E+01  3.32815763E+02  7.82018569E+00
  4    4    2      Br   35  --   2.37400453E+02  3.48084327E+01 -6.37159866E+01  7.78766711E+00
  5    5    2      Br   35  --   2.37400452E+02  3.48084328E+01 -1.00103951E+02  7.78766726E+00
  6    6    2      Br   35  --   2.37400226E+02  3.48084311E+01 -1.30576239E+00  7.78766548E+00
  7    7    3      Sr   38  --   1.25658046E+02  1.32155732E+02  1.77831110E+02  8.36452215E+00
  8    8    4      Sr   38  --   1.28195453E+02  1.32169439E+02 -2.38215630E+02  8.37815834E+00
  9    9    5      Ba   56  --   1.73351457E+02  5.63359961E+02 -8.07887324E+02  8.43377866E+00
------------------------------------------------------------------------------------------------
  Sum                            1.70750202E+03  9.85353123E+02 -3.30646799E-09  7.19999999E+01
```

critic2 took 3.3 s, reading the grids included, with 16 threads (AMD EPYC).

The basins hold 72.000 of the cell's 72 valence electrons, and fill 253.03 of its 253.03 Å³. An atom's charge is the valence count that the calculation gives it, less the electrons N in its basin. Its radius is that of a sphere of the basin's volume.

| Site | Atoms | Fractional position | Valence | N | Charge (e) | Volume (Å³) | Radius (Å) |
| --- | --- | --- | --- | --- | --- | --- | --- |
| Ba | 1 | 0.500 0.000 0.000 | 10 | 8.434 | +1.566 | 25.69 | 1.83 |
| Sr1 | 1 | 0.000 0.667 0.333 | 10 | 8.364 | +1.636 | 18.62 | 1.64 |
| Sr2 | 1 | 0.500 0.333 0.667 | 10 | 8.378 | +1.622 | 19.00 | 1.66 |
| Br | 3 | 0.000 0.657 0.920 | 7 | 7.788 | -0.788 | 35.18 | 2.03 |
| Cl | 3 | 0.500 0.921 0.342 | 7 | 7.820 | -0.820 | 28.06 | 1.89 |

For an error bar the charges were found again in r²SCAN with lighter settings: 500 eV, a 2×2×2 mesh, a grid of 60×96×96 points and no rVV10.

```
* Integrated atomic properties
# Integrable properties 1 to 4
# Id   cp   ncp   Name  Z   mult     Volume            Pop             Lap          electrons
  1    1    1      Cl   17  --   1.89215288E+02  1.75421467E+01 -1.75940563E+03  7.82044351E+00
  2    2    1      Cl   17  --   1.89215722E+02  1.75421447E+01 -8.32372571E+02  7.82044146E+00
  3    3    1      Cl   17  --   1.89215925E+02  1.75421494E+01  3.09774506E+02  7.82044626E+00
  4    4    2      Br   35  --   2.37490348E+02  3.81856443E+01  2.71088778E+02  7.79074854E+00
  5    5    2      Br   35  --   2.37490390E+02  3.81856447E+01  3.11427662E+02  7.79074889E+00
  6    6    2      Br   35  --   2.37490235E+02  3.81856433E+01 -3.09115439E+01  7.79074757E+00
  7    7    3      Sr   38  --   1.25831268E+02  2.17463107E+02 -6.59878642E+02  8.36222464E+00
  8    8    4      Sr   38  --   1.28234262E+02  2.17475777E+02  1.02245936E+02  8.37486595E+00
  9    9    5      Ba   56  --   1.73318585E+02  1.01254026E+03  2.28803151E+03  8.42932944E+00
------------------------------------------------------------------------------------------------
  Sum                            1.70750202E+03  1.61466251E+03 -2.11548468E-09  7.19999963E+01
```

critic2 took 1.4 s, reading the grids included, with 16 threads (Intel(R) Xeon(R) Processor).

Then they were found with those settings in the hybrid HSE06.

```
       N       E                     dE             d eps       ncg     rms          rms(c)
DAV:   1    -0.547958295400E+02   -0.54796E+02   -0.13650E+00   468   0.757E+00    0.329E+00
DAV:   2    -0.548063873020E+02   -0.10558E-01   -0.65625E-02   612   0.191E+00    0.524E+00
DAV:   3    -0.548063440122E+02    0.43290E-04   -0.22186E-03   532   0.293E-01    0.459E+00
DAV:   4    -0.548061623318E+02    0.18168E-03   -0.10045E-03   444   0.159E-01    0.357E+00
DAV:   5    -0.548062035229E+02   -0.41191E-04   -0.33305E-04   336   0.135E-01    0.271E+00
DAV:   6    -0.548062671375E+02   -0.63615E-04   -0.19568E-04   304   0.179E-01    0.204E+00
DAV:   7    -0.548063288800E+02   -0.61743E-04   -0.25041E-04   280   0.155E-01    0.154E+00
DAV:   8    -0.548063788969E+02   -0.50017E-04   -0.13736E-04   252   0.168E-01    0.116E+00
DAV:   9    -0.548064146072E+02   -0.35710E-04   -0.10919E-04   240   0.135E-01    0.873E-01
DAV:  10    -0.548064400525E+02   -0.25445E-04   -0.76727E-05   240   0.133E-01    0.659E-01
DAV:  11    -0.548064572977E+02   -0.17245E-04   -0.53681E-05   240   0.102E-01    0.497E-01
DAV:  12    -0.548064692095E+02   -0.11912E-04   -0.35860E-05   240   0.947E-02    0.376E-01
DAV:  13    -0.548064770661E+02   -0.78566E-05   -0.23965E-05   240   0.714E-02    0.284E-01
DAV:  14    -0.548064826373E+02   -0.55712E-05   -0.16215E-05   240   0.645E-02
   1 F= -.54806483E+02 E0= -.54806483E+02  d E =-.103668E-12
```

```
* Integrated atomic properties
# Integrable properties 1 to 4
# Id   cp   ncp   Name  Z   mult     Volume            Pop             Lap          electrons
  1    1    1      Cl   17  --   1.89198290E+02  1.75444020E+01 -1.72877677E+03  7.82270865E+00
  2    2    1      Cl   17  --   1.89198861E+02  1.75443992E+01 -8.02816154E+02  7.82270591E+00
  3    3    1      Cl   17  --   1.89198824E+02  1.75444050E+01  3.16169540E+02  7.82271194E+00
  4    4    2      Br   35  --   2.37728627E+02  3.81869408E+01  2.64486684E+02  7.79194383E+00
  5    5    2      Br   35  --   2.37728649E+02  3.81869409E+01  3.04456633E+02  7.79194540E+00
  6    6    2      Br   35  --   2.37728451E+02  3.81869385E+01 -3.07628901E+01  7.79194063E+00
  7    7    3      Sr   38  --   1.25795180E+02  2.17461398E+02 -6.55042447E+02  8.35981217E+00
  8    8    4      Sr   38  --   1.28173851E+02  2.17474596E+02  8.40835829E+01  8.37297173E+00
  9    9    5      Ba   56  --   1.72751292E+02  1.01252063E+03  2.24820182E+03  8.42325600E+00
------------------------------------------------------------------------------------------------
  Sum                            1.70750202E+03  1.61465065E+03 -3.21506377E-09  7.19999963E+01
```

The error bar is the root of the sum of the squares of the two changes in each element's mean. It covers the settings and the choice between these two functionals, and not the choice of how to divide space.

| Element | First run (e) | Lighter settings (e) | HSE06 (e) | ± |
| --- | --- | --- | --- | --- |
| Ba | +1.566 | +1.571 | +1.577 | 0.008 |
| Sr | +1.629 | +1.631 | +1.634 | 0.004 |
| Br | -0.788 | -0.791 | -0.792 | 0.003 |
| Cl | -0.820 | -0.820 | -0.823 | 0.002 |

Hirshfeld's rule divides space otherwise. It shares the density at each point among the atoms in proportion to their free, neutral densities, and usually gives smaller charges. Here it was applied to the smooth valence density of the first run.

```
* Integrated atomic properties
# Integrable properties 1 to 4
# Id   cp   ncp   Name  Z   mult     Volume            Pop             Lap          electrons
  1    1    1      Cl   17  --   1.40123533E+02  1.70989794E+01 -1.60334272E+00  7.17723777E+00
  2    2    1      Cl   17  --   1.40123575E+02  1.70989800E+01 -1.60028326E+00  7.17723834E+00
  3    3    1      Cl   17  --   1.40123755E+02  1.70989833E+01 -1.58380000E+00  7.17724159E+00
  4    4    2      Br   35  --   1.76090955E+02  3.41155724E+01 -1.55126737E+00  7.11288919E+00
  5    5    2      Br   35  --   1.76091095E+02  3.41155747E+01 -1.53803729E+00  7.11289142E+00
  6    6    2      Br   35  --   1.76090901E+02  3.41155716E+01 -1.55733641E+00  7.11288840E+00
  7    7    3      Sr   38  --   2.35734479E+02  1.33513724E+02  3.11491012E+00  9.70328162E+00
  8    8    4      Sr   38  --   2.37476876E+02  1.33499361E+02  2.89137935E+00  9.68378527E+00
  9    9    5      Ba   56  --   2.85646855E+02  5.64696377E+02  3.42777759E+00  9.74254628E+00
------------------------------------------------------------------------------------------------
  Sum                            1.70750202E+03  9.85353123E+02  1.49307633E-09  7.19999999E+01
```

critic2 took 9.8 s, reading the grids included, with 16 threads (AMD EPYC).

| Element | Valence | Mean N | Hirshfeld charge (e) | Bader charge (e) |
| --- | --- | --- | --- | --- |
| Ba | 10 | 9.742 | +0.258 | +1.566 |
| Sr | 10 | 9.694 | +0.306 | +1.629 |
| Br | 7 | 7.113 | -0.113 | -0.788 |
| Cl | 7 | 7.177 | -0.177 | -0.820 |

The nominal charges are oxidation states that were assumed with the composition, and not calculated, so they need not be this structure's. Against them the mean Bader charges are Ba +1.57 for +2 (78%), Sr +1.63 for +2 (81%), Br -0.79 for -1 (79%) and Cl -0.82 for -1 (82%).

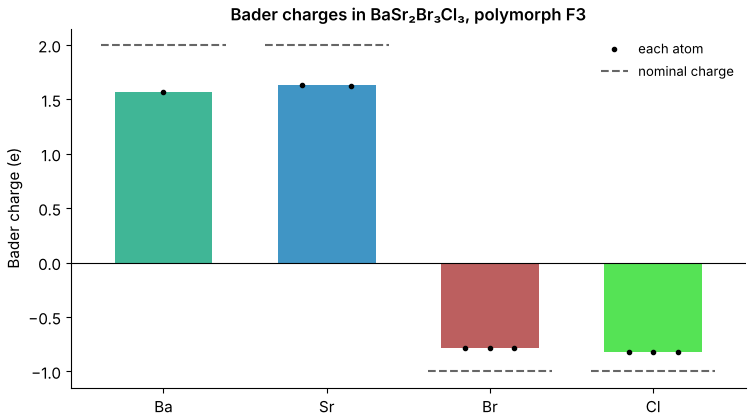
Ordering F3-1 (P-6). The Bader charge of each atom (dots) and each element's mean (bars), with the assumed nominal charges (dashed).

Neighbours are pairs with no third atom in the sphere that they span, and within 1.2 times either atom's nearest distance, with each distance scaled by the two covalent radii. A contact with under a fifth of the density of the densest one between the same elements is left out, as is one whose line dips twice. Along each pair's straight line the density of all electrons was interpolated, and its least value found. That lies close to the bond critical point of an unbent bond. It is low where closed shells touch, and higher where electrons are shared. Its place divides the distance into two radii.

| Pair | Distance (Å) | In the cell | Least density (e/Å³) | First radius (Å) | Second radius (Å) |
| --- | --- | --- | --- | --- | --- |
| Ba–Cl | 3.091 | 3 | 0.160 | 1.55 | 1.55 |
| Sr2–Cl | 2.998 | 3 | 0.142 | 1.44 | 1.56 |
| Sr1–Cl | 3.044 | 6 | 0.126 | 1.46 | 1.58 |
| Ba–Br | 3.379 | 6 | 0.108 | 1.66 | 1.72 |
| Sr1–Br | 3.261 | 3 | 0.099 | 1.50 | 1.76 |
| Sr2–Br | 3.287 | 6 | 0.093 | 1.51 | 1.77 |
| Sr2–Sr2 | 4.593 | 1 | 0.025 | 2.30 | 2.30 |
| Ba–Ba | 4.593 | 1 | 0.021 | 2.30 | 2.30 |

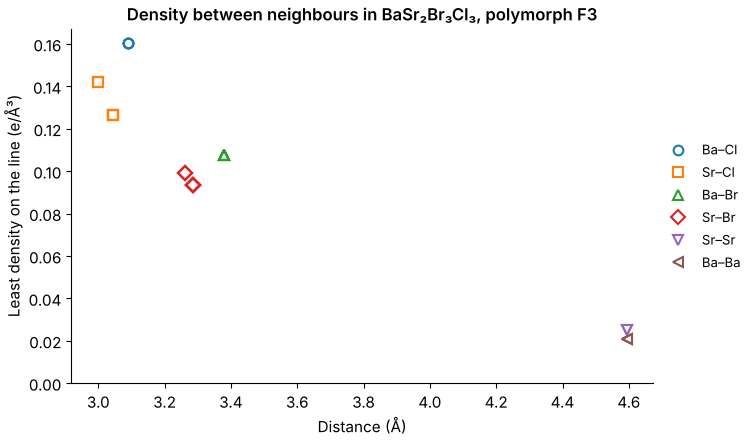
Ordering F3-1 (P-6). The least electron density on the straight line between each pair of neighbours, against their distance.

This is the density in e/Å³ along the densest contact of each pair of elements, against the share of the way from the first atom to the second.

| Share | Ba–Cl, 3.09 Å | Sr–Cl, 3.00 Å | Ba–Br, 3.38 Å | Sr–Br, 3.26 Å | Sr–Sr, 4.59 Å | Ba–Ba, 4.59 Å |
| --- | --- | --- | --- | --- | --- | --- |
| 0.15 | 14.9 | 7.26 | 9.8 | 5.35 | 2.3 | 2.65 |
| 0.20 | 3.92 | 3.18 | 2.83 | 2.64 | 0.834 | 1.12 |
| 0.25 | 1.86 | 1.79 | 1.46 | 1.36 | 0.258 | 0.452 |
| 0.30 | 1.08 | 0.913 | 0.791 | 0.625 | 0.0831 | 0.166 |
| 0.35 | 0.597 | 0.443 | 0.402 | 0.279 | 0.0374 | 0.0636 |
| 0.40 | 0.327 | 0.227 | 0.206 | 0.141 | 0.0271 | 0.0316 |
| 0.45 | 0.198 | 0.15 | 0.124 | 0.1 | 0.0253 | 0.0226 |
| 0.50 | 0.16 | 0.148 | 0.108 | 0.111 | 0.0252 | 0.0206 |
| 0.55 | 0.187 | 0.201 | 0.139 | 0.16 | 0.0253 | 0.0226 |
| 0.60 | 0.278 | 0.311 | 0.216 | 0.256 | 0.0271 | 0.0316 |
| 0.65 | 0.455 | 0.51 | 0.36 | 0.423 | 0.0374 | 0.0636 |
| 0.70 | 0.763 | 0.84 | 0.613 | 0.703 | 0.0831 | 0.166 |
| 0.75 | 1.24 | 1.33 | 1.02 | 1.14 | 0.258 | 0.452 |
| 0.80 | 1.81 | 1.88 | 1.72 | 1.92 | 0.834 | 1.12 |
| 0.85 | 2.6 | 2.79 | 4.83 | 5.73 | 2.3 | 2.65 |

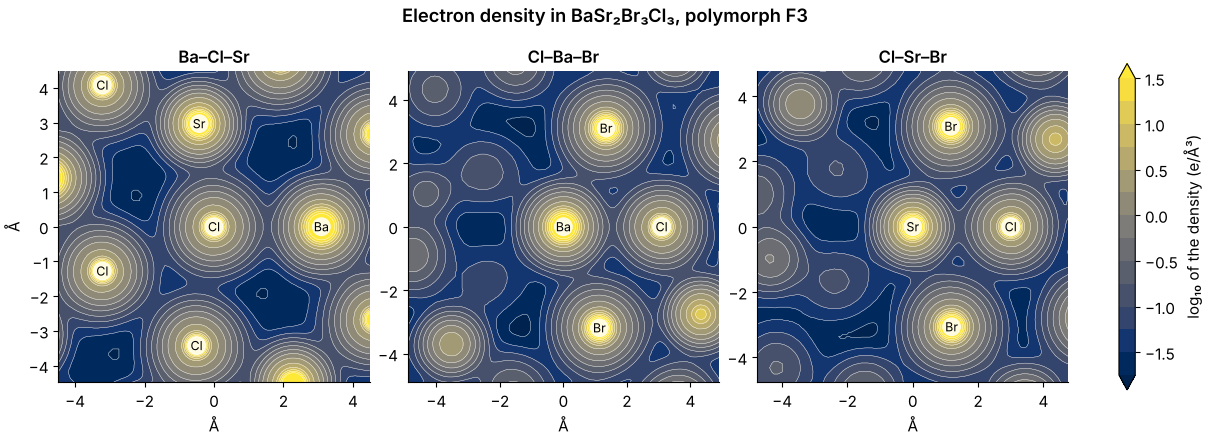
Ordering F3-1 (P-6). The density of all electrons in planes through Ba–Cl–Sr, Cl–Ba–Br and Cl–Sr–Br, with contours a quarter of a decade apart. Atoms within 0.35 Å of a plane are labelled.

The electron localisation function, ELF, is near 1 where electrons pair, 0.5 in a uniform gas, and near 0 between closed shells. It was found from the smooth valence orbitals on a grid of 28×48×48 points, so it is only qualitative near a nucleus, and means nothing inside the cores. These are its values along the same lines.

| Share | Ba–Cl | Sr–Cl | Ba–Br | Sr–Br | Sr–Sr | Ba–Ba |
| --- | --- | --- | --- | --- | --- | --- |
| 0.25 | 0.90 | 0.88 | 0.91 | 0.87 | 0.54 | 0.80 |
| 0.30 | 0.88 | 0.82 | 0.87 | 0.77 | 0.09 | 0.47 |
| 0.35 | 0.79 | 0.57 | 0.73 | 0.42 | 0.02 | 0.09 |
| 0.40 | 0.48 | 0.19 | 0.34 | 0.10 | 0.01 | 0.02 |
| 0.45 | 0.16 | 0.07 | 0.09 | 0.05 | 0.02 | 0.01 |
| 0.50 | 0.09 | 0.11 | 0.08 | 0.15 | 0.02 | 0.01 |
| 0.55 | 0.24 | 0.42 | 0.29 | 0.54 | 0.02 | 0.01 |
| 0.60 | 0.60 | 0.74 | 0.65 | 0.79 | 0.01 | 0.02 |
| 0.65 | 0.81 | 0.85 | 0.81 | 0.87 | 0.02 | 0.09 |
| 0.70 | 0.87 | 0.88 | 0.87 | 0.89 | 0.09 | 0.47 |
| 0.75 | 0.89 | 0.89 | 0.88 | 0.90 | 0.54 | 0.80 |

| Pair | Mean ELF where the density is least |
| --- | --- |
| Ba–Cl | 0.10 |
| Sr–Cl | 0.06 |
| Ba–Br | 0.07 |
| Sr–Br | 0.05 |
| Sr–Sr | 0.02 |
| Ba–Ba | 0.01 |

Its maxima above 0.6 that lie over 0.45 Å from every nucleus mark bonding pairs, lone pairs, or the closed outer shell of an anion or a cation. One this close to a heavy atom can lie inside its core. In a void with almost no density the function is unreliable. Those over 0.5 Å beyond the nearest atom's covalent radius aren't listed. This is the highest beside each site.

| Nearest site | ELF | Fractional position | Distance (Å) | Next nearest | Its distance (Å) |
| --- | --- | --- | --- | --- | --- |
| Ba | 0.91 | 0.429 0.083 0.104 | 0.83 | Br | 2.61 |
| Br | 0.90 | 0.000 0.375 0.354 | 0.85 | Sr1 | 2.41 |
| Sr2 | 0.89 | 0.500 0.292 0.562 | 0.72 | Cl | 2.57 |
| Cl | 0.89 | 0.643 0.667 0.521 | 0.83 | Sr1 | 2.22 |
| Sr1 | 0.89 | 0.036 0.583 0.250 | 0.68 | Cl | 2.51 |

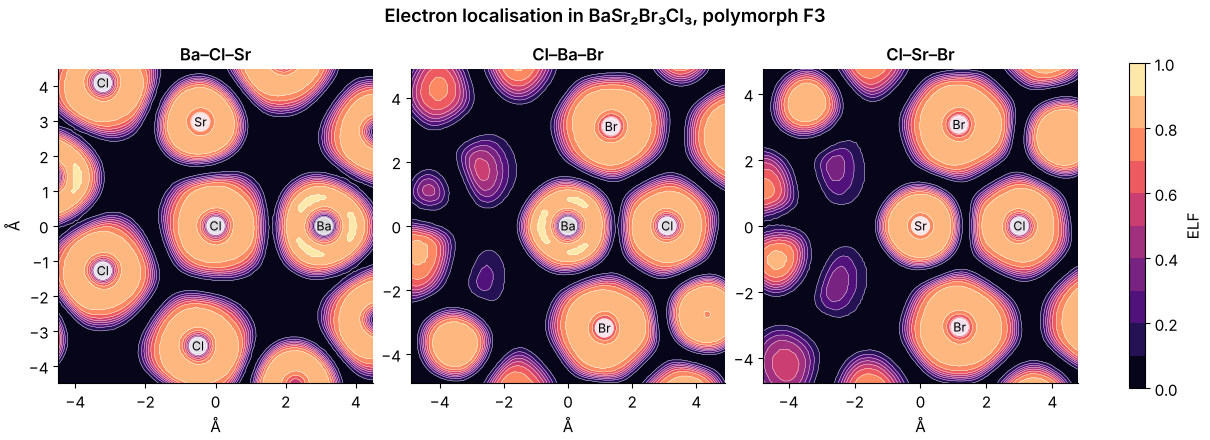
Ordering F3-1 (P-6). The electron localisation function of the valence electrons in planes through Ba–Cl–Sr, Cl–Ba–Br and Cl–Sr–Br. Atoms within 0.35 Å of a plane are labelled, and values inside their cores mean nothing. Any specks or ragged edges where the density is low are numerical noise.

VASP averages an electron's electrostatic energy in the smooth density over a small sphere round each nucleus. Between atoms of one element, a lower energy tends to bind the core electrons more tightly. It isn't a core level, which also feels exchange and correlation, and the true shape of the atom's own shells inside its sphere. So calculated core levels can split by more or less. These are VASP's values in eV, with the atoms in order of atomic number.

```
 average (electrostatic) potential at core
       1-149.8145       2-149.8145       3-149.8145       4 -66.6264       5 -66.6264
       6 -66.6264       7 -62.1493       8 -62.5365       9 -89.1077
```

| Site | Energy at the core (eV) | Below the element's mean (eV) | Madelung potential of the Bader charges (V) | Of the nominal charges (V) |
| --- | --- | --- | --- | --- |
| Ba | -89.108 | 0.00 | -11.28 | -14.28 |
| Sr1 | -62.149 | -0.19 | -13.03 | -15.99 |
| Sr2 | -62.536 | +0.19 | -12.16 | -15.07 |
| Br | -66.626 | 0.00 | +6.09 | +7.72 |
| Cl | -149.815 | 0.00 | +6.60 | +8.05 |

The Madelung potentials are Ewald sums over point charges at the other nuclei. A higher one binds electrons more tightly, but it leaves out the atom's own charge and the shapes of its neighbours, so it need not follow small shifts. Their energy, E = ½ Σ qV, is -4.96 eV per atom with the Bader charges and -7.67 with the nominal ones.

### Means over the orderings

The weights are scaled to add to one: 0.846 and 0.154. The spread is the weighted standard deviation.

| Element | Bader charge (e) | Spread between orderings (e) | Volume (Å³) |
| --- | --- | --- | --- |
| Ba | +1.563 | 0.001 | 25.47 |
| Sr | +1.630 | 0.001 | 18.91 |
| Br | -0.788 | 0.000 | 35.24 |
| Cl | -0.820 | 0.000 | 28.10 |

| Pair | Distance (Å) | Least density (e/Å³) | Orderings that have it |
| --- | --- | --- | --- |
| Ba–Cl | 3.088 | 0.161 | F3-11 (P1) and F3-1 (P-6) |
| Sr–Cl | 3.031 | 0.131 | F3-11 (P1) and F3-1 (P-6) |
| Ba–Br | 3.362 | 0.111 | F3-11 (P1) and F3-1 (P-6) |
| Sr–Br | 3.291 | 0.093 | F3-11 (P1) and F3-1 (P-6) |
| Sr–Sr | 4.575 | 0.025 | F3-11 (P1) and F3-1 (P-6) |
| Ba–Sr | 4.594 | 0.022 | F3-11 (P1) |
| Ba–Ba | 4.593 | 0.021 | F3-1 (P-6) |

## Thermal expansion and heat capacity of polymorph F3

The phonons here are calculated in the learned interatomic potential that was used for the structure search.

A harmonic crystal doesn't expand. A real one does because its frequencies change with strain, so that straining it can lower the phonons' free energy at the cost of some elastic energy. Two routes are taken. The first expands to first order about the static structure, which gives every direction. The second finds the least of the free energy over several volumes, which also gives the bulk modulus against temperature, but it keeps the static shape of the cell at each volume. Neither includes the change of frequency that the phonons' own amplitudes bring.

Polymorph F3 is an ensemble of orderings. The values are for ordering F3-11 (P1, 36 atoms) and ordering F3-1 (P-6, 9 atoms), which stand for 84% and 15% of its weight at 300 K, each for itself and for any uncalculated orderings that are assigned to it. Its values are their averages with those weights, scaled to add up to one, at every temperature, and a spread is their weighted standard deviation. Each is a periodic ordering, so disorder within a crystal isn't included.

### Ordering F3-11

The ordering (P1, 36 atoms) was taken from DFT and relaxed again in the learned potential, since phonons need a structure at rest in the forces that are used. Its volume went from 28.149 to 27.739 Å³ per atom, a change of −1.5%, and the furthest that an atom moved within the cell was 0.006 Å. The conventional cell is then a = 9.163, b = 9.163 and c = 12.113 Å, with α = 95.4°, β = 95.4° and γ = 97.2°.

The force constants come from moving each of the 36 atoms of the primitive cell by ±0.02 Å along three axes, in a supercell of 216 atoms whose shortest repeat is 18.3 Å. On a mesh of 8×8×6 wave vectors, which avoids Γ, the frequencies reach 7.02 THz and average 3.58 THz. The lowest is 0.21 THz, so none is imaginary.

The mesh's modes are spread as follows, per atom of the crystal. Each mode is divided among the elements by their shares of its kinetic energy.

| Frequency (THz) | All | Cl | Br | Sr | Ba |
| --- | --- | --- | --- | --- | --- |
| 0.00 to 0.23 | 0.0004 | 0.0001 | 0.0002 | 0.0001 | 0.0001 |
| 0.23 to 0.47 | 0.0026 | 0.0004 | 0.0009 | 0.0007 | 0.0005 |
| 0.47 to 0.70 | 0.0067 | 0.0010 | 0.0024 | 0.0018 | 0.0014 |
| 0.70 to 0.94 | 0.0139 | 0.0021 | 0.0051 | 0.0038 | 0.0029 |
| 0.94 to 1.17 | 0.0234 | 0.0033 | 0.0087 | 0.0062 | 0.0052 |
| 1.17 to 1.40 | 0.0447 | 0.0057 | 0.0171 | 0.0112 | 0.0107 |
| 1.40 to 1.64 | 0.0638 | 0.0076 | 0.0249 | 0.0167 | 0.0146 |
| 1.64 to 1.87 | 0.1234 | 0.0141 | 0.0452 | 0.0361 | 0.0280 |
| 1.87 to 2.11 | 0.1768 | 0.0200 | 0.0614 | 0.0546 | 0.0409 |
| 2.11 to 2.34 | 0.2099 | 0.0194 | 0.0925 | 0.0638 | 0.0342 |
| 2.34 to 2.58 | 0.1995 | 0.0147 | 0.1064 | 0.0539 | 0.0245 |
| 2.58 to 2.81 | 0.2390 | 0.0164 | 0.1432 | 0.0525 | 0.0269 |
| 2.81 to 3.04 | 0.2708 | 0.0169 | 0.1619 | 0.0664 | 0.0257 |
| 3.04 to 3.28 | 0.2271 | 0.0107 | 0.1327 | 0.0608 | 0.0229 |
| 3.28 to 3.51 | 0.1437 | 0.0081 | 0.0624 | 0.0454 | 0.0278 |
| 3.51 to 3.75 | 0.1196 | 0.0134 | 0.0300 | 0.0529 | 0.0233 |
| 3.75 to 3.98 | 0.0856 | 0.0121 | 0.0211 | 0.0404 | 0.0120 |
| 3.98 to 4.21 | 0.0475 | 0.0048 | 0.0069 | 0.0306 | 0.0052 |
| 4.21 to 4.45 | 0.0041 | 0.0025 | 0.0001 | 0.0013 | 0.0001 |
| 4.45 to 4.68 | 0.1040 | 0.0894 | 0.0119 | 0.0024 | 0.0003 |
| 4.68 to 4.92 | 0.1578 | 0.1281 | 0.0170 | 0.0115 | 0.0013 |
| 4.92 to 5.15 | 0.1677 | 0.1328 | 0.0147 | 0.0151 | 0.0051 |
| 5.15 to 5.38 | 0.1421 | 0.1116 | 0.0136 | 0.0104 | 0.0065 |
| 5.38 to 5.62 | 0.0794 | 0.0649 | 0.0053 | 0.0072 | 0.0020 |
| 5.62 to 5.85 | 0.1021 | 0.0852 | 0.0058 | 0.0083 | 0.0029 |
| 5.85 to 6.09 | 0.0940 | 0.0806 | 0.0047 | 0.0054 | 0.0034 |
| 6.09 to 6.32 | 0.0391 | 0.0320 | 0.0018 | 0.0039 | 0.0013 |
| 6.32 to 6.55 | 0.0294 | 0.0271 | 0.0007 | 0.0010 | 0.0005 |
| 6.55 to 6.79 | 0.0503 | 0.0470 | 0.0009 | 0.0010 | 0.0015 |
| 6.79 to 7.02 | 0.0314 | 0.0281 | 0.0004 | 0.0013 | 0.0017 |

#### Heat capacity and entropy

With x = hν/kT, a mode adds k·x²eˣ/(eˣ − 1)² to the heat capacity, k[x/(eˣ − 1) − ln(1 − e⁻ˣ)] to the entropy, and hν/2 + kT ln(1 − e⁻ˣ) to the free energy. These are averaged over the mesh, and given per atom. The mean square frequency is 14.96 THz², which corresponds to a Debye temperature of (h/k)·√(5⟨ν²⟩/3) = 240 K.

| T (K) | Free energy (meV) | Energy (meV) | Entropy (k) | Cv (k) | Cv (J/(g K)) |
| --- | --- | --- | --- | --- | --- |
| 0 | 22.20 | 22.20 | 0.0000 | 0.0000 | 0.0000 |
| 30 | 22.04 | 22.66 | 0.2374 | 0.6138 | 0.0697 |
| 40 | 21.74 | 23.36 | 0.4687 | 1.0085 | 0.1146 |
| 50 | 21.23 | 24.38 | 0.7321 | 1.3554 | 0.1540 |
| 75 | 18.92 | 28.02 | 1.4094 | 1.9716 | 0.2240 |
| 100 | 15.20 | 32.69 | 2.0296 | 2.3247 | 0.2641 |
| 125 | 10.23 | 37.94 | 2.5725 | 2.5314 | 0.2876 |
| 150 | 4.16 | 43.54 | 3.0462 | 2.6590 | 0.3021 |
| 200 | −10.72 | 55.33 | 3.8328 | 2.7985 | 0.3180 |
| 250 | −28.65 | 67.56 | 4.4656 | 2.8680 | 0.3258 |
| 300 | −49.05 | 80.01 | 4.9922 | 2.9071 | 0.3303 |
| 350 | −71.56 | 92.59 | 5.4423 | 2.9312 | 0.3330 |
| 400 | −95.87 | 105.25 | 5.8348 | 2.9471 | 0.3348 |
| 450 | −121.77 | 117.98 | 6.1826 | 2.9580 | 0.3361 |
| 500 | −149.10 | 130.74 | 6.4947 | 2.9659 | 0.3370 |
| 600 | −207.47 | 156.35 | 7.0365 | 2.9763 | 0.3381 |
| 700 | −270.13 | 182.02 | 7.4957 | 2.9825 | 0.3389 |
| 800 | −336.48 | 207.74 | 7.8943 | 2.9866 | 0.3393 |
| 900 | −406.05 | 233.49 | 8.2462 | 2.9894 | 0.3396 |
| 1000 | −478.50 | 259.26 | 8.5613 | 2.9914 | 0.3399 |

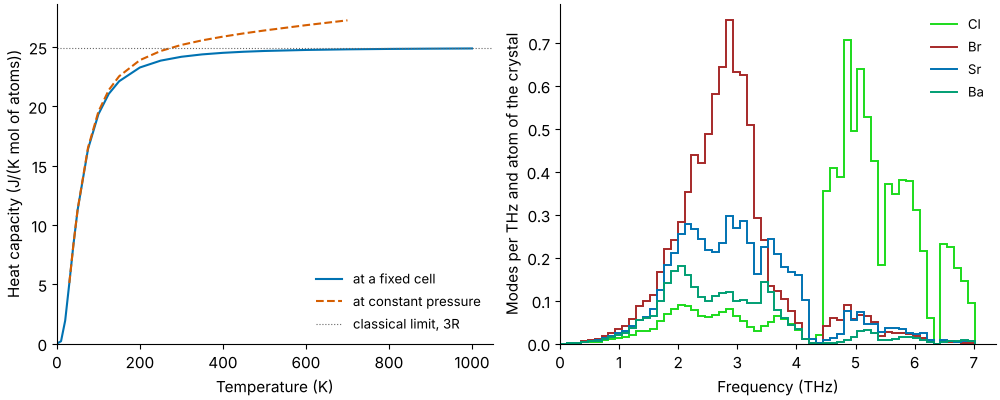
The lattice's heat capacity in ordering F3-11 (left), and the density of the phonons from which it comes, divided among the elements by their shares of each mode's kinetic energy (right). The curve at constant pressure ends before the strain from warming passes 1.7% in the mean or 3% in one direction.

#### Stiffness

The cell was strained by ±0.6% in each of the six Voigt directions, with shears as engineering strains, and its atoms were relaxed each time. x, y and z are the Cartesian axes in which the conventional cell's unit vectors are a = (1.000, 0.000, 0.000), b = (−0.126, 0.992, 0.000), c = (−0.094, −0.107, 0.990). Stresses are in GPa, and positive in tension.

| Strain | xx | yy | zz | yz | xz | xy | Energy (meV/atom) | Largest shift (Å) |
| --- | --- | --- | --- | --- | --- | --- | --- | --- |
| +xx | 0.413 | 0.157 | 0.153 | 0.015 | −0.002 | 0.002 | 0.220 | 0.007 |
| −xx | −0.436 | −0.162 | −0.159 | −0.015 | 0.004 | −0.004 | 0.227 | 0.006 |
| +yy | 0.157 | 0.413 | 0.148 | 0.002 | 0.017 | 0.000 | 0.220 | 0.006 |
| −yy | −0.162 | −0.438 | −0.153 | −0.001 | −0.018 | −0.001 | 0.228 | 0.005 |
| +zz | 0.153 | 0.148 | 0.413 | 0.008 | 0.007 | −0.020 | 0.220 | 0.004 |
| −zz | −0.159 | −0.153 | −0.438 | −0.008 | −0.007 | 0.021 | 0.228 | 0.004 |
| +yz | 0.014 | 0.000 | 0.007 | 0.115 | −0.015 | 0.010 | 0.060 | 0.003 |
| −yz | −0.016 | −0.003 | −0.009 | −0.114 | 0.014 | −0.010 | 0.062 | 0.003 |
| +xz | −0.005 | 0.017 | 0.005 | −0.014 | 0.118 | 0.007 | 0.064 | 0.003 |
| −xz | 0.001 | −0.018 | −0.008 | 0.014 | −0.118 | −0.007 | 0.064 | 0.003 |
| +xy | 0.002 | −0.001 | −0.021 | 0.010 | 0.007 | 0.120 | 0.065 | 0.004 |
| −xy | −0.004 | −0.002 | 0.020 | −0.010 | −0.007 | −0.121 | 0.065 | 0.004 |

Each column of the stiffness is the difference between two such stresses over 0.012. So C₁₁ = (0.413 − (−0.436))/0.012 = 70.8 GPa. Making the matrix symmetric and giving it the relaxed structure's symmetry changes no entry by more than 0.1 GPa.

| C (GPa) | xx | yy | zz | yz | xz | xy |
| --- | --- | --- | --- | --- | --- | --- |
| xx | 70.8 | 26.6 | 26.0 | 2.5 | −0.5 | 0.5 |
| yy | 26.6 | 70.9 | 25.1 | 0.3 | 2.9 | 0.1 |
| zz | 26.0 | 25.1 | 70.9 | 1.3 | 1.1 | −3.4 |
| yz | 2.5 | 0.3 | 1.3 | 19.1 | −2.4 | 1.7 |
| xz | −0.5 | 2.9 | 1.1 | −2.4 | 19.7 | 1.2 |
| xy | 0.5 | 0.1 | −3.4 | 1.7 | 1.2 | 20.0 |

Its least eigenvalue is 15.8 GPa, so it resists every strain. Its inverse is the compliance S, and one over the sum of S's upper left nine entries is the static bulk modulus under even pressure, 40.6 GPa.

#### Grüneisen parameters

The force constants were calculated again in each of the twelve strained cells. A mode with eigenvector e and angular frequency ω then has γᵢ = −⟨e|∂D/∂εᵢ|e⟩/(2ω²) = −∂ln ω/∂εᵢ, where D is the dynamical matrix, and its volume parameter is the mean of γ along x, y and z. The optical modes at Γ are these. Modes within 0.005 THz share their mean. No separate long-range electric term is added to the phonons, so the splitting of longitudinal from transverse optical modes is missing at Γ and rough near it.

| Mode | THz | Mostly | γ xx | γ yy | γ zz | γ volume |
| --- | --- | --- | --- | --- | --- | --- |
| 4 | 1.47 | Br 42% | 1.88 | 1.44 | 1.77 | 1.70 |
| 5 | 1.52 | Br 45% | 1.70 | 2.20 | 2.92 | 2.27 |
| 6 | 1.58 | Br 39% | 0.88 | 1.52 | 1.77 | 1.39 |
| 7 | 1.66 | Sr 35% | 2.00 | 0.95 | 2.58 | 1.84 |
| 8 | 1.78 | Br 42% | 1.37 | 1.29 | 0.74 | 1.13 |
| 9 | 1.86 | Br 41% | 2.12 | 2.63 | 2.28 | 2.34 |
| 10 | 1.91 | Ba 35% | 1.52 | 1.06 | 2.03 | 1.54 |
| 11 | 1.94 | Ba 31% | 1.53 | 1.41 | 2.31 | 1.75 |
| 12 | 1.95 | Br 40% | 1.64 | 1.50 | 3.15 | 2.10 |
| 13 | 2.00 | Ba 32% | 1.68 | 2.24 | 1.99 | 1.97 |
| 14 | 2.02 | Sr 34% | 1.21 | 1.87 | 1.98 | 1.69 |
| 15 | 2.05 | Sr 40% | 1.41 | 1.43 | 1.98 | 1.60 |
| 16 | 2.09 | Sr 52% | 1.76 | 3.15 | 1.57 | 2.16 |
| 17 | 2.11 | Br 45% | 1.58 | 1.69 | 1.95 | 1.74 |
| 18 | 2.14 | Sr 47% | 1.83 | 2.01 | 2.18 | 2.01 |
| 19 | 2.16 | Br 35% | 1.66 | 2.07 | 1.77 | 1.83 |
| 20 | 2.22 | Br 48% | 1.19 | 1.77 | 2.80 | 1.92 |
| 21 | 2.23 | Br 52% | 2.33 | 1.49 | 1.50 | 1.77 |
| 22 | 2.26 | Br 55% | 2.01 | 3.44 | 2.05 | 2.50 |
| 23 | 2.28 | Br 47% | 2.74 | 1.56 | 2.96 | 2.42 |
| 24 | 2.29 | Br 41% | 1.71 | 1.88 | 1.58 | 1.72 |
| 25 | 2.33 | Br 52% | 2.93 | 1.58 | 2.40 | 2.30 |
| 26 | 2.35 | Br 41% | 1.77 | 3.60 | 2.18 | 2.52 |
| 27 | 2.40 | Br 48% | 2.19 | 2.88 | 2.48 | 2.52 |
| 28 | 2.43 | Br 73% | 2.99 | 2.59 | 1.72 | 2.44 |
| 29 | 2.52 | Br 64% | 3.20 | 1.93 | 2.68 | 2.60 |
| 30 | 2.52 | Br 77% | 1.94 | 2.20 | 3.15 | 2.43 |
| 31 | 2.62 | Br 56% | 3.13 | 1.89 | 1.58 | 2.20 |
| 32 | 2.63 | Br 69% | 1.74 | 1.47 | 3.67 | 2.29 |
| 33 | 2.64 | Br 64% | 2.56 | 1.64 | 1.85 | 2.02 |
| 34 | 2.68 | Br 71% | 3.53 | 1.66 | 2.43 | 2.54 |
| 35 | 2.71 | Br 71% | 1.59 | 1.91 | 3.76 | 2.42 |
| 36 | 2.73 | Br 56% | 2.04 | 1.78 | 2.63 | 2.15 |
| 37 | 2.77 | Br 72% | 2.73 | 2.01 | 1.78 | 2.17 |
| 38 | 2.80 | Br 74% | 1.61 | 2.49 | 1.44 | 1.85 |
| 39 | 2.83 | Br 57% | 1.69 | 2.91 | 2.24 | 2.28 |
| 40 | 2.85 | Br 65% | 2.63 | 1.90 | 1.65 | 2.06 |
| 41 | 2.85 | Br 78% | 2.91 | 1.76 | 1.35 | 2.01 |
| 42 | 2.87 | Br 66% | 1.69 | 2.85 | 1.56 | 2.03 |
| 43 | 2.92 | Br 59% | 1.89 | 1.51 | 2.26 | 1.89 |
| 44 | 2.95 | Br 60% | 1.92 | 2.32 | 2.26 | 2.17 |
| 45 | 2.98 | Br 55% | 2.04 | 2.26 | 1.94 | 2.08 |
| 46 | 2.99 | Br 67% | 1.91 | 1.72 | 2.25 | 1.96 |
| 47 | 3.01 | Br 66% | 1.47 | 2.62 | 2.60 | 2.23 |
| 48 | 3.04 | Br 61% | 2.30 | 2.15 | 2.41 | 2.29 |
| 49 | 3.04 | Br 61% | 2.06 | 2.32 | 2.09 | 2.16 |
| 50 | 3.08 | Br 57% | 1.81 | 1.97 | 3.09 | 2.29 |
| 51 | 3.13 | Br 71% | 2.00 | 1.99 | 2.62 | 2.20 |
| 52 | 3.14 | Br 58% | 2.18 | 1.58 | 1.81 | 1.86 |
| 53 | 3.18 | Br 66% | 2.38 | 2.59 | 1.75 | 2.24 |
| 54 | 3.19 | Br 61% | 1.75 | 2.59 | 1.78 | 2.04 |
| 55 | 3.21 | Br 51% | 1.61 | 2.86 | 2.19 | 2.22 |
| 56 | 3.24 | Br 72% | 2.52 | 2.41 | 1.51 | 2.14 |
| 57 | 3.28 | Sr 48% | 2.23 | 2.15 | 1.36 | 1.91 |
| 58 | 3.30 | Sr 55% | 1.76 | 1.59 | 2.18 | 1.84 |
| 59 | 3.37 | Br 44% | 1.49 | 2.48 | 2.34 | 2.10 |
| 60 | 3.39 | Sr 41% | 2.41 | 1.51 | 1.74 | 1.89 |
| 61 | 3.41 | Br 50% | 2.46 | 2.47 | 1.87 | 2.27 |
| 62 | 3.46 | Sr 48% | 1.69 | 1.68 | 2.18 | 1.85 |
| 63 | 3.48 | Sr 53% | 1.82 | 2.00 | 2.03 | 1.95 |
| 64 | 3.53 | Br 42% | 2.58 | 2.25 | 1.70 | 2.18 |
| 65 | 3.53 | Sr 47% | 1.76 | 1.32 | 2.65 | 1.91 |
| 66 | 3.55 | Sr 61% | 1.85 | 1.74 | 1.58 | 1.72 |
| 67 | 3.61 | Sr 60% | 1.81 | 2.03 | 1.30 | 1.71 |
| 68 | 3.65 | Sr 47% | 1.19 | 1.12 | 2.27 | 1.53 |
| 69 | 3.69 | Sr 53% | 2.12 | 1.56 | 1.63 | 1.77 |
| 70 | 3.72 | Sr 58% | 2.02 | 1.67 | 1.59 | 1.76 |
| 71 | 3.75 | Sr 59% | 1.51 | 1.99 | 1.49 | 1.66 |
| 72 | 4.25 | Sr 89% | 1.68 | 1.76 | 1.80 | 1.75 |
| 73 | 4.41 | Cl 98% | 1.74 | 2.07 | 1.92 | 1.91 |
| 74 | 4.42 | Cl 97% | 1.99 | 1.72 | 2.00 | 1.91 |
| 75 | 4.63 | Cl 86% | 1.77 | 1.73 | 1.78 | 1.76 |
| 76 | 4.70 | Cl 83% | 1.78 | 1.79 | 1.83 | 1.80 |
| 77 | 4.70 | Cl 83% | 1.72 | 1.79 | 1.88 | 1.80 |
| 78 | 4.73 | Cl 86% | 1.68 | 1.76 | 1.84 | 1.76 |
| 79 | 4.80 | Cl 85% | 1.77 | 1.88 | 1.52 | 1.72 |
| 80 | 4.83 | Cl 82% | 2.21 | 2.19 | 1.64 | 2.01 |
| 81 | 4.86 | Cl 79% | 2.30 | 1.85 | 2.27 | 2.14 |
| 82 | 4.92 | Cl 76% | 1.65 | 1.77 | 2.36 | 1.93 |
| 83 | 4.95 | Cl 81% | 2.02 | 1.87 | 1.67 | 1.85 |
| 84 | 5.02 | Cl 81% | 2.02 | 1.52 | 1.70 | 1.75 |
| 85 | 5.04 | Cl 81% | 1.71 | 2.38 | 2.17 | 2.09 |
| 86 | 5.10 | Cl 71% | 2.28 | 2.12 | 2.13 | 2.18 |
| 87 | 5.12 | Cl 80% | 1.50 | 2.31 | 2.18 | 2.00 |
| 88 | 5.16 | Cl 81% | 2.49 | 1.89 | 1.32 | 1.90 |
| 89 | 5.21 | Cl 78% | 2.92 | 1.28 | 1.16 | 1.79 |
| 90 | 5.22 | Cl 80% | 1.22 | 2.95 | 1.26 | 1.81 |
| 91 | 5.24 | Cl 79% | 1.19 | 2.32 | 1.67 | 1.73 |
| 92 | 5.25 | Cl 78% | 1.96 | 2.07 | 1.35 | 1.79 |
| 93 | 5.29 | Cl 80% | 2.57 | 1.54 | 1.62 | 1.91 |
| 94 | 5.33 | Cl 82% | 1.96 | 2.18 | 1.24 | 1.79 |
| 95 | 5.45 | Cl 75% | 1.68 | 1.42 | 2.56 | 1.89 |
| 96 | 5.48 | Cl 83% | 1.49 | 1.53 | 2.63 | 1.88 |
| 97 | 5.57 | Cl 89% | 1.81 | 2.01 | 1.82 | 1.88 |
| 98 | 5.61 | Cl 85% | 1.90 | 1.39 | 2.17 | 1.82 |
| 99 | 5.73 | Cl 88% | 1.54 | 1.44 | 1.81 | 1.60 |
| 100 | 5.81 | Cl 88% | 2.28 | 1.28 | 1.79 | 1.78 |
| 101 | 5.90 | Cl 91% | 1.69 | 1.89 | 1.52 | 1.70 |
| 102 | 5.94 | Cl 89% | 1.72 | 2.00 | 1.39 | 1.70 |
| 103 | 6.04 | Cl 86% | 1.60 | 1.61 | 1.52 | 1.57 |
| 104 | 6.05 | Cl 89% | 1.53 | 1.55 | 1.75 | 1.61 |
| 105 | 6.47 | Cl 92% | 1.94 | 2.06 | 1.64 | 1.88 |
| 106 | 6.62 | Cl 92% | 1.94 | 1.80 | 1.52 | 1.75 |
| 107 | 6.69 | Cl 96% | 1.87 | 1.50 | 1.67 | 1.68 |
| 108 | 6.76 | Cl 92% | 1.69 | 1.70 | 1.82 | 1.74 |

Over the whole mesh, with the branches numbered by frequency at each wave vector:

| Branch | Range (THz) | Mean γ | Its standard deviation | Heat capacity at 300 K (k) | Mostly |
| --- | --- | --- | --- | --- | --- |
| 1 | 0.21 to 1.38 | 1.94 | 0.41 | 0.998 | Br 38% |
| 2 | 0.23 to 1.49 | 2.00 | 0.18 | 0.998 | Br 37% |
| 3 | 0.41 to 1.54 | 2.00 | 0.32 | 0.997 | Br 39% |
| 4 | 1.07 to 1.59 | 1.96 | 0.25 | 0.996 | Br 39% |
| 5 | 1.31 to 1.67 | 1.96 | 0.30 | 0.995 | Br 40% |
| 6 | 1.45 to 1.74 | 2.03 | 0.25 | 0.994 | Br 38% |
| 7 | 1.58 to 1.79 | 1.98 | 0.24 | 0.994 | Br 38% |
| 8 | 1.63 to 1.84 | 1.98 | 0.30 | 0.993 | Br 37% |
| 9 | 1.71 to 1.89 | 1.94 | 0.34 | 0.993 | Br 36% |
| 10 | 1.73 to 1.93 | 1.97 | 0.25 | 0.993 | Br 34% |
| 11 | 1.75 to 1.98 | 1.95 | 0.22 | 0.992 | Br 33% |
| 12 | 1.78 to 2.02 | 1.96 | 0.20 | 0.992 | Br 34% |
| 13 | 1.82 to 2.05 | 1.96 | 0.19 | 0.992 | Br 35% |
| 14 | 1.90 to 2.07 | 1.98 | 0.19 | 0.991 | Br 35% |
| 15 | 1.96 to 2.10 | 2.01 | 0.21 | 0.991 | Br 36% |
| 16 | 2.01 to 2.13 | 1.99 | 0.18 | 0.991 | Br 35% |
| 17 | 2.05 to 2.16 | 2.02 | 0.18 | 0.991 | Br 36% |
| 18 | 2.07 to 2.18 | 2.05 | 0.21 | 0.990 | Br 39% |
| 19 | 2.13 to 2.23 | 2.07 | 0.21 | 0.990 | Br 40% |
| 20 | 2.15 to 2.24 | 2.06 | 0.22 | 0.990 | Br 42% |
| 21 | 2.19 to 2.29 | 2.12 | 0.24 | 0.989 | Br 46% |
| 22 | 2.22 to 2.31 | 2.14 | 0.24 | 0.989 | Br 48% |
| 23 | 2.23 to 2.34 | 2.07 | 0.24 | 0.989 | Br 48% |
| 24 | 2.28 to 2.37 | 2.07 | 0.24 | 0.989 | Br 49% |
| 25 | 2.31 to 2.40 | 2.06 | 0.21 | 0.988 | Br 49% |
| 26 | 2.35 to 2.45 | 2.06 | 0.23 | 0.988 | Br 50% |
| 27 | 2.38 to 2.49 | 2.10 | 0.21 | 0.988 | Br 51% |
| 28 | 2.41 to 2.52 | 2.08 | 0.19 | 0.987 | Br 52% |
| 29 | 2.44 to 2.56 | 2.12 | 0.17 | 0.987 | Br 56% |
| 30 | 2.47 to 2.58 | 2.18 | 0.17 | 0.987 | Br 58% |
| 31 | 2.49 to 2.61 | 2.13 | 0.18 | 0.986 | Br 58% |
| 32 | 2.53 to 2.64 | 2.12 | 0.17 | 0.986 | Br 60% |
| 33 | 2.56 to 2.67 | 2.13 | 0.16 | 0.986 | Br 59% |
| 34 | 2.58 to 2.69 | 2.16 | 0.16 | 0.985 | Br 60% |
| 35 | 2.61 to 2.73 | 2.15 | 0.15 | 0.985 | Br 59% |
| 36 | 2.64 to 2.74 | 2.15 | 0.15 | 0.985 | Br 60% |
| 37 | 2.66 to 2.77 | 2.17 | 0.14 | 0.984 | Br 60% |
| 38 | 2.69 to 2.80 | 2.14 | 0.14 | 0.984 | Br 61% |
| 39 | 2.73 to 2.84 | 2.14 | 0.13 | 0.984 | Br 59% |
| 40 | 2.76 to 2.85 | 2.10 | 0.11 | 0.983 | Br 60% |
| 41 | 2.79 to 2.87 | 2.11 | 0.12 | 0.983 | Br 60% |
| 42 | 2.81 to 2.89 | 2.11 | 0.11 | 0.983 | Br 61% |
| 43 | 2.83 to 2.92 | 2.09 | 0.12 | 0.983 | Br 59% |
| 44 | 2.86 to 2.95 | 2.15 | 0.11 | 0.982 | Br 60% |
| 45 | 2.88 to 2.98 | 2.14 | 0.11 | 0.982 | Br 60% |
| 46 | 2.90 to 3.00 | 2.15 | 0.12 | 0.982 | Br 60% |
| 47 | 2.92 to 3.01 | 2.20 | 0.12 | 0.982 | Br 60% |
| 48 | 2.94 to 3.04 | 2.17 | 0.13 | 0.981 | Br 60% |
| 49 | 2.97 to 3.07 | 2.15 | 0.12 | 0.981 | Br 58% |
| 50 | 2.99 to 3.08 | 2.16 | 0.11 | 0.980 | Br 59% |
| 51 | 3.01 to 3.12 | 2.14 | 0.10 | 0.980 | Br 59% |
| 52 | 3.04 to 3.15 | 2.17 | 0.09 | 0.980 | Br 58% |
| 53 | 3.07 to 3.17 | 2.17 | 0.09 | 0.979 | Br 60% |
| 54 | 3.09 to 3.20 | 2.15 | 0.09 | 0.979 | Br 58% |
| 55 | 3.12 to 3.23 | 2.14 | 0.08 | 0.979 | Br 59% |
| 56 | 3.15 to 3.26 | 2.14 | 0.07 | 0.978 | Br 60% |
| 57 | 3.17 to 3.29 | 2.12 | 0.08 | 0.978 | Br 58% |
| 58 | 3.21 to 3.33 | 2.10 | 0.10 | 0.977 | Br 54% |
| 59 | 3.23 to 3.40 | 2.10 | 0.10 | 0.977 | Br 51% |
| 60 | 3.30 to 3.43 | 2.13 | 0.11 | 0.976 | Br 50% |
| 61 | 3.35 to 3.47 | 2.11 | 0.14 | 0.976 | Br 44% |
| 62 | 3.40 to 3.51 | 2.06 | 0.17 | 0.975 | Br 38% |
| 63 | 3.42 to 3.58 | 1.97 | 0.15 | 0.974 | Sr 40% |
| 64 | 3.46 to 3.61 | 1.91 | 0.14 | 0.974 | Sr 44% |
| 65 | 3.50 to 3.75 | 1.75 | 0.15 | 0.973 | Sr 44% |
| 66 | 3.53 to 3.78 | 1.67 | 0.14 | 0.972 | Sr 45% |
| 67 | 3.59 to 3.83 | 1.66 | 0.11 | 0.971 | Sr 43% |
| 68 | 3.65 to 3.89 | 1.61 | 0.13 | 0.970 | Sr 44% |
| 69 | 3.69 to 4.00 | 1.58 | 0.15 | 0.969 | Sr 44% |
| 70 | 3.72 to 4.09 | 1.48 | 0.16 | 0.968 | Sr 47% |
| 71 | 3.75 to 4.13 | 1.46 | 0.17 | 0.967 | Sr 60% |
| 72 | 3.94 to 4.24 | 1.62 | 0.12 | 0.965 | Sr 76% |
| 73 | 4.42 to 4.55 | 1.87 | 0.03 | 0.958 | Cl 88% |
| 74 | 4.43 to 4.58 | 1.85 | 0.03 | 0.957 | Cl 86% |
| 75 | 4.57 to 4.68 | 1.83 | 0.04 | 0.956 | Cl 85% |
| 76 | 4.60 to 4.70 | 1.82 | 0.05 | 0.955 | Cl 85% |
| 77 | 4.71 to 4.80 | 1.82 | 0.07 | 0.953 | Cl 83% |
| 78 | 4.73 to 4.81 | 1.87 | 0.07 | 0.953 | Cl 82% |
| 79 | 4.80 to 4.85 | 1.95 | 0.11 | 0.952 | Cl 81% |
| 80 | 4.83 to 4.89 | 2.00 | 0.08 | 0.951 | Cl 80% |
| 81 | 4.85 to 4.92 | 1.95 | 0.09 | 0.951 | Cl 81% |
| 82 | 4.88 to 4.95 | 1.94 | 0.04 | 0.950 | Cl 78% |
| 83 | 4.93 to 4.98 | 1.93 | 0.05 | 0.949 | Cl 80% |
| 84 | 4.97 to 5.05 | 1.96 | 0.09 | 0.948 | Cl 80% |
| 85 | 5.01 to 5.08 | 2.05 | 0.09 | 0.947 | Cl 79% |
| 86 | 5.05 to 5.13 | 2.05 | 0.07 | 0.947 | Cl 78% |
| 87 | 5.08 to 5.14 | 1.96 | 0.05 | 0.946 | Cl 80% |
| 88 | 5.10 to 5.18 | 1.94 | 0.07 | 0.945 | Cl 79% |
| 89 | 5.17 to 5.24 | 1.88 | 0.09 | 0.944 | Cl 79% |
| 90 | 5.19 to 5.30 | 1.84 | 0.09 | 0.944 | Cl 79% |
| 91 | 5.23 to 5.37 | 1.83 | 0.11 | 0.943 | Cl 79% |
| 92 | 5.26 to 5.42 | 1.81 | 0.12 | 0.942 | Cl 78% |
| 93 | 5.29 to 5.51 | 1.74 | 0.15 | 0.941 | Cl 77% |
| 94 | 5.34 to 5.56 | 1.83 | 0.13 | 0.938 | Cl 81% |
| 95 | 5.38 to 5.62 | 1.83 | 0.10 | 0.937 | Cl 83% |
| 96 | 5.48 to 5.70 | 1.74 | 0.10 | 0.935 | Cl 83% |
| 97 | 5.57 to 5.78 | 1.71 | 0.08 | 0.934 | Cl 83% |
| 98 | 5.62 to 5.81 | 1.71 | 0.06 | 0.933 | Cl 84% |
| 99 | 5.70 to 5.90 | 1.72 | 0.07 | 0.931 | Cl 84% |
| 100 | 5.81 to 5.98 | 1.69 | 0.07 | 0.930 | Cl 84% |
| 101 | 5.89 to 6.05 | 1.65 | 0.07 | 0.928 | Cl 87% |
| 102 | 5.93 to 6.15 | 1.61 | 0.08 | 0.926 | Cl 86% |
| 103 | 5.97 to 6.24 | 1.54 | 0.06 | 0.925 | Cl 84% |
| 104 | 6.02 to 6.32 | 1.50 | 0.09 | 0.923 | Cl 83% |
| 105 | 6.46 to 6.52 | 1.85 | 0.03 | 0.915 | Cl 92% |
| 106 | 6.54 to 6.64 | 1.79 | 0.04 | 0.913 | Cl 93% |
| 107 | 6.66 to 6.93 | 1.69 | 0.03 | 0.908 | Cl 93% |
| 108 | 6.73 to 7.02 | 1.65 | 0.03 | 0.905 | Cl 90% |

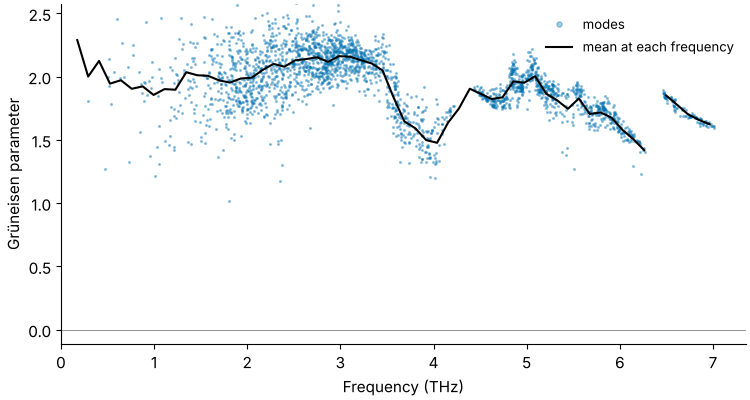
The volume Grüneisen parameters of 2,500 modes of ordering F3-11 picked at random from the mesh, of which 12 lie outside the plot. A positive one softens as the crystal swells. Modes with a negative one hold 0.0% of the heat capacity at 300 K.

#### Expansion to first order

Warming at a fixed cell builds up a thermal pressure, positive in compression, whose slope with temperature is Σ c·γᵢ/V over the modes, where c is a mode's heat capacity. Letting the cell yield turns that into α = S·Σ c·γ/V. At 300 K, Cv = 2.9071 k per atom and V = 27.739 Å³ per atom, so Cv/V = 1.4470 MPa/K.

| Direction | γ, weighted by heat capacity | Thermal pressure's slope (MPa/K) | α (10⁻⁶/K) |
| --- | --- | --- | --- |
| xx | 1.951 | 2.822 | 22.45 |
| yy | 1.954 | 2.828 | 23.14 |
| zz | 1.973 | 2.854 | 24.40 |
| yz | −0.037 | −0.054 | −9.14 |
| xz | −0.014 | −0.021 | −6.79 |
| xy | 0.021 | 0.031 | 6.11 |

The first three add up to a volume coefficient of 70.0×10⁻⁶/K, and the shears are engineering strains. The tensor's principal values are 19.1, 20.0, 30.9×10⁻⁶/K. Zero-point motion alone swells the static cell by 0.60% in volume. The heat capacity at constant pressure adds T·V·α·C·α, which is 0.1201 k per atom at 300 K.

| T (K) | γ = αBV/Cv | α along a (10⁻⁶/K) | along b | along c | α volume | Volume over the static one (%) | Cp (J/(K mol of atoms)) |
| --- | --- | --- | --- | --- | --- | --- | --- |
| 30 | 2.061 | 4.74 | 4.81 | 6.38 | 15.50 | 0.613 | 5.109 |
| 40 | 2.051 | 7.81 | 7.83 | 10.32 | 25.34 | 0.634 | 8.403 |
| 50 | 2.036 | 10.50 | 10.49 | 13.57 | 33.81 | 0.663 | 11.308 |
| 75 | 2.007 | 15.25 | 15.20 | 18.89 | 48.47 | 0.768 | 16.513 |
| 100 | 1.990 | 17.97 | 17.90 | 21.71 | 56.68 | 0.900 | 19.547 |
| 125 | 1.981 | 19.56 | 19.49 | 23.28 | 61.44 | 1.049 | 21.368 |
| 150 | 1.975 | 20.54 | 20.46 | 24.23 | 64.35 | 1.206 | 22.530 |
| 200 | 1.969 | 21.61 | 21.53 | 25.25 | 67.53 | 1.537 | 23.888 |
| 250 | 1.966 | 22.15 | 22.07 | 25.75 | 69.10 | 1.879 | 24.657 |
| 300 | 1.965 | 22.45 | 22.37 | 26.03 | 69.99 | 2.227 | 25.170 |
| 350 | 1.964 | 22.63 | 22.55 | 26.20 | 70.53 | 2.578 | 25.555 |
| 400 | 1.963 | 22.75 | 22.67 | 26.32 | 70.89 | 2.932 | 25.869 |
| 450 | 1.963 | 22.84 | 22.76 | 26.39 | 71.14 | 3.287 | 26.142 |
| 500 | 1.962 | 22.90 | 22.82 | 26.45 | 71.32 | 3.643 | 26.388 |
| 600 | 1.962 | 22.98 | 22.90 | 26.52 | 71.55 | 4.357 | 26.833 |
| 700 | 1.962 | 23.03 | 22.95 | 26.57 | 71.69 | 5.074 | 27.242 |

Under 30 K the mesh is too coarse for the few modes that count. By 800 K the strain from warming has passed 1.7% in the mean or 3% in one direction, and a theory of first order gives no value.

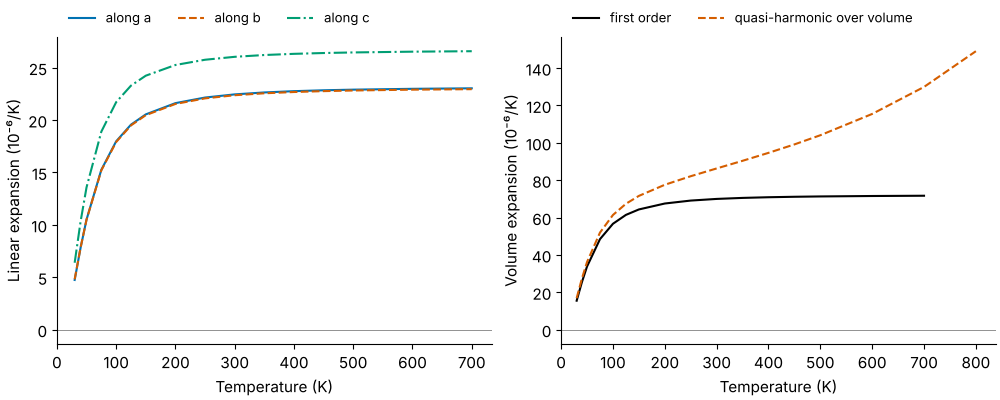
The coefficients of thermal expansion of ordering F3-11, along the conventional cell's axes to first order (left) and of its volume (right). The first-order curves end before the strain from warming passes 1.7% in the mean or 3% in one direction. The quasi-harmonic curve ends where its least free energy leaves the volumes in the fit, or at 1,000 K.

#### The quasi-harmonic approximation over volume

At each of these volumes the cell's shape and the atoms were relaxed in the static potential, and the phonons were calculated again. Energies are in meV per atom, the static one being measured from the static minimum.

| Change (%) | Volume (Å³/atom) | Static energy | Static pressure (GPa) | Lowest mode (THz) | Mean (THz) | Phonons' free energy at 0 K | 300 K | 600 K | 900 K | In the fit |
| --- | --- | --- | --- | --- | --- | --- | --- | --- | --- | --- |
| −3.5 | 26.768 | 4.61 | 1.575 | 0.23 | 3.823 | 23.72 | −43.65 | −196.92 | −390.30 | yes |
| −2.0 | 27.184 | 1.46 | 0.861 | 0.22 | 3.717 | 23.06 | −45.94 | −201.37 | −396.95 | yes |
| −1.0 | 27.461 | 0.36 | 0.418 | 0.22 | 3.647 | 22.63 | −47.49 | −204.41 | −401.49 | yes |
| 0.0 | 27.739 | 0.00 | 0.000 | 0.21 | 3.579 | 22.20 | −49.05 | −207.47 | −406.05 | yes |
| 1.0 | 28.016 | 0.35 | −0.395 | 0.21 | 3.511 | 21.78 | −50.63 | −210.55 | −410.66 | yes |
| 2.0 | 28.294 | 1.35 | −0.767 | 0.20 | 3.445 | 21.37 | −52.21 | −213.66 | −415.30 | yes |
| 3.5 | 28.710 | 4.03 | −1.287 | 0.19 | 3.347 | 20.76 | −54.64 | −218.41 | −422.40 | yes |
| 5.0 | 29.126 | 8.00 | −1.763 | 0.18 | 3.251 | 20.17 | −57.13 | −223.31 | −429.73 | yes |
| 7.0 | 29.681 | 15.12 | −2.334 | 0.17 | 3.126 | 19.39 | −60.55 | −230.04 | −439.80 | yes |
| 9.5 | 30.374 | 26.60 | −2.956 | 0.15 | 2.975 | 18.46 | −65.07 | −238.97 | −453.16 | yes |

The static energy is fitted by a third-order Birch–Murnaghan curve, which gives the calculated pressures within 0.01 GPa, and the phonons' free energy by a parabola, which misses it at 300 K by at most 0.049 meV per atom. Their sum F is least at the equilibrium volume. There B = V·∂²F/∂V², α = (∂s/∂V)/B with s the entropy, and Cp = Cv + T·V·B·α².

| T (K) | Volume (Å³/atom) | B (GPa) | α volume (10⁻⁶/K) | The same to first order | Cp (J/(K mol of atoms)) |
| --- | --- | --- | --- | --- | --- |
| 0 | 27.9057 | 39.8 | 0.0 | 0.0 | 0.000 |
| 50 | 27.9256 | 39.4 | 36.2 | 33.8 | 11.490 |
| 75 | 27.9562 | 39.0 | 52.0 | 48.5 | 16.698 |
| 100 | 27.9968 | 38.6 | 61.4 | 56.7 | 19.726 |
| 125 | 28.0419 | 38.1 | 67.4 | 61.4 | 21.545 |
| 150 | 28.0905 | 37.6 | 71.6 | 64.4 | 22.714 |
| 200 | 28.1960 | 36.6 | 77.6 | 67.5 | 24.109 |
| 250 | 28.3087 | 35.6 | 82.1 | 69.1 | 24.945 |
| 300 | 28.4286 | 34.5 | 86.3 | 70.0 | 25.557 |
| 350 | 28.5539 | 33.4 | 90.4 | 70.5 | 26.073 |
| 400 | 28.6864 | 32.3 | 94.6 | 70.9 | 26.556 |
| 450 | 28.8253 | 31.2 | 99.2 | 71.1 | 27.039 |
| 500 | 28.9722 | 30.1 | 104.1 | 71.3 | 27.545 |
| 600 | 29.2914 | 27.7 | 115.5 | 71.5 | 28.691 |
| 700 | 29.6529 | 25.2 | 129.9 | 71.7 | 30.142 |
| 800 | 30.0676 | 22.5 | 149.1 | none | 32.097 |

By 900 K the least free energy has left the volumes in the fit, and no value is given.

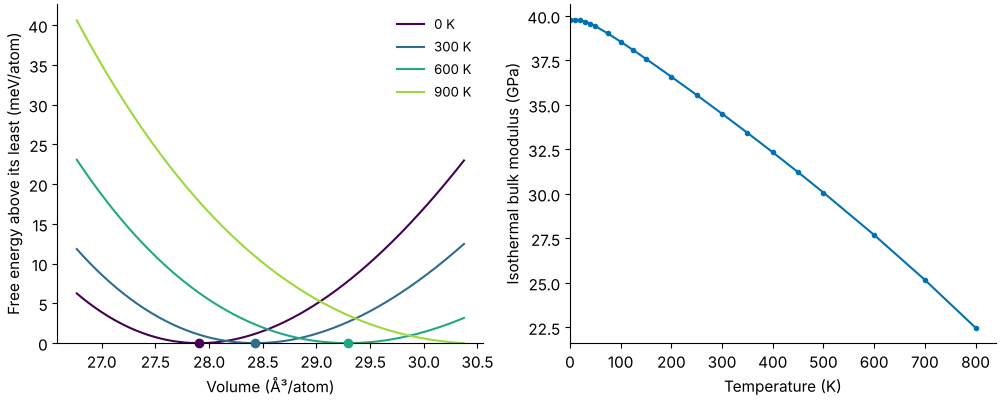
The fitted quasi-harmonic free energy of ordering F3-11 against volume, each curve measured from its own lowest value, with a dot on each minimum that lies inside the range (left). The bulk modulus is the curvature at the minimum (right).

#### Error bars

The first-order calculation was repeated with a supercell of 108 atoms, a mesh of 6×6×4 and strains of ±1.0%. Its lowest mode is 0.31 THz. At 300 K the two runs give the following.

| Run | α along a (10⁻⁶/K) | along b | along c | α volume | γ = αBV/Cv | Static B (GPa) | Cp (J/(K mol of atoms)) | Entropy (J/(K mol of atoms)) |
| --- | --- | --- | --- | --- | --- | --- | --- | --- |
| Main | 22.45 | 22.37 | 26.03 | 69.99 | 1.96 | 40.62 | 25.17 | 41.51 |
| Repeated | 22.68 | 22.41 | 26.21 | 70.37 | 1.98 | 40.66 | 25.18 | 41.53 |

The fit over volume was repeated without an outer volume.

| Fit | B (GPa) | α volume (10⁻⁶/K) |
| --- | --- | --- |
| All volumes | 34.51 | 86.30 |
| Without the smallest | 34.42 | 86.25 |
| Without the largest | 34.83 | 85.08 |

The potential was tested against r²SCAN+rVV10 in a cell of 36 atoms of ordering F3-11, at rest and with every atom moved at random by about 0.06 Å along each axis, one way and then the opposite way. The part of the forces that changes sign is harmonic, and the part that keeps its sign is anharmonic.

| Part | DFT's rms force (eV/Å) | The potential's over DFT's, by least squares | Rms miss |
| --- | --- | --- | --- |
| Harmonic | 0.2291 | 0.97 | 4% |
| Anharmonic | 0.0349 | 1.01 | 3% |

Scaling each set of constants to match DFT gives a further row. The expansion goes as the cubic constants over the square of the harmonic ones, γ as their plain ratio, B as the harmonic ones, and the entropy as −1.5R times their logarithm.

| Value | Source | Arithmetic | Change |
| --- | --- | --- | --- |
| Volume expansion, first order (10⁻⁶/K) | supercell, mesh and strain | 70.37 − 69.99 | 0.38 |
| Volume expansion, first order (10⁻⁶/K) | the two theories | 86.30 − 69.99 | 16.31 |
| Volume expansion, first order (10⁻⁶/K) | the potential against DFT | 69.99 × (0.97²/1.01 − 1) | −4.79 |
| Volume expansion, quasi-harmonic over volume (10⁻⁶/K) | the two theories | 69.99 − 86.30 | −16.31 |
| Volume expansion, quasi-harmonic over volume (10⁻⁶/K) | the fit's range | 85.08 − 86.30 | −1.22 |
| Volume expansion, quasi-harmonic over volume (10⁻⁶/K) | the potential against DFT | 86.30 × (0.97²/1.01 − 1) | −5.90 |
| Grüneisen parameter, αBV/Cv | supercell, mesh and strain | 1.98 − 1.96 | 0.02 |
| Grüneisen parameter, αBV/Cv | the two theories | 16.31 × 0.0281, which is BV/Cv in 10⁶ K | 0.46 |
| Grüneisen parameter, αBV/Cv | the potential against DFT | 1.96 × (0.97/1.01 − 1) | −0.08 |
| Cp (J/(K mol of atoms)) | supercell, mesh and strain | 25.18 − 25.17 | 0.01 |
| Cp (J/(K mol of atoms)) | the expansion's bar | 2 × 17.00/69.99 × 1.00, which is Cp − Cv | 0.49 |
| Vibrational entropy (J/(K mol of atoms)) | supercell, mesh and strain | 41.53 − 41.51 | 0.02 |
| Vibrational entropy (J/(K mol of atoms)) | the potential against DFT | 1.5R × ln 0.97 | −0.38 |
| Static bulk modulus (GPa) | supercell, mesh and strain | 40.66 − 40.62 | 0.04 |
| Static bulk modulus (GPa) | the potential against DFT | 40.62 × (1/0.97 − 1) | 1.26 |
| Bulk modulus, quasi-harmonic over volume (GPa) | the fit's range | 34.83 − 34.51 | 0.32 |
| Bulk modulus, quasi-harmonic over volume (GPa) | the potential against DFT | 34.51 × (1/0.97 − 1) | 1.07 |

A value's bar is the root of the sum of the squares of its changes, and at least one in the last place that is printed.

### Ordering F3-1

The ordering (P-6, 9 atoms) was taken from DFT and relaxed again in the learned potential, since phonons need a structure at rest in the forces that are used. Its volume went from 28.114 to 27.701 Å³ per atom, a change of −1.5%, and the furthest that an atom moved within the cell was 0.003 Å. The conventional cell is then a = 7.934, b = 7.934 and c = 4.574 Å, with α = 90.0°, β = 90.0° and γ = 120.0°.

The force constants come from moving each of the 9 atoms of the primitive cell by ±0.02 Å along three axes, in a supercell of 216 atoms whose shortest repeat is 18.3 Å. On a mesh of 16×10×10 wave vectors, which avoids Γ, the frequencies reach 7.00 THz and average 3.59 THz. The lowest is 0.20 THz, so none is imaginary.

The mesh's modes are spread as follows, per atom of the crystal. Each mode is divided among the elements by their shares of its kinetic energy.

| Frequency (THz) | All | Cl | Br | Sr | Ba |
| --- | --- | --- | --- | --- | --- |
| 0.00 to 0.23 | 0.0003 | 0.0000 | 0.0001 | 0.0001 | 0.0001 |
| 0.23 to 0.47 | 0.0024 | 0.0004 | 0.0009 | 0.0006 | 0.0005 |
| 0.47 to 0.70 | 0.0062 | 0.0010 | 0.0023 | 0.0017 | 0.0013 |
| 0.70 to 0.93 | 0.0132 | 0.0020 | 0.0049 | 0.0035 | 0.0029 |
| 0.93 to 1.17 | 0.0224 | 0.0031 | 0.0082 | 0.0059 | 0.0051 |
| 1.17 to 1.40 | 0.0390 | 0.0050 | 0.0144 | 0.0099 | 0.0098 |
| 1.40 to 1.63 | 0.0615 | 0.0070 | 0.0225 | 0.0140 | 0.0180 |
| 1.63 to 1.87 | 0.1104 | 0.0126 | 0.0365 | 0.0323 | 0.0290 |
| 1.87 to 2.10 | 0.1661 | 0.0185 | 0.0494 | 0.0539 | 0.0443 |
| 2.10 to 2.33 | 0.1814 | 0.0189 | 0.0665 | 0.0583 | 0.0377 |
| 2.33 to 2.57 | 0.1957 | 0.0150 | 0.1151 | 0.0464 | 0.0192 |
| 2.57 to 2.80 | 0.2911 | 0.0229 | 0.1849 | 0.0569 | 0.0264 |
| 2.80 to 3.03 | 0.3171 | 0.0198 | 0.2026 | 0.0645 | 0.0303 |
| 3.03 to 3.27 | 0.2578 | 0.0087 | 0.1446 | 0.0723 | 0.0322 |
| 3.27 to 3.50 | 0.0840 | 0.0035 | 0.0251 | 0.0397 | 0.0157 |
| 3.50 to 3.73 | 0.1178 | 0.0143 | 0.0226 | 0.0596 | 0.0212 |
| 3.73 to 3.97 | 0.0821 | 0.0114 | 0.0166 | 0.0442 | 0.0099 |
| 3.97 to 4.20 | 0.0479 | 0.0049 | 0.0063 | 0.0320 | 0.0047 |
| 4.20 to 4.44 | 0.0036 | 0.0001 | 0.0001 | 0.0032 | 0.0002 |
| 4.44 to 4.67 | 0.0800 | 0.0705 | 0.0084 | 0.0010 | 0.0001 |
| 4.67 to 4.90 | 0.1158 | 0.0955 | 0.0150 | 0.0049 | 0.0004 |
| 4.90 to 5.14 | 0.2608 | 0.2103 | 0.0192 | 0.0228 | 0.0085 |
| 5.14 to 5.37 | 0.1136 | 0.0868 | 0.0139 | 0.0111 | 0.0018 |
| 5.37 to 5.60 | 0.0468 | 0.0350 | 0.0040 | 0.0068 | 0.0011 |
| 5.60 to 5.84 | 0.1126 | 0.0958 | 0.0054 | 0.0075 | 0.0039 |
| 5.84 to 6.07 | 0.1243 | 0.1070 | 0.0070 | 0.0055 | 0.0048 |
| 6.07 to 6.30 | 0.0325 | 0.0261 | 0.0014 | 0.0040 | 0.0010 |
| 6.30 to 6.54 | 0.0467 | 0.0432 | 0.0011 | 0.0016 | 0.0008 |
| 6.54 to 6.77 | 0.0411 | 0.0382 | 0.0007 | 0.0011 | 0.0011 |
| 6.77 to 7.00 | 0.0257 | 0.0226 | 0.0003 | 0.0015 | 0.0012 |

#### Heat capacity and entropy

With x = hν/kT, a mode adds k·x²eˣ/(eˣ − 1)² to the heat capacity, k[x/(eˣ − 1) − ln(1 − e⁻ˣ)] to the entropy, and hν/2 + kT ln(1 − e⁻ˣ) to the free energy. These are averaged over the mesh, and given per atom. The mean square frequency is 15.00 THz², which corresponds to a Debye temperature of (h/k)·√(5⟨ν²⟩/3) = 240 K.

| T (K) | Free energy (meV) | Energy (meV) | Entropy (k) | Cv (k) | Cv (J/(g K)) |
| --- | --- | --- | --- | --- | --- |
| 0 | 22.27 | 22.27 | 0.0000 | 0.0000 | 0.0000 |
| 30 | 22.12 | 22.71 | 0.2287 | 0.6030 | 0.0685 |
| 40 | 21.83 | 23.40 | 0.4573 | 0.9999 | 0.1136 |
| 50 | 21.32 | 24.42 | 0.7190 | 1.3488 | 0.1532 |
| 75 | 19.04 | 28.05 | 1.3942 | 1.9679 | 0.2236 |
| 100 | 15.36 | 32.71 | 2.0136 | 2.3224 | 0.2639 |
| 125 | 10.42 | 37.95 | 2.5561 | 2.5298 | 0.2874 |
| 150 | 4.39 | 43.55 | 3.0295 | 2.6579 | 0.3020 |
| 200 | −10.42 | 55.34 | 3.8159 | 2.7979 | 0.3179 |
| 250 | −28.27 | 67.57 | 4.4485 | 2.8676 | 0.3258 |
| 300 | −48.60 | 80.01 | 4.9751 | 2.9069 | 0.3303 |
| 350 | −71.03 | 92.59 | 5.4251 | 2.9310 | 0.3330 |
| 400 | −95.27 | 105.26 | 5.8176 | 2.9469 | 0.3348 |
| 450 | −121.10 | 117.98 | 6.1654 | 2.9579 | 0.3361 |
| 500 | −148.35 | 130.74 | 6.4775 | 2.9658 | 0.3370 |
| 600 | −206.57 | 156.35 | 7.0192 | 2.9762 | 0.3381 |
| 700 | −269.09 | 182.03 | 7.4785 | 2.9825 | 0.3389 |
| 800 | −335.29 | 207.75 | 7.8770 | 2.9866 | 0.3393 |
| 900 | −404.71 | 233.49 | 8.2290 | 2.9894 | 0.3396 |
| 1000 | −477.01 | 259.26 | 8.5441 | 2.9914 | 0.3399 |

#### Stiffness

The cell was strained by ±0.6% in each of the six Voigt directions, with shears as engineering strains, and its atoms were relaxed each time. x, y and z are the Cartesian axes in which the conventional cell's unit vectors are a = (0.500, 0.866, 0.000), b = (0.500, −0.866, 0.000), c = (0.000, 0.000, −1.000). Stresses are in GPa, and positive in tension.

| Strain | xx | yy | zz | yz | xz | xy | Energy (meV/atom) | Largest shift (Å) |
| --- | --- | --- | --- | --- | --- | --- | --- | --- |
| +xx | 0.404 | 0.165 | 0.173 | 0.000 | 0.000 | 0.000 | 0.212 | 0.003 |
| −xx | −0.424 | −0.170 | −0.182 | 0.000 | 0.000 | 0.000 | 0.218 | 0.003 |
| +yy | 0.166 | 0.404 | 0.174 | 0.000 | 0.000 | 0.000 | 0.212 | 0.004 |
| −yy | −0.170 | −0.423 | −0.181 | 0.000 | 0.000 | 0.000 | 0.218 | 0.004 |
| +zz | 0.174 | 0.174 | 0.336 | 0.000 | 0.000 | 0.000 | 0.175 | 0.002 |
| −zz | −0.181 | −0.181 | −0.347 | 0.000 | 0.000 | 0.000 | 0.180 | 0.002 |
| +yz | 0.000 | −0.002 | −0.002 | 0.147 | 0.000 | 0.000 | 0.077 | 0.001 |
| −yz | 0.000 | −0.002 | −0.002 | −0.147 | 0.000 | 0.000 | 0.077 | 0.001 |
| +xz | −0.002 | −0.001 | −0.002 | 0.000 | 0.147 | 0.000 | 0.076 | 0.001 |
| −xz | −0.002 | −0.001 | −0.002 | 0.000 | −0.147 | 0.000 | 0.077 | 0.001 |
| +xy | −0.001 | −0.001 | −0.001 | 0.000 | 0.000 | 0.123 | 0.064 | 0.002 |
| −xy | −0.001 | −0.001 | −0.001 | 0.000 | 0.000 | −0.123 | 0.064 | 0.002 |

Each column of the stiffness is the difference between two such stresses over 0.012. So C₁₁ = (0.404 − (−0.424))/0.012 = 69.0 GPa. Making the matrix symmetric and giving it the relaxed structure's symmetry changes no entry by more than 0.1 GPa.

| C (GPa) | xx | yy | zz | yz | xz | xy |
| --- | --- | --- | --- | --- | --- | --- |
| xx | 68.9 | 28.0 | 29.6 | 0.0 | 0.0 | 0.0 |
| yy | 28.0 | 68.9 | 29.6 | 0.0 | 0.0 | 0.0 |
| zz | 29.6 | 29.6 | 56.9 | 0.0 | 0.0 | 0.0 |
| yz | 0.0 | 0.0 | 0.0 | 24.5 | 0.0 | 0.0 |
| xz | 0.0 | 0.0 | 0.0 | 0.0 | 24.5 | 0.0 |
| xy | 0.0 | 0.0 | 0.0 | 0.0 | 0.0 | 20.5 |

Its least eigenvalue is 20.5 GPa, so it resists every strain. Its inverse is the compliance S, and one over the sum of S's upper left nine entries is the static bulk modulus under even pressure, 40.8 GPa.

#### Grüneisen parameters

The force constants were calculated again in each of the twelve strained cells. A mode with eigenvector e and angular frequency ω then has γᵢ = −⟨e|∂D/∂εᵢ|e⟩/(2ω²) = −∂ln ω/∂εᵢ, where D is the dynamical matrix, and its volume parameter is the mean of γ along x, y and z. The optical modes at Γ are these. Each tensor is given the relaxed structure's symmetry, since a supercell can have less. Modes within 0.005 THz share their mean. No separate long-range electric term is added to the phonons, so the splitting of longitudinal from transverse optical modes is missing at Γ and rough near it.

| Mode | THz | Mostly | γ xx | γ yy | γ zz | γ volume |
| --- | --- | --- | --- | --- | --- | --- |
| 4 | 2.14 | Ba 57% | 2.34 | 2.34 | 4.04 | 2.91 |
| 5 | 2.18 | Sr 80% | 1.56 | 1.56 | 3.49 | 2.20 |
| 6 | 2.67 | Br 86% | 1.97 | 1.97 | 2.99 | 2.31 |
| 7 | 2.67 | Br 86% | 1.97 | 1.97 | 2.99 | 2.31 |
| 8 | 2.79 | Br 89% | 2.44 | 2.44 | 1.83 | 2.24 |
| 9 | 2.80 | Br 92% | 2.09 | 2.09 | 1.34 | 1.84 |
| 10 | 3.01 | Br 99% | 2.03 | 2.03 | 2.50 | 2.19 |
| 11 | 3.01 | Br 99% | 2.03 | 2.03 | 2.50 | 2.19 |
| 12 | 3.09 | Ba 47% | 1.91 | 1.91 | 1.45 | 1.76 |
| 13 | 3.09 | Ba 46% | 1.91 | 1.91 | 1.45 | 1.76 |
| 14 | 3.32 | Br 51% | 2.50 | 2.50 | 3.99 | 3.00 |
| 15 | 3.34 | Sr 63% | 2.26 | 2.26 | 1.87 | 2.13 |
| 16 | 3.34 | Sr 63% | 2.26 | 2.26 | 1.87 | 2.13 |
| 17 | 3.55 | Sr 78% | 1.67 | 1.67 | 1.35 | 1.56 |
| 18 | 3.55 | Sr 78% | 1.67 | 1.67 | 1.35 | 1.56 |
| 19 | 4.46 | Cl 99% | 1.66 | 1.66 | 2.40 | 1.91 |
| 20 | 4.46 | Cl 99% | 1.66 | 1.66 | 2.40 | 1.91 |
| 21 | 5.08 | Cl 84% | 1.71 | 1.71 | 0.91 | 1.44 |
| 22 | 5.12 | Cl 70% | 1.96 | 1.96 | 2.79 | 2.24 |
| 23 | 5.14 | Cl 80% | 2.41 | 2.41 | 1.50 | 2.10 |
| 24 | 5.14 | Cl 80% | 2.41 | 2.41 | 1.50 | 2.10 |
| 25 | 5.74 | Cl 95% | 2.26 | 2.26 | 1.06 | 1.86 |
| 26 | 5.74 | Cl 95% | 2.26 | 2.26 | 1.06 | 1.86 |
| 27 | 6.61 | Cl 97% | 1.95 | 1.95 | 1.11 | 1.67 |

Over the whole mesh, with the branches numbered by frequency at each wave vector:

| Branch | Range (THz) | Mean γ | Its standard deviation | Heat capacity at 300 K (k) | Mostly |
| --- | --- | --- | --- | --- | --- |
| 1 | 0.20 to 1.99 | 1.53 | 0.41 | 0.995 | Br 38% |
| 2 | 0.24 to 2.02 | 1.89 | 0.20 | 0.995 | Ba 32% |
| 3 | 0.40 to 2.19 | 1.76 | 0.33 | 0.992 | Br 36% |
| 4 | 1.69 to 2.31 | 1.90 | 0.36 | 0.991 | Sr 36% |
| 5 | 1.74 to 2.57 | 1.66 | 0.29 | 0.990 | Br 37% |
| 6 | 1.97 to 2.65 | 1.94 | 0.28 | 0.988 | Br 47% |
| 7 | 2.16 to 2.80 | 2.20 | 0.46 | 0.987 | Br 58% |
| 8 | 2.48 to 2.82 | 2.39 | 0.30 | 0.986 | Br 58% |
| 9 | 2.58 to 2.89 | 2.26 | 0.20 | 0.984 | Br 66% |
| 10 | 2.65 to 3.00 | 2.25 | 0.18 | 0.984 | Br 68% |
| 11 | 2.72 to 3.01 | 2.19 | 0.16 | 0.983 | Br 68% |
| 12 | 2.76 to 3.07 | 2.25 | 0.23 | 0.982 | Br 63% |
| 13 | 2.84 to 3.11 | 2.35 | 0.31 | 0.981 | Br 57% |
| 14 | 2.97 to 3.33 | 2.23 | 0.19 | 0.979 | Br 58% |
| 15 | 3.00 to 3.34 | 2.38 | 0.24 | 0.978 | Br 51% |
| 16 | 3.16 to 3.74 | 1.93 | 0.33 | 0.975 | Sr 40% |
| 17 | 3.27 to 4.07 | 1.62 | 0.26 | 0.972 | Sr 58% |
| 18 | 3.57 to 4.25 | 1.58 | 0.16 | 0.968 | Sr 63% |
| 19 | 4.46 to 4.94 | 1.83 | 0.07 | 0.954 | Cl 86% |
| 20 | 4.47 to 4.98 | 1.87 | 0.06 | 0.953 | Cl 82% |
| 21 | 4.95 to 5.11 | 2.00 | 0.17 | 0.948 | Cl 81% |
| 22 | 4.99 to 5.25 | 2.10 | 0.09 | 0.947 | Cl 80% |
| 23 | 5.01 to 5.44 | 1.90 | 0.12 | 0.944 | Cl 77% |
| 24 | 5.17 to 5.82 | 1.69 | 0.18 | 0.937 | Cl 77% |
| 25 | 5.74 to 6.16 | 1.72 | 0.13 | 0.930 | Cl 88% |
| 26 | 5.74 to 6.37 | 1.56 | 0.14 | 0.927 | Cl 84% |
| 27 | 6.43 to 7.00 | 1.77 | 0.12 | 0.911 | Cl 92% |

#### Expansion to first order

Warming at a fixed cell builds up a thermal pressure, positive in compression, whose slope with temperature is Σ c·γᵢ/V over the modes, where c is a mode's heat capacity. Letting the cell yield turns that into α = S·Σ c·γ/V. At 300 K, Cv = 2.9069 k per atom and V = 27.701 Å³ per atom, so Cv/V = 1.4488 MPa/K.

| Direction | γ, weighted by heat capacity | Thermal pressure's slope (MPa/K) | α (10⁻⁶/K) |
| --- | --- | --- | --- |
| xx | 1.929 | 2.795 | 19.36 |
| yy | 1.929 | 2.795 | 19.36 |
| zz | 2.010 | 2.912 | 31.00 |
| yz | 0.000 | 0.000 | 0.00 |
| xz | 0.000 | 0.000 | 0.00 |
| xy | 0.000 | 0.000 | 0.00 |

The first three add up to a volume coefficient of 69.7×10⁻⁶/K, and the shears are engineering strains. The tensor's principal values are 19.4, 19.4, 31.0×10⁻⁶/K. Zero-point motion alone swells the static cell by 0.60% in volume. The heat capacity at constant pressure adds T·V·α·C·α, which is 0.1195 k per atom at 300 K.

| T (K) | γ = αBV/Cv | α along a (10⁻⁶/K) | along b | along c | α volume | Volume over the static one (%) | Cp (J/(K mol of atoms)) |
| --- | --- | --- | --- | --- | --- | --- | --- |
| 30 | 1.986 | 3.16 | 3.16 | 8.33 | 14.64 | 0.617 | 5.018 |
| 40 | 2.007 | 5.52 | 5.52 | 13.49 | 24.53 | 0.637 | 8.331 |
| 50 | 2.007 | 7.76 | 7.76 | 17.58 | 33.10 | 0.666 | 11.252 |
| 75 | 1.993 | 12.09 | 12.09 | 23.78 | 47.95 | 0.769 | 16.480 |
| 100 | 1.982 | 14.74 | 14.74 | 26.78 | 56.27 | 0.900 | 19.526 |
| 125 | 1.975 | 16.35 | 16.35 | 28.37 | 61.08 | 1.047 | 21.353 |
| 150 | 1.971 | 17.36 | 17.36 | 29.30 | 64.03 | 1.204 | 22.518 |
| 200 | 1.966 | 18.48 | 18.48 | 30.28 | 67.24 | 1.533 | 23.879 |
| 250 | 1.963 | 19.04 | 19.04 | 30.74 | 68.83 | 1.874 | 24.649 |
| 300 | 1.962 | 19.36 | 19.36 | 31.00 | 69.73 | 2.220 | 25.162 |
| 350 | 1.961 | 19.56 | 19.56 | 31.16 | 70.28 | 2.570 | 25.547 |
| 400 | 1.961 | 19.69 | 19.69 | 31.26 | 70.64 | 2.923 | 25.861 |
| 450 | 1.960 | 19.78 | 19.78 | 31.33 | 70.89 | 3.276 | 26.133 |
| 500 | 1.960 | 19.84 | 19.84 | 31.39 | 71.07 | 3.631 | 26.379 |
| 600 | 1.960 | 19.93 | 19.93 | 31.45 | 71.30 | 4.343 | 26.823 |
| 700 | 1.960 | 19.98 | 19.98 | 31.49 | 71.45 | 5.057 | 27.231 |

Under 30 K the mesh is too coarse for the few modes that count. By 800 K the strain from warming has passed 1.7% in the mean or 3% in one direction, and a theory of first order gives no value.

#### The quasi-harmonic approximation over volume

At each of these volumes the cell's shape and the atoms were relaxed in the static potential, and the phonons were calculated again. Energies are in meV per atom, the static one being measured from the static minimum.

| Change (%) | Volume (Å³/atom) | Static energy | Static pressure (GPa) | Lowest mode (THz) | Mean (THz) | Phonons' free energy at 0 K | 300 K | 600 K | 900 K | In the fit |
| --- | --- | --- | --- | --- | --- | --- | --- | --- | --- | --- |
| −3.5 | 26.731 | 4.62 | 1.581 | 0.20 | 3.839 | 23.82 | −43.15 | −195.91 | −388.80 | yes |
| −2.0 | 27.147 | 1.46 | 0.864 | 0.20 | 3.728 | 23.13 | −45.54 | −200.58 | −395.77 | yes |
| −1.0 | 27.424 | 0.36 | 0.419 | 0.20 | 3.659 | 22.70 | −47.03 | −203.49 | −400.11 | yes |
| 0.0 | 27.701 | 0.00 | 0.000 | 0.20 | 3.590 | 22.27 | −48.60 | −206.57 | −404.71 | yes |
| 1.0 | 27.978 | 0.35 | −0.396 | 0.19 | 3.523 | 21.85 | −50.14 | −209.58 | −409.20 | yes |
| 2.0 | 28.255 | 1.36 | −0.769 | 0.19 | 3.458 | 21.45 | −51.63 | −212.50 | −413.57 | yes |
| 3.5 | 28.671 | 4.04 | −1.294 | 0.19 | 3.358 | 20.83 | −54.07 | −217.29 | −420.73 | yes |
| 5.0 | 29.086 | 8.03 | −1.772 | 0.18 | 3.262 | 20.24 | −56.53 | −222.11 | −427.93 | yes |
| 7.0 | 29.640 | 15.17 | −2.348 | 0.18 | 3.137 | 19.46 | −59.87 | −228.69 | −437.78 | yes |
| 9.5 | 30.333 | 26.71 | −2.977 | 0.17 | 2.985 | 18.51 | −64.25 | −237.32 | −450.69 | yes |

The static energy is fitted by a third-order Birch–Murnaghan curve, which gives the calculated pressures within 0.01 GPa, and the phonons' free energy by a parabola, which misses it at 300 K by at most 0.089 meV per atom. Their sum F is least at the equilibrium volume. There B = V·∂²F/∂V², α = (∂s/∂V)/B with s the entropy, and Cp = Cv + T·V·B·α².

| T (K) | Volume (Å³/atom) | B (GPa) | α volume (10⁻⁶/K) | The same to first order | Cp (J/(K mol of atoms)) |
| --- | --- | --- | --- | --- | --- |
| 0 | 27.8685 | 40.0 | 0.0 | 0.0 | 0.000 |
| 50 | 27.8865 | 39.6 | 34.8 | 33.1 | 11.426 |
| 75 | 27.9171 | 39.3 | 50.6 | 48.0 | 16.658 |
| 100 | 27.9558 | 38.8 | 59.9 | 56.3 | 19.694 |
| 125 | 27.9999 | 38.4 | 65.8 | 61.1 | 21.516 |
| 150 | 28.0476 | 37.9 | 69.9 | 64.0 | 22.684 |
| 200 | 28.1494 | 37.0 | 75.6 | 67.2 | 24.071 |
| 250 | 28.2592 | 36.0 | 79.8 | 68.8 | 24.894 |
| 300 | 28.3753 | 35.1 | 83.5 | 69.7 | 25.488 |
| 350 | 28.4960 | 34.1 | 87.1 | 70.3 | 25.980 |
| 400 | 28.6229 | 33.1 | 90.8 | 70.6 | 26.432 |
| 450 | 28.7562 | 32.0 | 94.7 | 70.9 | 26.876 |
| 500 | 28.8957 | 31.0 | 98.8 | 71.1 | 27.332 |
| 600 | 29.1964 | 28.8 | 108.2 | 71.3 | 28.338 |
| 700 | 29.5295 | 26.5 | 119.6 | 71.4 | 29.553 |
| 800 | 29.9058 | 24.1 | 134.1 | none | 31.109 |

By 900 K the least free energy has left the volumes in the fit, and no value is given.

#### Error bars

The first-order calculation was repeated with a supercell of 81 atoms, a mesh of 12×8×8 and strains of ±1.0%. Its lowest mode is 0.25 THz. At 300 K the two runs give the following.

| Run | α along a (10⁻⁶/K) | along b | along c | α volume | γ = αBV/Cv | Static B (GPa) | Cp (J/(K mol of atoms)) | Entropy (J/(K mol of atoms)) |
| --- | --- | --- | --- | --- | --- | --- | --- | --- |
| Main | 19.36 | 19.36 | 31.00 | 69.73 | 1.96 | 40.77 | 25.16 | 41.37 |
| Repeated | 18.94 | 18.94 | 31.35 | 69.22 | 1.95 | 40.76 | 25.15 | 41.42 |

The fit over volume was repeated without an outer volume.

| Fit | B (GPa) | α volume (10⁻⁶/K) |
| --- | --- | --- |
| All volumes | 35.07 | 83.52 |
| Without the smallest | 34.82 | 83.50 |
| Without the largest | 35.37 | 82.44 |

The potential was tested against r²SCAN+rVV10 in a cell of 18 atoms of ordering F3-1, at rest and with every atom moved at random by about 0.06 Å along each axis, one way and then the opposite way. The part of the forces that changes sign is harmonic, and the part that keeps its sign is anharmonic.

| Part | DFT's rms force (eV/Å) | The potential's over DFT's, by least squares | Rms miss |
| --- | --- | --- | --- |
| Harmonic | 0.2024 | 0.97 | 4% |
| Anharmonic | 0.0345 | 1.00 | 2% |

Scaling each set of constants to match DFT gives a further row. The expansion goes as the cubic constants over the square of the harmonic ones, γ as their plain ratio, B as the harmonic ones, and the entropy as −1.5R times their logarithm.

| Value | Source | Arithmetic | Change |
| --- | --- | --- | --- |
| Volume expansion, first order (10⁻⁶/K) | supercell, mesh and strain | 69.22 − 69.73 | −0.51 |
| Volume expansion, first order (10⁻⁶/K) | the two theories | 83.52 − 69.73 | 13.79 |
| Volume expansion, first order (10⁻⁶/K) | the potential against DFT | 69.73 × (0.97²/1.00 − 1) | −4.12 |
| Volume expansion, quasi-harmonic over volume (10⁻⁶/K) | the two theories | 69.73 − 83.52 | −13.79 |
| Volume expansion, quasi-harmonic over volume (10⁻⁶/K) | the fit's range | 82.44 − 83.52 | −1.08 |
| Volume expansion, quasi-harmonic over volume (10⁻⁶/K) | the potential against DFT | 83.52 × (0.97²/1.00 − 1) | −4.94 |
| Grüneisen parameter, αBV/Cv | supercell, mesh and strain | 1.95 − 1.96 | −0.01 |
| Grüneisen parameter, αBV/Cv | the two theories | 13.79 × 0.0281, which is BV/Cv in 10⁶ K | 0.39 |
| Grüneisen parameter, αBV/Cv | the potential against DFT | 1.96 × (0.97/1.00 − 1) | −0.06 |
| Cp (J/(K mol of atoms)) | supercell, mesh and strain | 25.15 − 25.16 | −0.01 |
| Cp (J/(K mol of atoms)) | the expansion's bar | 2 × 14.40/69.73 × 0.99, which is Cp − Cv | 0.41 |
| Vibrational entropy (J/(K mol of atoms)) | supercell, mesh and strain | 41.42 − 41.37 | 0.05 |
| Vibrational entropy (J/(K mol of atoms)) | the potential against DFT | 1.5R × ln 0.97 | −0.38 |
| Static bulk modulus (GPa) | supercell, mesh and strain | 40.76 − 40.77 | −0.01 |
| Static bulk modulus (GPa) | the potential against DFT | 40.77 × (1/0.97 − 1) | 1.26 |
| Bulk modulus, quasi-harmonic over volume (GPa) | the fit's range | 35.37 − 35.07 | 0.30 |
| Bulk modulus, quasi-harmonic over volume (GPa) | the potential against DFT | 35.07 × (1/0.97 − 1) | 1.08 |

A value's bar is the root of the sum of the squares of its changes, and at least one in the last place that is printed.

### The polymorph's values

| At 300 K | Value | Error bar | The bar covers | Spread among orderings |
| --- | --- | --- | --- | --- |
| Volume expansion, first order (10⁻⁶/K) | 69.9 | ±16.6 | supercell, mesh and strain; the two theories; the potential against DFT | 0.1 |
| Volume expansion, quasi-harmonic over volume (10⁻⁶/K) | 85.9 | ±17.0 | the two theories; the fit's range; the potential against DFT | 1.0 |
| Grüneisen parameter, αBV/Cv | 1.96 | ±0.46 | supercell, mesh and strain; the two theories; the potential against DFT | 0.00 |
| Cp (J/(K mol of atoms)) | 25.17 | ±0.48 | supercell, mesh and strain; the expansion's bar | 0.00 |
| Vibrational entropy (J/(K mol of atoms)) | 41.49 | ±0.38 | supercell, mesh and strain; the potential against DFT | 0.05 |
| Static bulk modulus (GPa) | 40.6 | ±1.3 | supercell, mesh and strain; the potential against DFT | 0.1 |
| Bulk modulus, quasi-harmonic over volume (GPa) | 34.6 | ±1.1 | the fit's range; the potential against DFT | 0.2 |
| Cp (J/(g K)) | 0.344 | ±0.007 | supercell, mesh and strain; the expansion's bar | 0.000 |
| Debye temperature of the hot limit, from the mean square frequency (K) | 240 | not calculated | nothing | 0 |

The linear expansion of ordering F3-11 at 300 K, to first order and in 10⁻⁶/K, is:

| Run | Along a | Along b | Along c | Least principal value | Middle | Greatest |
| --- | --- | --- | --- | --- | --- | --- |
| Main | 22.4 | 22.4 | 26.0 | 19.1 | 20.0 | 30.9 |
| Repeated with other settings | 22.7 | 22.4 | 26.2 | 19.0 | 20.1 | 31.3 |

As a test, six supercells were drawn from the harmonic phonons' own distribution of displacements, with zero-point motion. This is the rms force that the harmonic constants miss in them, as a share of the whole, at the first of 100, 300 and 600 K where it passes 40%. A large share need not shift an element's mean frequency much.

| T (K) | All atoms of ordering F3-11 | Cl | Br | Sr | Ba |
| --- | --- | --- | --- | --- | --- |
| 600 | 42% | 37% | 42% | 51% | 37% |

| T (K) | All atoms of ordering F3-1 | Cl | Br | Sr | Ba |
| --- | --- | --- | --- | --- | --- |
| 600 | 38% | 33% | 39% | 45% | 34% |

Each error bar is the weighted mean of the orderings' own. No bar covers anharmonicity beyond the quasi-harmonic level or the functional's error. The test against DFT enters only as overall ratios of the forces in a fixed cell, and strains nothing, so the potential's error can be far over these bars, most of all in the bulk modulus. In ordering F3-11 42% of the rms force at 600 K isn't harmonic, so its values at that temperature and above are rough. For Sr in ordering F3-1 45% of the rms force isn't harmonic at 600 K, so that element's motion is rough from there. No separate long-range electric term is added to the phonons, so the splitting of longitudinal from transverse optical modes is missing at Γ and rough near it. Values above room temperature assume that the phase survives.

## Inelastic neutron scattering of polymorph F3

The phonons here are calculated in the learned interatomic potential that was used for the structure search.

A neutron that creates a phonon loses that phonon's energy, so the scattering at each momentum transfer Q maps the spectrum. For one mode of angular frequency ω and eigenvector e, the strength is |Σ b·exp(−Q·U·Q/2)·(Q·e)/√m|²·(n + 1)·ħ/(2ω). Σ runs over the primitive cell's N atoms, b is the natural element's coherent scattering length in pymatgen's table, U the atom's mean square displacement, m its mass and n the mode's occupation. The dynamical matrix is taken at Q with the atoms' positions in its phases, so e already holds the phase factor through which the atoms interfere. S(Q, E) is the sum of the strengths in an energy bin, averaged over the directions of Q, and divided by N and by the bin's width. Modes under 0.1 THz are left out.

Polymorph F3 is an ensemble of orderings. This covers ordering F3-11 (P1, 36 atoms) and ordering F3-1 (P-6, 9 atoms), which stand for 84% and 15% of its weight at 300 K, each for itself and for any uncalculated orderings that are assigned to it.

### Ordering F3-11

The phonons are the learned potential's, from a supercell of 216 atoms. In each of 40 shells of Q, 0.25 1/Å thick, 100 vectors were drawn at random. The table gives S(Q, E) in thousandths of fm² per meV and atom, averaged over ranges of Q in 1/Å. Empty rows are skipped. Below the optical modes the scattering comes from few of the vectors, and is the least sure. Warming fills the low modes, but its thermal factor also weakens every one-phonon line, so the warm spectrum can lie under the cold one at high energies.

| Energy (meV) | 20 K, Q 0 to 2 | 20 K, Q 2 to 4 | 20 K, Q 4 to 6 | 20 K, Q 6 to 8 | 20 K, Q 8 to 10 | 300 K, Q 2 to 10 |
| --- | --- | --- | --- | --- | --- | --- |
| 0.0 to 0.8 | 0.0 | 0.0 | 13.9 | 2.2 | 41.6 | 99.8 |
| 0.8 to 1.5 | 0.1 | 5.5 | 28.8 | 82.8 | 82.7 | 318.6 |
| 1.5 to 2.3 | 0.2 | 14.9 | 47.3 | 64.4 | 110.2 | 303.2 |
| 2.3 to 3.0 | 0.3 | 25.4 | 52.2 | 70.8 | 177.8 | 358.4 |
| 3.0 to 3.8 | 0.5 | 22.1 | 39.9 | 126.5 | 164.4 | 341.8 |
| 3.8 to 4.5 | 1.1 | 26.3 | 58.9 | 141.1 | 185.1 | 346.2 |
| 4.5 to 5.3 | 1.4 | 36.9 | 94.8 | 166.3 | 237.1 | 407.6 |
| 5.3 to 6.0 | 3.5 | 52.5 | 95.4 | 224.0 | 324.5 | 463.4 |
| 6.0 to 6.8 | 2.8 | 47.0 | 124.6 | 211.7 | 367.6 | 449.5 |
| 6.8 to 7.6 | 5.1 | 80.6 | 218.0 | 366.2 | 559.0 | 681.7 |
| 7.6 to 8.3 | 7.5 | 99.9 | 253.7 | 444.8 | 665.5 | 755.2 |
| 8.3 to 9.1 | 8.2 | 109.0 | 271.5 | 488.7 | 762.7 | 774.4 |
| 9.1 to 9.8 | 9.4 | 105.8 | 265.3 | 479.0 | 732.2 | 693.0 |
| 9.8 to 10.6 | 8.7 | 86.9 | 212.4 | 407.5 | 624.6 | 542.9 |
| 10.6 to 11.3 | 10.7 | 92.3 | 243.4 | 455.6 | 669.3 | 567.4 |
| 11.3 to 12.1 | 13.0 | 106.3 | 271.9 | 492.6 | 708.5 | 589.3 |
| 12.1 to 12.8 | 11.8 | 83.3 | 220.4 | 396.7 | 599.0 | 460.8 |
| 12.8 to 13.6 | 10.6 | 66.0 | 175.3 | 309.1 | 479.2 | 351.5 |
| 13.6 to 14.3 | 5.7 | 39.3 | 102.9 | 177.8 | 292.2 | 200.8 |
| 14.3 to 15.1 | 5.7 | 39.8 | 106.7 | 187.4 | 295.6 | 200.6 |
| 15.1 to 15.9 | 5.2 | 34.4 | 90.1 | 187.0 | 224.4 | 168.9 |
| 15.9 to 16.6 | 3.2 | 22.6 | 56.2 | 130.3 | 164.3 | 112.4 |
| 16.6 to 17.4 | 1.8 | 13.4 | 37.5 | 63.0 | 85.5 | 60.0 |
| 17.4 to 18.1 | 0.1 | 0.5 | 1.5 | 5.1 | 6.5 | 3.8 |
| 18.1 to 18.9 | 9.5 | 40.9 | 135.1 | 208.6 | 345.1 | 195.5 |
| 18.9 to 19.6 | 13.1 | 76.8 | 191.6 | 348.4 | 525.6 | 300.1 |
| 19.6 to 20.4 | 18.5 | 135.0 | 337.3 | 604.9 | 884.5 | 508.8 |
| 20.4 to 21.1 | 17.3 | 101.6 | 276.9 | 528.6 | 762.0 | 426.7 |
| 21.1 to 21.9 | 17.1 | 114.0 | 282.3 | 523.0 | 804.1 | 438.6 |
| 21.9 to 22.7 | 8.2 | 51.0 | 137.2 | 219.8 | 324.1 | 185.9 |
| 22.7 to 23.4 | 10.3 | 56.7 | 149.1 | 279.9 | 405.8 | 218.0 |
| 23.4 to 24.2 | 11.3 | 65.2 | 166.9 | 305.2 | 438.5 | 235.9 |
| 24.2 to 24.9 | 10.4 | 62.7 | 150.4 | 271.6 | 420.8 | 215.9 |
| 24.9 to 25.7 | 7.5 | 36.0 | 104.3 | 195.1 | 262.2 | 140.9 |
| 25.7 to 26.4 | 1.2 | 6.1 | 17.3 | 23.8 | 32.7 | 19.1 |
| 26.4 to 27.2 | 5.1 | 32.6 | 77.7 | 122.8 | 212.5 | 103.2 |
| 27.2 to 27.9 | 4.5 | 24.2 | 66.0 | 108.6 | 178.2 | 87.1 |
| 27.9 to 28.7 | 5.2 | 21.3 | 57.1 | 98.3 | 138.6 | 72.5 |
| 28.7 to 29.4 | 0.8 | 6.5 | 13.6 | 26.4 | 33.1 | 18.3 |

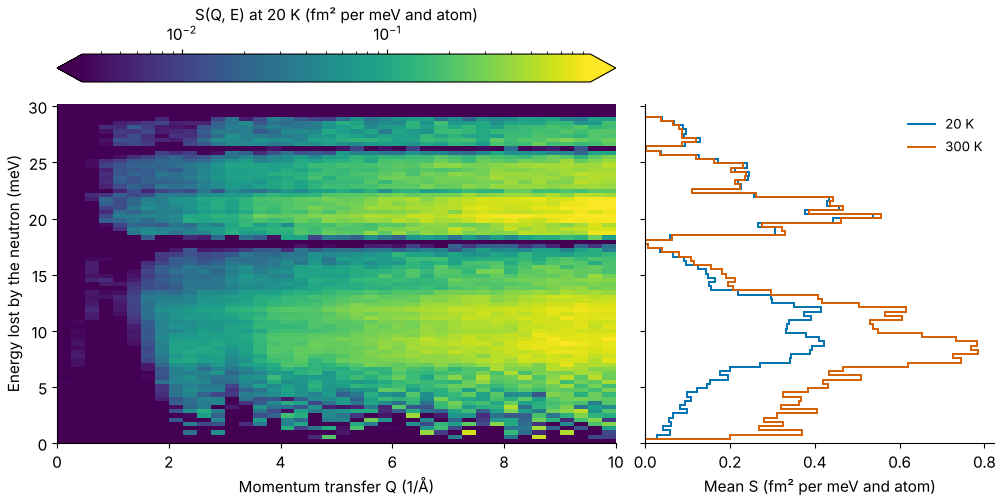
The coherent one-phonon scattering by a powder of ordering F3-11 at 20 K (left, on a logarithmic scale), and its mean over Q from 2 to 10 1/Å at two temperatures (right). The speckle comes from sampling 100 vectors in each shell of Q.

These are the peaks of the mean spectrum at 20 K. A peak is a bin, 0.38 meV wide, that stands over three combined standard errors above the dip between it and any higher one. The search starts after the first bin that lies wholly above 0.1 THz, and at most the ten highest are listed.

| Energy (meV) | THz | S (fm² per meV and atom) | Standard error of S over ten batches of directions |
| --- | --- | --- | --- |
| 8.9 | 2.15 | 0.4220 | ±0.0049 |
| 11.9 | 2.88 | 0.4150 | ±0.0036 |
| 20.2 | 4.88 | 0.5367 | ±0.0102 |
| 21.0 | 5.07 | 0.4577 | ±0.0064 |
| 24.0 | 5.80 | 0.2457 | ±0.0049 |
| 24.7 | 5.98 | 0.2411 | ±0.0054 |
| 27.0 | 6.53 | 0.1292 | ±0.0051 |

### Ordering F3-1

The phonons are the learned potential's, from a supercell of 216 atoms. In each of 40 shells of Q, 0.25 1/Å thick, 100 vectors were drawn at random. The table gives S(Q, E) in thousandths of fm² per meV and atom, averaged over ranges of Q in 1/Å. Empty rows are skipped. Below the optical modes the scattering comes from few of the vectors, and is the least sure. Warming fills the low modes, but its thermal factor also weakens every one-phonon line, so the warm spectrum can lie under the cold one at high energies.

| Energy (meV) | 20 K, Q 0 to 2 | 20 K, Q 2 to 4 | 20 K, Q 4 to 6 | 20 K, Q 6 to 8 | 20 K, Q 8 to 10 | 300 K, Q 2 to 10 |
| --- | --- | --- | --- | --- | --- | --- |
| 0.0 to 0.8 | 0.1 | 0.0 | 4.4 | 0.0 | 0.0 | 10.5 |
| 0.8 to 1.5 | 0.7 | 6.1 | 72.7 | 26.1 | 138.9 | 397.2 |
| 1.5 to 2.3 | 0.2 | 24.4 | 28.6 | 39.6 | 103.6 | 273.0 |
| 2.3 to 3.0 | 0.3 | 11.9 | 29.6 | 89.8 | 144.6 | 301.9 |
| 3.0 to 3.8 | 0.6 | 30.9 | 33.7 | 99.3 | 161.0 | 312.0 |
| 3.8 to 4.5 | 1.2 | 24.5 | 66.2 | 132.4 | 142.7 | 323.1 |
| 4.5 to 5.3 | 1.2 | 32.7 | 85.7 | 141.5 | 225.6 | 374.7 |
| 5.3 to 6.0 | 1.9 | 31.6 | 92.8 | 158.9 | 282.6 | 385.7 |
| 6.0 to 6.8 | 1.8 | 38.3 | 107.2 | 210.8 | 328.5 | 422.6 |
| 6.8 to 7.5 | 4.0 | 70.8 | 181.5 | 342.7 | 519.3 | 632.4 |
| 7.5 to 8.3 | 5.7 | 82.0 | 221.3 | 361.9 | 623.0 | 679.8 |
| 8.3 to 9.0 | 7.4 | 121.9 | 277.6 | 527.7 | 820.3 | 855.5 |
| 9.0 to 9.8 | 6.6 | 83.4 | 214.4 | 389.9 | 557.0 | 566.8 |
| 9.8 to 10.5 | 11.7 | 97.0 | 240.9 | 468.7 | 671.0 | 618.2 |
| 10.5 to 11.3 | 11.7 | 104.7 | 266.4 | 475.2 | 725.2 | 628.9 |
| 11.3 to 12.0 | 18.3 | 135.0 | 370.7 | 684.5 | 1000.0 | 829.3 |
| 12.0 to 12.8 | 13.0 | 88.8 | 242.5 | 455.5 | 646.0 | 516.3 |
| 12.8 to 13.6 | 11.5 | 76.5 | 195.5 | 350.8 | 490.2 | 387.3 |
| 13.6 to 14.3 | 2.8 | 19.3 | 55.9 | 98.5 | 135.3 | 104.9 |
| 14.3 to 15.1 | 6.8 | 42.9 | 123.6 | 197.4 | 296.2 | 218.5 |
| 15.1 to 15.8 | 3.7 | 32.0 | 75.3 | 125.3 | 207.2 | 138.7 |
| 15.8 to 16.6 | 2.9 | 20.7 | 51.3 | 95.7 | 182.5 | 104.3 |
| 16.6 to 17.3 | 1.6 | 14.7 | 36.2 | 73.5 | 95.0 | 66.7 |
| 17.3 to 18.1 | 0.2 | 1.5 | 3.8 | 4.3 | 6.6 | 5.1 |
| 18.1 to 18.8 | 2.3 | 16.6 | 78.1 | 92.2 | 140.1 | 91.5 |
| 18.8 to 19.6 | 13.1 | 69.0 | 230.4 | 397.1 | 700.6 | 366.2 |
| 19.6 to 20.3 | 13.1 | 104.1 | 195.5 | 405.1 | 538.6 | 326.2 |
| 20.3 to 21.1 | 32.9 | 190.6 | 496.1 | 888.7 | 1353.8 | 770.0 |
| 21.1 to 21.8 | 15.4 | 116.0 | 264.6 | 497.5 | 713.7 | 413.7 |
| 21.8 to 22.6 | 5.5 | 32.8 | 84.9 | 138.7 | 195.9 | 114.3 |
| 22.6 to 23.3 | 6.2 | 30.8 | 77.8 | 152.9 | 201.1 | 115.3 |
| 23.3 to 24.1 | 12.1 | 64.4 | 173.7 | 328.9 | 493.8 | 259.6 |
| 24.1 to 24.8 | 16.8 | 99.6 | 247.6 | 440.5 | 599.4 | 339.7 |
| 24.8 to 25.6 | 4.3 | 24.5 | 74.1 | 137.9 | 208.8 | 105.3 |
| 25.6 to 26.4 | 1.5 | 8.6 | 22.9 | 33.1 | 84.0 | 33.4 |
| 26.4 to 27.1 | 8.3 | 39.8 | 92.8 | 175.3 | 231.1 | 128.1 |
| 27.1 to 27.9 | 4.7 | 21.8 | 73.9 | 103.3 | 174.8 | 87.6 |
| 27.9 to 28.6 | 2.8 | 12.6 | 39.5 | 76.9 | 119.9 | 56.4 |
| 28.6 to 29.4 | 0.9 | 4.8 | 8.3 | 18.1 | 34.2 | 14.5 |

These are the peaks of the mean spectrum at 20 K. A peak is a bin, 0.38 meV wide, that stands over three combined standard errors above the dip between it and any higher one. The search starts after the first bin that lies wholly above 0.1 THz, and at most the ten highest are listed.

| Energy (meV) | THz | S (fm² per meV and atom) | Standard error of S over ten batches of directions |
| --- | --- | --- | --- |
| 7.7 | 1.87 | 0.3492 | ±0.0112 |
| 8.8 | 2.14 | 0.4471 | ±0.0131 |
| 10.4 | 2.50 | 0.4345 | ±0.0094 |
| 11.5 | 2.78 | 0.6146 | ±0.0064 |
| 14.5 | 3.50 | 0.1827 | ±0.0065 |
| 19.0 | 4.60 | 0.3545 | ±0.0158 |
| 20.9 | 5.05 | 0.9131 | ±0.0159 |
| 24.3 | 5.87 | 0.4835 | ±0.0142 |
| 26.5 | 6.42 | 0.1354 | ±0.0096 |

### Limits

As a test, six supercells were drawn from the harmonic phonons' own distribution of displacements, with zero-point motion. This is the rms force that the harmonic constants miss in them, as a share of the whole, at the first of 100, 300 and 600 K where it passes 40%. A large share need not shift an element's mean frequency much.

| T (K) | All atoms of ordering F3-11 | Cl | Br | Sr | Ba |
| --- | --- | --- | --- | --- | --- |
| 600 | 42% | 37% | 42% | 51% | 37% |

| T (K) | All atoms of ordering F3-1 | Cl | Br | Sr | Ba |
| --- | --- | --- | --- | --- | --- |
| 600 | 38% | 33% | 39% | 45% | 34% |

The bars cover the sampling alone. Incoherent scattering, absorption, scattering by several phonons and the modes' widths are left out, as is which Q and E an instrument can reach. In ordering F3-11 42% of the rms force at 600 K isn't harmonic, so its values at that temperature and above are rough. For Sr in ordering F3-1 45% of the rms force isn't harmonic at 600 K, so that element's motion is rough from there. No separate long-range electric term is added to the phonons, so the splitting of longitudinal from transverse optical modes is missing at Γ and rough near it.

## Powder patterns and thermal motion of polymorph F3

DFT here is VASP in r²SCAN+rVV10.

The phonons here are calculated in the learned interatomic potential that was used for the structure search.

A powder pattern is how a laboratory would recognise the phase. The lines' places follow from the cell by Bragg's law, λ = 2d sin θ, and their strengths from the structure factor F = Σ f·exp(−2π² g·U·g)·exp(2πi g·r), summed over the atoms. Here g is the reciprocal vector of length 1/d, r an atom's place, U its tensor of mean square displacements, and f its scattering strength. For X-rays f starts at the atomic number and falls with sin θ/λ, and for neutrons it's a fixed length, which doesn't grow with the atomic number. Both come from standard tables for neutral, natural atoms. The wavelength is set to λ = 1.5406 Å (copper Kα₁) throughout.

Polymorph F3 is an ensemble of orderings. Patterns were simulated for ordering F3-11 (P1, 36 atoms) and ordering F3-1 (P-6, 9 atoms), which stand for 84% and 15% of its weight at 300 K, each for itself and for any uncalculated orderings that are assigned to it. The drawn pattern is their sum with those weights. Each is a periodic ordering, so disorder within a crystal isn't included.

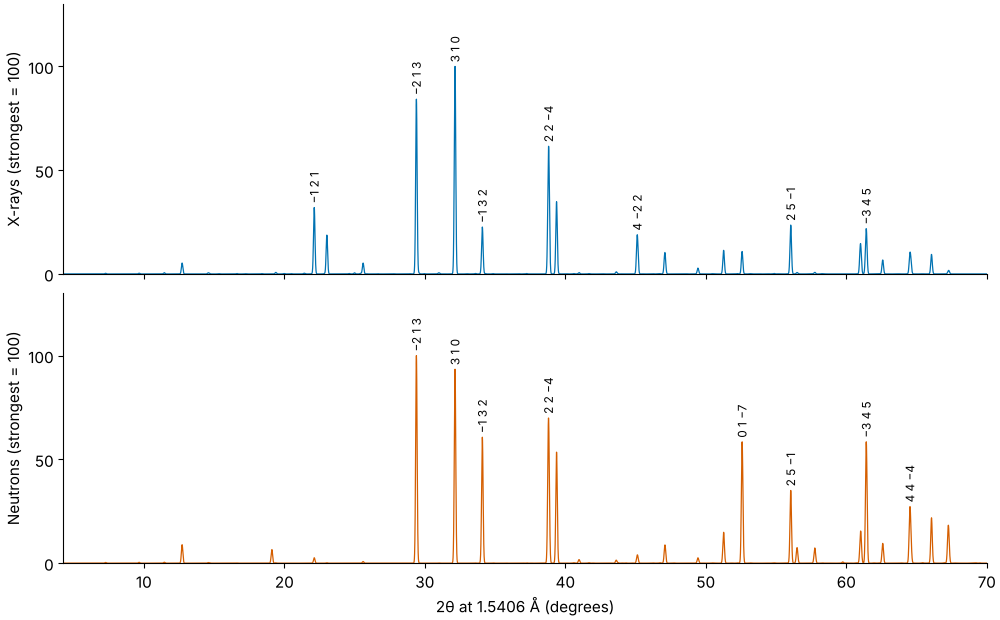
The calculated powder pattern of ordering F3-11 and ordering F3-1, added by their weights as separate crystallites, for X-rays (top) and neutrons (bottom). Lines are given a full width of 0.12°, and some strong peaks are labelled, in the conventional cell of ordering F3-11, by the reflection that adds the most at their top.

### Ordering F3-11

DFT's static cell, in P1, has a = 9.209, b = 9.209 and c = 12.169 Å, with α = 95.4°, β = 95.4° and γ = 97.3°. The thermal strain comes from the learned potential's phonons in twelve strained cells. To first order it is the elastic compliance times Σ E·γ/V, where E is a mode's energy with its zero-point part, γ its Grüneisen tensor and V the volume. At 300 K that gives 0.72%, 0.71% and 0.82% along a, b and c. The cell then has a = 9.275, b = 9.275 and c = 12.269 Å, with α = 95.5°, β = 95.5° and γ = 97.2°, which is 2.2% larger in volume. The fractional coordinates are left as DFT's.

#### Thermal motion

An atom of mass m has U = Σ E·e·e*/(m·ω²), averaged over the mesh's wave vectors and summed over the branches, where E is a mode's energy with its zero-point part and e the atom's part of its eigenvector. These come from the learned potential's harmonic phonons, on a mesh of 8×8×6. A finite mesh misses a little of the longest waves' motion. At 300 K the distinct sites have the following, in Å², with B = 8π²U for the mean.

| Element and Wyckoff letter | x | y | z | Least U | Middle | Greatest | Mean U | B |
| --- | --- | --- | --- | --- | --- | --- | --- | --- |
| Cl a | 0.3130 | 0.0671 | 0.9421 | 0.0111 | 0.0138 | 0.0153 | 0.0134 | 1.05 |
| Cl a | 0.3148 | 0.5594 | 0.6863 | 0.0103 | 0.0129 | 0.0159 | 0.0130 | 1.03 |
| Cl a | 0.7544 | 0.7436 | 0.9979 | 0.0105 | 0.0132 | 0.0155 | 0.0131 | 1.03 |
| Cl a | 0.5685 | 0.3122 | 0.6891 | 0.0112 | 0.0151 | 0.0162 | 0.0142 | 1.12 |
| Cl a | 0.5673 | 0.8143 | 0.4424 | 0.0107 | 0.0140 | 0.0161 | 0.0136 | 1.07 |
| Cl a | 0.9963 | 0.0053 | 0.7510 | 0.0112 | 0.0141 | 0.0160 | 0.0138 | 1.09 |
| Cl a | 0.8093 | 0.5628 | 0.4341 | 0.0104 | 0.0126 | 0.0156 | 0.0128 | 1.01 |
| Cl a | 0.8031 | 0.0588 | 0.1820 | 0.0111 | 0.0144 | 0.0158 | 0.0138 | 1.09 |
| Cl a | 0.2517 | 0.2518 | 0.5034 | 0.0105 | 0.0125 | 0.0157 | 0.0129 | 1.02 |
| Cl a | 0.0596 | 0.8061 | 0.1848 | 0.0106 | 0.0144 | 0.0163 | 0.0138 | 1.09 |
| Cl a | 0.0620 | 0.3189 | 0.9395 | 0.0115 | 0.0138 | 0.0159 | 0.0137 | 1.08 |
| Cl a | 0.4955 | 0.4968 | 0.2466 | 0.0118 | 0.0150 | 0.0163 | 0.0143 | 1.13 |
| Br a | 0.4567 | 0.4501 | 0.9561 | 0.0133 | 0.0137 | 0.0191 | 0.0153 | 1.21 |
| Br a | 0.4424 | 0.8489 | 0.1482 | 0.0119 | 0.0138 | 0.0202 | 0.0153 | 1.21 |
| Br a | 0.1007 | 0.6920 | 0.9004 | 0.0130 | 0.0146 | 0.0159 | 0.0145 | 1.15 |
| Br a | 0.7059 | 0.7040 | 0.7043 | 0.0119 | 0.0141 | 0.0198 | 0.0153 | 1.20 |
| Br a | 0.6955 | 0.1084 | 0.8981 | 0.0136 | 0.0138 | 0.0177 | 0.0150 | 1.19 |
| Br a | 0.3580 | 0.9490 | 0.6506 | 0.0122 | 0.0142 | 0.0157 | 0.0140 | 1.11 |
| Br a | 0.9482 | 0.9552 | 0.4545 | 0.0121 | 0.0145 | 0.0158 | 0.0141 | 1.11 |
| Br a | 0.9410 | 0.3496 | 0.6513 | 0.0133 | 0.0142 | 0.0160 | 0.0145 | 1.14 |
| Br a | 0.6010 | 0.1940 | 0.3968 | 0.0120 | 0.0139 | 0.0203 | 0.0154 | 1.22 |
| Br a | 0.2053 | 0.2068 | 0.2005 | 0.0130 | 0.0147 | 0.0161 | 0.0146 | 1.15 |
| Br a | 0.1963 | 0.5991 | 0.3927 | 0.0122 | 0.0142 | 0.0158 | 0.0141 | 1.11 |
| Br a | 0.8470 | 0.4412 | 0.1425 | 0.0132 | 0.0139 | 0.0184 | 0.0152 | 1.20 |
| Sr a | 0.9986 | 0.0006 | 0.9999 | 0.0113 | 0.0133 | 0.0138 | 0.0128 | 1.01 |
| Sr a | 0.2516 | 0.2517 | 0.7527 | 0.0112 | 0.0130 | 0.0138 | 0.0127 | 1.00 |
| Sr a | 0.7087 | 0.0441 | 0.6263 | 0.0130 | 0.0133 | 0.0156 | 0.0140 | 1.10 |
| Sr a | 0.5013 | 0.4991 | 0.4998 | 0.0111 | 0.0131 | 0.0135 | 0.0126 | 0.99 |
| Sr a | 0.5411 | 0.2111 | 0.1234 | 0.0127 | 0.0136 | 0.0158 | 0.0140 | 1.11 |
| Sr a | 0.7468 | 0.7473 | 0.2479 | 0.0111 | 0.0129 | 0.0138 | 0.0126 | 1.00 |
| Sr a | 0.2075 | 0.5408 | 0.1231 | 0.0127 | 0.0136 | 0.0157 | 0.0140 | 1.10 |
| Sr a | 0.7925 | 0.4567 | 0.8747 | 0.0124 | 0.0132 | 0.0151 | 0.0136 | 1.07 |
| Ba a | 0.4604 | 0.7920 | 0.8762 | 0.0103 | 0.0103 | 0.0115 | 0.0107 | 0.85 |
| Ba a | 0.0415 | 0.7086 | 0.6251 | 0.0103 | 0.0108 | 0.0115 | 0.0109 | 0.86 |
| Ba a | 0.2915 | 0.9580 | 0.3742 | 0.0102 | 0.0104 | 0.0112 | 0.0106 | 0.84 |
| Ba a | 0.9569 | 0.2901 | 0.3723 | 0.0101 | 0.0108 | 0.0116 | 0.0108 | 0.85 |

| T (K) | Mean U of Cl | Mean U of Br | Mean U of Sr | Mean U of Ba |
| --- | --- | --- | --- | --- |
| 0 | 0.0033 | 0.0025 | 0.0022 | 0.0016 |
| 100 | 0.0054 | 0.0054 | 0.0048 | 0.0038 |
| 200 | 0.0093 | 0.0100 | 0.0090 | 0.0073 |
| 300 | 0.0135 | 0.0148 | 0.0133 | 0.0108 |
| 400 | 0.0178 | 0.0196 | 0.0176 | 0.0143 |
| 600 | 0.0265 | 0.0293 | 0.0263 | 0.0214 |
| 900 | 0.0396 | 0.0439 | 0.0394 | 0.0320 |

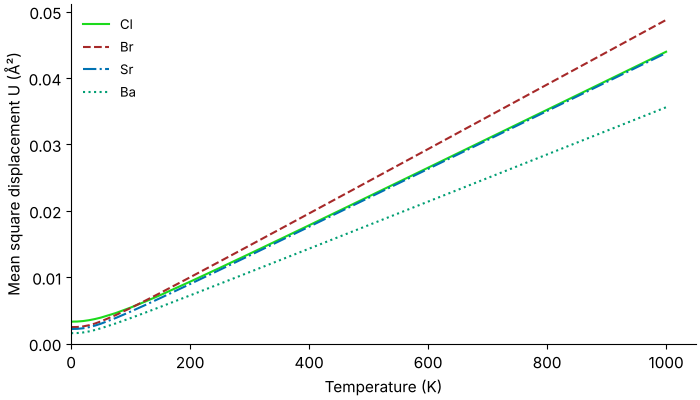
The harmonic mean square displacement along one direction in ordering F3-11, averaged over directions and over each element's atoms. What remains at 0 K is zero-point motion.

#### The strongest X-ray line, worked through

For 2 2 −4, d = 2.3203 Å, so 2θ = 38.78° and sin θ/λ = 0.2155 per Å. Each element's sum is over its atoms in the calculated cell of 36, and holds their phases and thermal factors.

| Element | f (electrons) | Sum, real part | Imaginary part |
| --- | --- | --- | --- |
| Cl | 11.54 | 11.317 | −0.065 |
| Br | 27.06 | 11.357 | 0.049 |
| Sr | 29.34 | 7.616 | 0.046 |
| Ba | 43.60 | 3.836 | 0.041 |

Adding f times each sum gives |F| = 828.7 electrons. The line's strength is |F|² times the number of equivalent reflections, 2, times the Lorentz and polarisation factor (1 + cos²2θ)/(sin²θ·cos θ) = 15.5. Neutrons have the same form without the factor 1 + cos²2θ.

#### Lines

From 2θ = 3.1° to 70°, 197 distinct reflections reach 1% of the strongest for X-rays or for neutrons. These are the 150 strongest. Reflections that overlap are listed apart.

| h k l | d (Å) | 2θ (°) | Equivalents | X-ray F (electrons) | X-ray strength (strongest = 100) | Neutron F (fm) | Neutron strength (strongest = 100) |
| --- | --- | --- | --- | --- | --- | --- | --- |
| 1 −1 0 | 6.9562 | 12.72 | 2 | 60.8 | 5.6 | 23.4 | 7.0 |
| 1 0 1 | 6.9517 | 12.72 | 2 | 61.8 | 5.7 | 23.3 | 6.9 |
| 0 1 1 | 6.9500 | 12.73 | 2 | 61.7 | 5.7 | 23.3 | 6.9 |
| 1 1 −2 | 4.6405 | 19.11 | 2 | 3.6 | 0.0 | 52.8 | 16.0 |
| 2 −1 1 | 4.0156 | 22.12 | 2 | 278.0 | 37.5 | 22.2 | 2.1 |
| −1 2 1 | 4.0147 | 22.12 | 2 | 278.0 | 37.4 | 22.1 | 2.1 |
| 1 1 2 | 4.0120 | 22.14 | 2 | 277.8 | 37.3 | 22.3 | 2.1 |
| 0 2 −2 | 3.8608 | 23.02 | 2 | 154.0 | 10.6 | 3.8 | 0.1 |
| 2 0 −2 | 3.8600 | 23.02 | 2 | 154.1 | 10.6 | 3.6 | 0.1 |
| 0 1 −3 | 3.8598 | 23.02 | 2 | 154.1 | 10.6 | 3.9 | 0.1 |
| 1 2 −1 | 3.8594 | 23.03 | 2 | 154.3 | 10.6 | 3.8 | 0.1 |
| 2 1 −1 | 3.8593 | 23.03 | 2 | 153.8 | 10.5 | 3.9 | 0.1 |
| 1 0 −3 | 3.8591 | 23.03 | 2 | 153.8 | 10.5 | 4.0 | 0.1 |
| 2 −2 0 | 3.4781 | 25.59 | 2 | 126.3 | 5.7 | 13.6 | 0.6 |
| 2 0 2 | 3.4758 | 25.61 | 2 | 128.7 | 5.9 | 14.0 | 0.6 |
| 0 2 2 | 3.4750 | 25.61 | 2 | 128.8 | 5.9 | 14.0 | 0.6 |
| 1 −2 3 | 3.0369 | 29.39 | 2 | 433.2 | 50.0 | 129.1 | 41.7 |
| 0 3 −1 | 3.0364 | 29.39 | 2 | 428.6 | 48.9 | 127.6 | 40.7 |
| 3 0 −1 | 3.0362 | 29.39 | 2 | 427.8 | 48.7 | 127.5 | 40.6 |
| −2 1 3 | 3.0359 | 29.40 | 2 | 433.5 | 50.0 | 129.1 | 41.6 |
| 0 0 4 | 3.0350 | 29.41 | 2 | 426.3 | 48.3 | 127.0 | 40.3 |
| 2 2 0 | 3.0349 | 29.41 | 2 | 431.4 | 49.5 | 128.5 | 41.2 |
| 1 −3 2 | 2.7834 | 32.13 | 2 | 516.0 | 58.5 | 134.7 | 38.4 |
| −3 1 2 | 2.7828 | 32.14 | 2 | 516.4 | 58.6 | 134.7 | 38.4 |
| 1 −1 4 | 2.7822 | 32.15 | 2 | 516.0 | 58.5 | 134.8 | 38.4 |
| 3 1 0 | 2.7818 | 32.15 | 2 | 516.5 | 58.5 | 135.0 | 38.5 |
| 1 3 0 | 2.7817 | 32.15 | 2 | 515.3 | 58.3 | 134.7 | 38.3 |
| −1 1 4 | 2.7814 | 32.16 | 2 | 515.9 | 58.4 | 134.9 | 38.4 |
| 3 −2 1 | 2.6291 | 34.07 | 2 | 262.5 | 13.3 | 115.6 | 25.3 |
| −2 3 1 | 2.6287 | 34.08 | 2 | 262.4 | 13.3 | 115.8 | 25.4 |
| 3 −1 2 | 2.6284 | 34.08 | 2 | 262.2 | 13.3 | 115.6 | 25.3 |
| −1 3 2 | 2.6277 | 34.09 | 2 | 260.8 | 13.1 | 115.3 | 25.2 |
| 2 1 3 | 2.6267 | 34.11 | 2 | 263.1 | 13.4 | 115.8 | 25.4 |
| 1 2 3 | 2.6264 | 34.11 | 2 | 264.0 | 13.5 | 115.9 | 25.4 |
| 2 2 −4 | 2.3203 | 38.78 | 2 | 828.7 | 100.0 | 258.5 | 100.0 |
| 3 −3 0 | 2.3187 | 38.81 | 2 | 572.0 | 47.6 | 144.3 | 31.1 |
| 3 0 3 | 2.3172 | 38.83 | 2 | 568.0 | 46.8 | 142.9 | 30.5 |
| 0 3 3 | 2.3167 | 38.84 | 2 | 569.3 | 47.0 | 143.6 | 30.8 |
| 2 −3 3 | 2.2877 | 39.35 | 2 | 269.1 | 10.2 | 86.6 | 10.9 |
| 1 −4 1 | 2.2874 | 39.36 | 2 | 269.8 | 10.3 | 87.3 | 11.1 |
| −4 1 1 | 2.2873 | 39.36 | 2 | 270.2 | 10.3 | 87.1 | 11.1 |
| 2 −2 4 | 2.2872 | 39.36 | 2 | 272.0 | 10.4 | 87.7 | 11.2 |
| −3 2 3 | 2.2870 | 39.37 | 2 | 269.0 | 10.2 | 86.9 | 11.0 |
| 4 0 0 | 2.2868 | 39.37 | 2 | 272.2 | 10.4 | 87.9 | 11.2 |
| 0 4 0 | 2.2867 | 39.37 | 2 | 272.8 | 10.5 | 87.8 | 11.2 |
| −2 2 4 | 2.2864 | 39.38 | 2 | 271.4 | 10.4 | 87.2 | 11.1 |
| 1 0 5 | 2.2860 | 39.38 | 2 | 271.4 | 10.4 | 87.5 | 11.1 |
| 3 2 1 | 2.2858 | 39.39 | 2 | 270.3 | 10.3 | 86.9 | 11.0 |
| 2 3 1 | 2.2857 | 39.39 | 2 | 269.0 | 10.2 | 86.5 | 10.9 |
| 0 1 5 | 2.2857 | 39.39 | 2 | 270.1 | 10.3 | 87.0 | 11.0 |
| 0 3 −5 | 2.0092 | 45.09 | 2 | 233.9 | 5.7 | 21.6 | 0.5 |
| 1 4 −3 | 2.0090 | 45.09 | 2 | 234.5 | 5.7 | 20.1 | 0.5 |
| 4 1 −3 | 2.0088 | 45.10 | 2 | 233.9 | 5.7 | 20.3 | 0.5 |
| 3 0 −5 | 2.0087 | 45.10 | 2 | 234.3 | 5.7 | 21.5 | 0.5 |
| 1 1 −6 | 2.0086 | 45.10 | 2 | 234.3 | 5.7 | 20.2 | 0.5 |
| 3 3 −2 | 2.0085 | 45.10 | 2 | 233.8 | 5.7 | 21.6 | 0.5 |
| 4 −2 2 | 2.0078 | 45.12 | 2 | 353.6 | 13.0 | 47.5 | 2.6 |
| −2 4 2 | 2.0073 | 45.13 | 2 | 353.2 | 12.9 | 47.1 | 2.5 |
| 2 2 4 | 2.0060 | 45.16 | 2 | 354.7 | 13.0 | 48.0 | 2.6 |
| 4 −3 1 | 1.9293 | 47.06 | 2 | 239.8 | 5.4 | 57.9 | 3.6 |
| −3 4 1 | 1.9291 | 47.07 | 2 | 240.8 | 5.5 | 58.2 | 3.6 |
| 4 −1 3 | 1.9285 | 47.08 | 2 | 241.3 | 5.5 | 58.4 | 3.6 |
| −1 4 3 | 1.9280 | 47.10 | 2 | 240.8 | 5.5 | 58.1 | 3.6 |
| 3 1 4 | 1.9276 | 47.11 | 2 | 239.0 | 5.4 | 57.8 | 3.5 |
| 1 3 4 | 1.9273 | 47.12 | 2 | 238.5 | 5.4 | 57.2 | 3.5 |
| 3 −4 3 | 1.7816 | 51.23 | 2 | 210.9 | 3.5 | 58.7 | 3.2 |
| 2 −5 1 | 1.7814 | 51.24 | 2 | 210.8 | 3.5 | 58.4 | 3.2 |
| −5 2 1 | 1.7813 | 51.24 | 2 | 211.3 | 3.5 | 58.9 | 3.2 |
| −4 3 3 | 1.7812 | 51.25 | 2 | 210.5 | 3.4 | 58.2 | 3.1 |
| 3 −2 5 | 1.7810 | 51.25 | 2 | 210.9 | 3.5 | 58.5 | 3.2 |
| 5 0 1 | 1.7808 | 51.26 | 2 | 211.2 | 3.5 | 58.7 | 3.2 |
| 0 5 1 | 1.7805 | 51.27 | 2 | 211.8 | 3.5 | 59.2 | 3.2 |
| −2 3 5 | 1.7804 | 51.27 | 2 | 212.0 | 3.5 | 59.0 | 3.2 |
| 2 0 6 | 1.7802 | 51.28 | 2 | 211.4 | 3.5 | 59.0 | 3.2 |
| 4 2 2 | 1.7801 | 51.28 | 2 | 211.1 | 3.5 | 58.7 | 3.2 |
| 2 4 2 | 1.7799 | 51.29 | 2 | 209.6 | 3.4 | 58.7 | 3.2 |
| 0 2 6 | 1.7799 | 51.29 | 2 | 210.1 | 3.4 | 59.0 | 3.2 |
| 1 −4 5 | 1.7399 | 52.56 | 2 | 204.9 | 3.1 | 108.5 | 10.4 |
| 0 5 −3 | 1.7397 | 52.56 | 2 | 209.8 | 3.2 | 109.8 | 10.7 |
| 1 −3 6 | 1.7396 | 52.56 | 2 | 204.2 | 3.1 | 108.5 | 10.4 |
| 5 0 −3 | 1.7395 | 52.57 | 2 | 210.1 | 3.2 | 109.6 | 10.6 |
| 1 5 −2 | 1.7394 | 52.57 | 2 | 208.8 | 3.2 | 109.3 | 10.6 |
| −4 1 5 | 1.7394 | 52.57 | 2 | 204.8 | 3.1 | 108.6 | 10.4 |
| 5 1 −2 | 1.7393 | 52.58 | 2 | 209.7 | 3.2 | 109.5 | 10.6 |
| −3 1 6 | 1.7391 | 52.58 | 2 | 204.1 | 3.1 | 108.4 | 10.4 |
| 4 −4 0 | 1.7391 | 52.58 | 2 | 50.1 | 0.2 | 99.0 | 8.7 |
| 0 1 −7 | 1.7390 | 52.58 | 2 | 210.9 | 3.3 | 110.0 | 10.7 |
| 4 3 −1 | 1.7389 | 52.59 | 2 | 205.0 | 3.1 | 108.4 | 10.4 |
| 3 4 −1 | 1.7389 | 52.59 | 2 | 206.6 | 3.1 | 108.9 | 10.5 |
| 1 0 −7 | 1.7389 | 52.59 | 2 | 211.2 | 3.3 | 109.8 | 10.7 |
| 4 0 4 | 1.7379 | 52.62 | 2 | 49.0 | 0.2 | 98.6 | 8.6 |
| 0 4 4 | 1.7375 | 52.63 | 2 | 49.4 | 0.2 | 98.9 | 8.6 |
| 1 −5 4 | 1.6403 | 56.02 | 2 | 475.6 | 14.4 | 137.1 | 15.0 |
| −5 1 4 | 1.6399 | 56.03 | 2 | 475.1 | 14.3 | 137.0 | 15.0 |
| 1 −2 7 | 1.6397 | 56.04 | 2 | 472.5 | 14.2 | 135.7 | 14.7 |
| 5 2 −1 | 1.6395 | 56.05 | 2 | 472.1 | 14.1 | 135.7 | 14.7 |
| 2 5 −1 | 1.6395 | 56.05 | 2 | 473.1 | 14.2 | 136.3 | 14.8 |
| −2 1 7 | 1.6393 | 56.05 | 2 | 473.0 | 14.2 | 136.2 | 14.8 |
| 3 −5 2 | 1.6286 | 56.46 | 2 | 74.2 | 0.3 | 65.4 | 3.4 |
| −5 3 2 | 1.6283 | 56.47 | 2 | 74.8 | 0.3 | 65.1 | 3.3 |
| 5 1 2 | 1.6274 | 56.50 | 2 | 77.5 | 0.4 | 64.2 | 3.3 |
| −1 3 6 | 1.6271 | 56.51 | 2 | 78.1 | 0.4 | 64.3 | 3.3 |
| 5 −3 2 | 1.5958 | 57.73 | 2 | 90.1 | 0.5 | 65.4 | 3.3 |
| 5 −2 3 | 1.5955 | 57.74 | 2 | 86.3 | 0.4 | 65.6 | 3.3 |
| −3 5 2 | 1.5954 | 57.74 | 2 | 90.4 | 0.5 | 65.6 | 3.3 |
| 2 −4 6 | 1.5184 | 60.97 | 2 | 302.5 | 4.8 | 45.8 | 1.5 |
| 0 6 −2 | 1.5182 | 60.98 | 2 | 300.9 | 4.7 | 44.7 | 1.4 |
| 6 0 −2 | 1.5181 | 60.98 | 2 | 302.4 | 4.8 | 45.4 | 1.4 |
| 5 −4 1 | 1.5180 | 60.99 | 2 | 303.7 | 4.8 | 90.1 | 5.7 |
| −4 2 6 | 1.5179 | 60.99 | 2 | 302.4 | 4.8 | 45.5 | 1.4 |
| −4 5 1 | 1.5178 | 60.99 | 2 | 303.3 | 4.8 | 89.5 | 5.6 |
| 0 0 8 | 1.5175 | 61.01 | 2 | 302.7 | 4.8 | 45.8 | 1.5 |
| 4 4 0 | 1.5175 | 61.01 | 2 | 303.3 | 4.8 | 46.2 | 1.5 |
| 5 −1 4 | 1.5173 | 61.02 | 2 | 305.0 | 4.9 | 90.3 | 5.7 |
| −1 5 4 | 1.5169 | 61.04 | 2 | 303.6 | 4.8 | 89.6 | 5.6 |
| 4 1 5 | 1.5167 | 61.05 | 2 | 304.0 | 4.8 | 90.2 | 5.7 |
| 1 4 5 | 1.5164 | 61.06 | 2 | 302.9 | 4.8 | 89.7 | 5.6 |
| 4 −4 4 | 1.5091 | 61.38 | 2 | 362.8 | 6.8 | 137.6 | 13.1 |
| 6 −2 0 | 1.5089 | 61.39 | 2 | 362.3 | 6.8 | 137.3 | 13.1 |
| 4 −3 5 | 1.5089 | 61.40 | 2 | 363.1 | 6.8 | 138.0 | 13.2 |
| 2 −6 0 | 1.5089 | 61.40 | 2 | 363.2 | 6.8 | 137.9 | 13.2 |
| 6 −1 1 | 1.5087 | 61.40 | 2 | 362.4 | 6.8 | 137.4 | 13.1 |
| −4 4 4 | 1.5087 | 61.41 | 2 | 363.7 | 6.8 | 138.3 | 13.3 |
| −1 6 1 | 1.5085 | 61.41 | 2 | 362.0 | 6.8 | 137.1 | 13.0 |
| −3 4 5 | 1.5084 | 61.42 | 2 | 362.8 | 6.8 | 137.5 | 13.1 |
| 2 1 7 | 1.5078 | 61.44 | 2 | 360.7 | 6.7 | 136.7 | 13.0 |
| 4 3 3 | 1.5078 | 61.45 | 2 | 360.6 | 6.7 | 136.8 | 13.0 |
| 1 2 7 | 1.5077 | 61.45 | 2 | 362.2 | 6.8 | 136.9 | 13.0 |
| 3 4 3 | 1.5077 | 61.45 | 2 | 363.1 | 6.8 | 137.4 | 13.1 |
| 1 4 −7 | 1.4435 | 64.50 | 2 | 297.6 | 4.1 | 116.6 | 8.8 |
| 2 5 −5 | 1.4435 | 64.50 | 2 | 287.3 | 3.8 | 112.6 | 8.2 |
| 5 2 −5 | 1.4433 | 64.51 | 2 | 286.8 | 3.8 | 112.3 | 8.2 |
| 4 1 −7 | 1.4433 | 64.51 | 2 | 297.0 | 4.1 | 116.5 | 8.8 |
| 2 2 −8 | 1.4433 | 64.51 | 2 | 285.8 | 3.8 | 111.9 | 8.1 |
| 4 4 −4 | 1.4433 | 64.51 | 2 | 296.0 | 4.1 | 116.0 | 8.7 |
| 1 5 −6 | 1.4135 | 66.04 | 2 | 358.3 | 5.7 | 121.2 | 9.2 |
| 1 3 −8 | 1.4133 | 66.06 | 2 | 358.5 | 5.7 | 121.3 | 9.2 |
| 5 1 −6 | 1.4132 | 66.06 | 2 | 359.1 | 5.7 | 121.3 | 9.2 |
| 3 5 −4 | 1.4132 | 66.06 | 2 | 357.5 | 5.6 | 121.0 | 9.2 |
| 5 3 −4 | 1.4131 | 66.06 | 2 | 359.3 | 5.7 | 121.8 | 9.3 |
| 3 1 −8 | 1.4131 | 66.06 | 2 | 358.8 | 5.7 | 121.6 | 9.2 |
| 2 −6 4 | 1.3917 | 67.21 | 2 | 40.5 | 0.1 | 93.8 | 5.4 |
| −6 2 4 | 1.3914 | 67.23 | 2 | 40.6 | 0.1 | 93.5 | 5.3 |
| 5 −5 0 | 1.3912 | 67.24 | 2 | 224.4 | 2.1 | 102.0 | 6.3 |
| 2 −2 8 | 1.3911 | 67.25 | 2 | 39.5 | 0.1 | 93.2 | 5.3 |
| 6 2 0 | 1.3909 | 67.26 | 2 | 39.9 | 0.1 | 93.4 | 5.3 |
| 2 6 0 | 1.3908 | 67.26 | 2 | 39.4 | 0.1 | 93.3 | 5.3 |
| −2 2 8 | 1.3907 | 67.27 | 2 | 39.7 | 0.1 | 93.5 | 5.3 |
| 5 0 5 | 1.3903 | 67.29 | 2 | 224.6 | 2.1 | 101.9 | 6.3 |
| 0 5 5 | 1.3900 | 67.31 | 2 | 225.0 | 2.1 | 101.8 | 6.3 |

### Ordering F3-1

DFT's static cell, in P-6, has a = 7.975, b = 7.975 and c = 4.593 Å, with α = 90.0°, β = 90.0° and γ = 120.0°. The thermal strain comes from the learned potential's phonons in twelve strained cells. To first order it is the elastic compliance times Σ E·γ/V, where E is a mode's energy with its zero-point part, γ its Grüneisen tensor and V the volume. At 300 K that gives 0.63%, 0.63% and 0.97% along a, b and c. The cell then has a = 8.025, b = 8.025 and c = 4.638 Å, with α = 90.0°, β = 90.0° and γ = 120.0°, which is 2.2% larger in volume. The fractional coordinates are left as DFT's.

#### Thermal motion

An atom of mass m has U = Σ E·e·e*/(m·ω²), averaged over the mesh's wave vectors and summed over the branches, where E is a mode's energy with its zero-point part and e the atom's part of its eigenvector. These come from the learned potential's harmonic phonons, on a mesh of 16×10×10. A finite mesh misses a little of the longest waves' motion. At 300 K the distinct sites have the following, in Å², with B = 8π²U for the mean.

| Element and Wyckoff letter | x | y | z | Least U | Middle | Greatest | Mean U | B |
| --- | --- | --- | --- | --- | --- | --- | --- | --- |
| Cl k | 0.9214 | 0.5792 | 0.5000 | 0.0107 | 0.0133 | 0.0156 | 0.0132 | 1.04 |
| Br j | 0.6570 | 0.7373 | 0.0000 | 0.0134 | 0.0136 | 0.0156 | 0.0142 | 1.12 |
| Sr e | 0.6667 | 0.3333 | 0.0000 | 0.0111 | 0.0131 | 0.0131 | 0.0124 | 0.98 |
| Sr d | 0.3333 | 0.6667 | 0.5000 | 0.0121 | 0.0121 | 0.0147 | 0.0130 | 1.02 |
| Ba b | 0.0000 | 0.0000 | 0.5000 | 0.0106 | 0.0106 | 0.0116 | 0.0109 | 0.86 |

| T (K) | Mean U of Cl | Mean U of Br | Mean U of Sr | Mean U of Ba |
| --- | --- | --- | --- | --- |
| 0 | 0.0033 | 0.0024 | 0.0022 | 0.0016 |
| 100 | 0.0053 | 0.0052 | 0.0046 | 0.0039 |
| 200 | 0.0091 | 0.0096 | 0.0086 | 0.0074 |
| 300 | 0.0132 | 0.0142 | 0.0127 | 0.0109 |
| 400 | 0.0173 | 0.0189 | 0.0168 | 0.0145 |
| 600 | 0.0258 | 0.0282 | 0.0251 | 0.0217 |
| 900 | 0.0385 | 0.0422 | 0.0376 | 0.0325 |

#### The strongest X-ray line, worked through

For 2 0 1, d = 2.7810 Å, so 2θ = 32.16° and sin θ/λ = 0.1798 per Å. Each element's sum is over its atoms in the calculated cell of 9, and holds their phases and thermal factors.

| Element | f (electrons) | Sum, real part | Imaginary part |
| --- | --- | --- | --- |
| Cl | 12.62 | −0.674 | 0.735 |
| Br | 28.67 | −0.817 | 1.549 |
| Sr | 30.87 | −0.001 | 1.677 |
| Ba | 45.91 | −0.972 | 0.000 |

Adding f times each sum gives |F| = 130.3 electrons. The line's strength is |F|² times the number of equivalent reflections, 12, times the Lorentz and polarisation factor (1 + cos²2θ)/(sin²θ·cos θ) = 23.3. Neutrons have the same form without the factor 1 + cos²2θ.

#### Lines

From 2θ = 3.1° to 70°, 44 distinct reflections reach 1% of the strongest for X-rays or for neutrons. Reflections that overlap are listed apart.

| h k l | d (Å) | 2θ (°) | Equivalents | X-ray F (electrons) | X-ray strength (strongest = 100) | Neutron F (fm) | Neutron strength (strongest = 100) |
| --- | --- | --- | --- | --- | --- | --- | --- |
| 1 0 0 | 6.9502 | 12.73 | 6 | 18.5 | 7.0 | 6.5 | 10.7 |
| 0 0 1 | 4.6377 | 19.12 | 2 | 0.9 | 0.0 | 13.2 | 6.5 |
| 1 1 0 | 4.0127 | 22.14 | 6 | 69.6 | 31.5 | 5.6 | 2.7 |
| 1 0 1 | 3.8577 | 23.04 | 12 | 41.6 | 20.7 | 1.8 | 0.5 |
| 2 0 0 | 3.4751 | 25.61 | 6 | 37.3 | 6.7 | 3.6 | 0.8 |
| 1 1 1 | 3.0345 | 29.41 | 12 | 107.2 | 82.0 | 31.9 | 100.0 |
| 2 0 1 | 2.7810 | 32.16 | 12 | 130.3 | 100.0 | 33.9 | 95.2 |
| 1 2 0 | 2.6269 | 34.10 | 6 | 82.6 | 17.7 | 27.8 | 28.8 |
| 2 1 0 | 2.6269 | 34.10 | 6 | 49.3 | 6.3 | 30.3 | 34.1 |
| 0 0 2 | 2.3189 | 38.80 | 2 | 207.7 | 28.1 | 64.8 | 41.1 |
| 3 0 0 | 2.3167 | 38.84 | 6 | 141.7 | 39.1 | 35.7 | 37.3 |
| 1 2 1 | 2.2857 | 39.39 | 12 | 60.0 | 13.6 | 18.2 | 18.9 |
| 2 1 1 | 2.2857 | 39.39 | 12 | 75.7 | 21.7 | 25.8 | 38.0 |
| 1 0 2 | 2.1997 | 41.00 | 12 | 15.7 | 0.8 | 6.2 | 2.0 |
| 3 0 1 | 2.0725 | 43.64 | 12 | 19.2 | 1.1 | 5.7 | 1.5 |
| 1 1 2 | 2.0077 | 45.12 | 12 | 58.6 | 9.6 | 5.2 | 1.2 |
| 2 2 0 | 2.0063 | 45.15 | 6 | 89.2 | 11.1 | 12.1 | 3.3 |
| 2 0 2 | 1.9289 | 47.08 | 12 | 30.7 | 2.4 | 3.6 | 0.5 |
| 1 3 0 | 1.9276 | 47.11 | 6 | 64.1 | 5.2 | 12.4 | 3.2 |
| 3 1 0 | 1.9276 | 47.11 | 6 | 56.9 | 4.1 | 17.6 | 6.5 |
| 2 2 1 | 1.8414 | 49.46 | 12 | 34.8 | 2.7 | 8.1 | 2.5 |
| 1 3 1 | 1.7800 | 51.28 | 12 | 39.6 | 3.3 | 16.7 | 10.1 |
| 3 1 1 | 1.7800 | 51.28 | 12 | 66.5 | 9.2 | 13.0 | 6.1 |
| 1 2 2 | 1.7385 | 52.60 | 12 | 66.5 | 8.7 | 26.4 | 24.2 |
| 2 1 2 | 1.7385 | 52.60 | 12 | 38.1 | 2.9 | 28.6 | 28.4 |
| 4 0 0 | 1.7375 | 52.63 | 6 | 13.0 | 0.2 | 25.2 | 11.0 |
| 3 0 2 | 1.6389 | 56.07 | 12 | 118.0 | 23.7 | 33.9 | 36.1 |
| 4 0 1 | 1.6271 | 56.51 | 12 | 27.1 | 1.2 | 16.1 | 8.0 |
| 2 3 0 | 1.5945 | 57.78 | 6 | 27.9 | 0.6 | 17.1 | 4.4 |
| 3 2 0 | 1.5945 | 57.78 | 6 | 25.0 | 0.5 | 16.7 | 4.2 |
| 2 2 2 | 1.5173 | 61.02 | 12 | 76.3 | 8.2 | 11.6 | 3.7 |
| 1 4 0 | 1.5167 | 61.05 | 6 | 74.3 | 3.9 | 24.3 | 8.1 |
| 4 1 0 | 1.5167 | 61.05 | 6 | 80.1 | 4.5 | 21.8 | 6.5 |
| 1 0 3 | 1.5090 | 61.39 | 12 | 30.7 | 1.3 | 1.4 | 0.1 |
| 2 3 1 | 1.5079 | 61.44 | 12 | 95.3 | 12.6 | 34.5 | 32.5 |
| 3 2 1 | 1.5079 | 61.44 | 12 | 88.1 | 10.7 | 34.3 | 32.1 |
| 1 3 2 | 1.4823 | 62.62 | 12 | 55.2 | 4.1 | 11.8 | 3.7 |
| 3 1 2 | 1.4823 | 62.62 | 12 | 48.3 | 3.1 | 16.7 | 7.4 |
| 1 1 3 | 1.4426 | 64.55 | 12 | 73.3 | 6.7 | 28.7 | 20.9 |
| 1 4 1 | 1.4415 | 64.60 | 12 | 60.0 | 4.5 | 20.7 | 10.8 |
| 4 1 1 | 1.4415 | 64.60 | 12 | 42.1 | 2.2 | 11.7 | 3.5 |
| 2 0 3 | 1.4125 | 66.10 | 12 | 91.1 | 9.8 | 30.7 | 23.1 |
| 4 0 2 | 1.3905 | 67.28 | 12 | 10.6 | 0.1 | 23.9 | 13.6 |
| 5 0 0 | 1.3900 | 67.31 | 6 | 56.8 | 1.8 | 25.4 | 7.7 |

### Limits

As a test, six supercells were drawn from the harmonic phonons' own distribution of displacements, with zero-point motion. This is the rms force that the harmonic constants miss in them, as a share of the whole, at the first of 100, 300 and 600 K where it passes 40%. A large share need not shift an element's mean frequency much.

| T (K) | All atoms of ordering F3-11 | Cl | Br | Sr | Ba |
| --- | --- | --- | --- | --- | --- |
| 600 | 42% | 37% | 42% | 51% | 37% |

| T (K) | All atoms of ordering F3-1 | Cl | Br | Sr | Ba |
| --- | --- | --- | --- | --- | --- |
| 600 | 38% | 33% | 39% | 45% | 34% |

Texture, absorption, anomalous scattering and diffuse scattering are left out. Each ordering is periodic, so lines that come only from its order would be weaker, broader or absent in a disordered sample. In ordering F3-11 42% of the rms force at 600 K isn't harmonic, so its values at that temperature and above are rough. For Sr in ordering F3-1 45% of the rms force isn't harmonic at 600 K, so that element's motion is rough from there. No separate long-range electric term is added to the phonons, so the splitting of longitudinal from transverse optical modes is missing at Γ and rough near it.

## Local structure and the atoms' vibrations of polymorph F3

The phonons here are calculated in the learned interatomic potential that was used for the structure search.

Total scattering and X-ray absorption fine structure see distances between atoms, blurred by vibration. Neighbours tend to move together, so the blur is less than their separate motions would give. For two atoms joined by the unit vector d, the mean square relative displacement is σ² = d·U₁·d + d·U₂·d − 2⟨(d·u₁)(d·u₂)⟩, where U is an atom's own mean square displacement and the last term is summed over all the phonons with their phases.

Polymorph F3 is an ensemble of orderings. This covers ordering F3-11 (P1, 36 atoms) and ordering F3-1 (P-6, 9 atoms), which stand for 84% and 15% of its weight at 300 K, each for itself and for any uncalculated orderings that are assigned to it.

### Ordering F3-11

The phonons are the learned potential's, from a supercell of 216 atoms and a mesh of 8×8×6 wave vectors. Distances are those of its static structure, with no thermal expansion.

#### Near contacts

Each row is a set of contacts that symmetry makes equal, in the first shell of its two elements. Two elements are listed if their shortest distance is within 1.25 times the larger of their nearest-neighbour distances. A shell ends at the widest gap in their distances that begins within 1.35 times the shortest. σ² is in Å². The last column is the share of the two atoms' separate motion at 300 K that their moving together removes.

| Pair | Length (Å) | In the primitive cell | σ² at 20 K | σ² at 100 K | σ² at 200 K | σ² at 300 K | σ² at 450 K | σ² at 600 K | Correlation |
| --- | --- | --- | --- | --- | --- | --- | --- | --- | --- |
| Cl–Cl | 3.373 | 1 | 0.0049 | 0.0061 | 0.0093 | 0.0130 | 0.0189 | 0.0249 | 40% |
| Cl–Cl | 3.383 | 1 | 0.0049 | 0.0061 | 0.0093 | 0.0131 | 0.0190 | 0.0251 | 39% |
| Cl–Cl | 3.394 | 1 | 0.0050 | 0.0062 | 0.0095 | 0.0134 | 0.0194 | 0.0256 | 38% |
| Cl–Cl | 3.436 | 1 | 0.0052 | 0.0066 | 0.0102 | 0.0144 | 0.0210 | 0.0277 | 38% |
| Cl–Cl | 3.446 | 1 | 0.0052 | 0.0066 | 0.0104 | 0.0146 | 0.0213 | 0.0282 | 37% |
| Cl–Cl | 3.447 | 1 | 0.0052 | 0.0067 | 0.0105 | 0.0148 | 0.0216 | 0.0285 | 38% |
| Cl–Cl | 3.451 | 1 | 0.0052 | 0.0067 | 0.0104 | 0.0146 | 0.0214 | 0.0282 | 37% |
| Cl–Cl | 3.454 | 1 | 0.0052 | 0.0067 | 0.0104 | 0.0147 | 0.0214 | 0.0282 | 37% |
| Cl–Cl | 3.454 | 1 | 0.0052 | 0.0067 | 0.0104 | 0.0147 | 0.0214 | 0.0283 | 37% |
| Cl–Cl | 3.491 | 1 | 0.0055 | 0.0071 | 0.0112 | 0.0159 | 0.0232 | 0.0306 | 38% |
| Cl–Cl | 3.504 | 1 | 0.0055 | 0.0072 | 0.0114 | 0.0162 | 0.0237 | 0.0313 | 37% |
| Cl–Cl | 3.528 | 1 | 0.0055 | 0.0073 | 0.0116 | 0.0164 | 0.0240 | 0.0317 | 35% |
| Br–Cl | 3.463 | 1 | 0.0045 | 0.0060 | 0.0099 | 0.0141 | 0.0207 | 0.0274 | 48% |
| Br–Cl | 3.473 | 1 | 0.0045 | 0.0062 | 0.0101 | 0.0145 | 0.0213 | 0.0281 | 48% |
| Br–Cl | 3.481 | 1 | 0.0045 | 0.0062 | 0.0102 | 0.0146 | 0.0214 | 0.0283 | 47% |
| Br–Cl | 3.482 | 1 | 0.0045 | 0.0062 | 0.0102 | 0.0147 | 0.0216 | 0.0285 | 48% |
| Br–Cl | 3.483 | 1 | 0.0045 | 0.0061 | 0.0100 | 0.0144 | 0.0211 | 0.0279 | 47% |
| Br–Cl | 3.484 | 1 | 0.0045 | 0.0062 | 0.0101 | 0.0145 | 0.0213 | 0.0282 | 48% |
| Br–Cl | 3.517 | 1 | 0.0046 | 0.0064 | 0.0105 | 0.0151 | 0.0222 | 0.0294 | 43% |
| Br–Cl | 3.524 | 1 | 0.0046 | 0.0064 | 0.0106 | 0.0153 | 0.0225 | 0.0298 | 43% |
| Br–Cl | 3.534 | 1 | 0.0047 | 0.0066 | 0.0109 | 0.0157 | 0.0231 | 0.0306 | 42% |
| Br–Cl | 3.544 | 1 | 0.0046 | 0.0065 | 0.0108 | 0.0155 | 0.0228 | 0.0302 | 42% |
| Br–Cl | 3.546 | 1 | 0.0047 | 0.0066 | 0.0110 | 0.0158 | 0.0233 | 0.0308 | 42% |
| Br–Cl | 3.548 | 1 | 0.0048 | 0.0068 | 0.0114 | 0.0164 | 0.0241 | 0.0319 | 42% |
| Br–Cl | 3.548 | 1 | 0.0047 | 0.0066 | 0.0109 | 0.0157 | 0.0231 | 0.0305 | 42% |
| Br–Cl | 3.550 | 1 | 0.0047 | 0.0066 | 0.0111 | 0.0159 | 0.0235 | 0.0311 | 44% |
| Br–Cl | 3.550 | 1 | 0.0047 | 0.0066 | 0.0110 | 0.0159 | 0.0233 | 0.0309 | 42% |
| Br–Cl | 3.551 | 1 | 0.0047 | 0.0066 | 0.0111 | 0.0160 | 0.0235 | 0.0311 | 42% |
| Br–Cl | 3.552 | 1 | 0.0047 | 0.0066 | 0.0111 | 0.0160 | 0.0235 | 0.0311 | 42% |
| Br–Cl | 3.552 | 1 | 0.0047 | 0.0067 | 0.0111 | 0.0160 | 0.0235 | 0.0311 | 42% |
| Br–Cl | 3.554 | 1 | 0.0047 | 0.0065 | 0.0109 | 0.0156 | 0.0230 | 0.0305 | 41% |
| Br–Cl | 3.559 | 1 | 0.0048 | 0.0068 | 0.0114 | 0.0164 | 0.0241 | 0.0319 | 41% |
| Br–Cl | 3.561 | 1 | 0.0048 | 0.0068 | 0.0114 | 0.0164 | 0.0242 | 0.0320 | 41% |
| Br–Cl | 3.567 | 1 | 0.0048 | 0.0067 | 0.0113 | 0.0162 | 0.0239 | 0.0316 | 41% |
| Br–Cl | 3.569 | 1 | 0.0047 | 0.0067 | 0.0111 | 0.0160 | 0.0236 | 0.0312 | 41% |
| Br–Cl | 3.570 | 1 | 0.0048 | 0.0068 | 0.0113 | 0.0163 | 0.0240 | 0.0318 | 41% |
| Br–Cl | 3.573 | 1 | 0.0049 | 0.0070 | 0.0117 | 0.0169 | 0.0250 | 0.0331 | 43% |
| Br–Cl | 3.574 | 1 | 0.0048 | 0.0069 | 0.0116 | 0.0167 | 0.0246 | 0.0326 | 40% |
| Br–Cl | 3.578 | 1 | 0.0049 | 0.0070 | 0.0119 | 0.0171 | 0.0252 | 0.0334 | 42% |
| Br–Cl | 3.579 | 1 | 0.0050 | 0.0073 | 0.0123 | 0.0178 | 0.0262 | 0.0347 | 45% |
| Br–Cl | 3.586 | 1 | 0.0050 | 0.0073 | 0.0123 | 0.0178 | 0.0263 | 0.0348 | 43% |
| Br–Cl | 3.598 | 1 | 0.0047 | 0.0067 | 0.0112 | 0.0161 | 0.0237 | 0.0314 | 38% |
| Br–Cl | 3.599 | 1 | 0.0050 | 0.0073 | 0.0123 | 0.0178 | 0.0263 | 0.0349 | 42% |
| Br–Cl | 3.601 | 1 | 0.0047 | 0.0068 | 0.0114 | 0.0164 | 0.0241 | 0.0320 | 38% |
| Br–Cl | 3.601 | 1 | 0.0049 | 0.0071 | 0.0119 | 0.0172 | 0.0253 | 0.0336 | 40% |
| Br–Cl | 3.602 | 1 | 0.0050 | 0.0072 | 0.0122 | 0.0177 | 0.0261 | 0.0345 | 41% |
| Br–Cl | 3.605 | 1 | 0.0047 | 0.0067 | 0.0112 | 0.0162 | 0.0239 | 0.0316 | 37% |
| Br–Cl | 3.606 | 1 | 0.0047 | 0.0068 | 0.0113 | 0.0163 | 0.0241 | 0.0319 | 37% |
| Br–Cl | 3.613 | 1 | 0.0050 | 0.0072 | 0.0122 | 0.0176 | 0.0259 | 0.0343 | 39% |
| Br–Cl | 3.617 | 1 | 0.0051 | 0.0077 | 0.0131 | 0.0190 | 0.0281 | 0.0372 | 44% |
| Br–Cl | 3.622 | 1 | 0.0051 | 0.0074 | 0.0127 | 0.0183 | 0.0270 | 0.0358 | 41% |
| Br–Cl | 3.624 | 1 | 0.0048 | 0.0069 | 0.0117 | 0.0168 | 0.0248 | 0.0329 | 36% |
| Br–Cl | 3.626 | 1 | 0.0048 | 0.0068 | 0.0114 | 0.0165 | 0.0243 | 0.0322 | 36% |
| Br–Cl | 3.627 | 1 | 0.0049 | 0.0071 | 0.0120 | 0.0174 | 0.0256 | 0.0339 | 34% |
| Br–Cl | 3.627 | 1 | 0.0050 | 0.0072 | 0.0122 | 0.0176 | 0.0260 | 0.0344 | 38% |
| Br–Cl | 3.634 | 1 | 0.0052 | 0.0078 | 0.0133 | 0.0192 | 0.0284 | 0.0376 | 42% |
| Br–Cl | 3.635 | 1 | 0.0049 | 0.0071 | 0.0119 | 0.0171 | 0.0253 | 0.0335 | 36% |
| Br–Cl | 3.636 | 1 | 0.0049 | 0.0071 | 0.0120 | 0.0173 | 0.0255 | 0.0337 | 35% |
| Br–Cl | 3.637 | 1 | 0.0049 | 0.0072 | 0.0121 | 0.0175 | 0.0258 | 0.0342 | 35% |
| Br–Cl | 3.642 | 1 | 0.0049 | 0.0071 | 0.0120 | 0.0174 | 0.0257 | 0.0340 | 34% |
| Br–Cl | 3.642 | 1 | 0.0049 | 0.0072 | 0.0121 | 0.0175 | 0.0257 | 0.0341 | 34% |
| Br–Cl | 3.642 | 1 | 0.0052 | 0.0078 | 0.0134 | 0.0195 | 0.0288 | 0.0381 | 42% |
| Br–Cl | 3.644 | 1 | 0.0051 | 0.0076 | 0.0129 | 0.0186 | 0.0275 | 0.0364 | 40% |
| Br–Cl | 3.645 | 1 | 0.0051 | 0.0076 | 0.0129 | 0.0187 | 0.0275 | 0.0365 | 40% |
| Br–Cl | 3.647 | 1 | 0.0052 | 0.0077 | 0.0132 | 0.0191 | 0.0282 | 0.0374 | 41% |
| Br–Cl | 3.655 | 1 | 0.0052 | 0.0079 | 0.0135 | 0.0196 | 0.0290 | 0.0385 | 41% |
| Br–Cl | 3.661 | 1 | 0.0050 | 0.0073 | 0.0124 | 0.0179 | 0.0265 | 0.0351 | 35% |
| Br–Cl | 3.661 | 1 | 0.0049 | 0.0072 | 0.0122 | 0.0177 | 0.0261 | 0.0345 | 33% |
| Br–Cl | 3.667 | 1 | 0.0051 | 0.0075 | 0.0127 | 0.0184 | 0.0271 | 0.0360 | 35% |
| Br–Cl | 3.672 | 1 | 0.0050 | 0.0074 | 0.0125 | 0.0181 | 0.0268 | 0.0355 | 34% |
| Br–Cl | 3.677 | 1 | 0.0050 | 0.0075 | 0.0127 | 0.0183 | 0.0271 | 0.0359 | 34% |
| Br–Cl | 3.679 | 1 | 0.0050 | 0.0075 | 0.0127 | 0.0184 | 0.0272 | 0.0360 | 35% |
| Br–Cl | 3.681 | 1 | 0.0051 | 0.0075 | 0.0127 | 0.0184 | 0.0271 | 0.0360 | 34% |
| Br–Cl | 3.683 | 1 | 0.0051 | 0.0077 | 0.0131 | 0.0190 | 0.0280 | 0.0372 | 35% |
| Br–Cl | 3.696 | 1 | 0.0051 | 0.0076 | 0.0129 | 0.0187 | 0.0276 | 0.0365 | 32% |
| Br–Cl | 3.697 | 1 | 0.0051 | 0.0077 | 0.0131 | 0.0189 | 0.0280 | 0.0371 | 32% |
| Br–Cl | 3.699 | 1 | 0.0051 | 0.0077 | 0.0132 | 0.0191 | 0.0281 | 0.0373 | 35% |
| Br–Cl | 3.703 | 1 | 0.0052 | 0.0079 | 0.0136 | 0.0197 | 0.0292 | 0.0387 | 34% |
| Br–Cl | 3.714 | 1 | 0.0053 | 0.0080 | 0.0137 | 0.0198 | 0.0293 | 0.0388 | 34% |
| Br–Cl | 3.716 | 1 | 0.0050 | 0.0075 | 0.0127 | 0.0184 | 0.0272 | 0.0361 | 31% |
| Br–Cl | 3.716 | 1 | 0.0052 | 0.0078 | 0.0133 | 0.0193 | 0.0286 | 0.0379 | 34% |
| Br–Cl | 3.722 | 1 | 0.0053 | 0.0080 | 0.0136 | 0.0198 | 0.0293 | 0.0388 | 35% |
| Br–Cl | 3.740 | 1 | 0.0053 | 0.0081 | 0.0139 | 0.0202 | 0.0298 | 0.0395 | 34% |
| Br–Cl | 3.743 | 1 | 0.0052 | 0.0078 | 0.0133 | 0.0193 | 0.0286 | 0.0379 | 31% |
| Sr–Cl | 2.962 | 1 | 0.0041 | 0.0053 | 0.0084 | 0.0120 | 0.0175 | 0.0232 | 53% |
| Sr–Cl | 2.972 | 1 | 0.0042 | 0.0055 | 0.0088 | 0.0126 | 0.0185 | 0.0245 | 52% |
| Sr–Cl | 2.974 | 1 | 0.0041 | 0.0054 | 0.0087 | 0.0124 | 0.0182 | 0.0241 | 51% |
| Sr–Cl | 2.981 | 1 | 0.0042 | 0.0057 | 0.0092 | 0.0131 | 0.0193 | 0.0255 | 51% |
| Sr–Cl | 2.981 | 1 | 0.0043 | 0.0057 | 0.0093 | 0.0132 | 0.0194 | 0.0257 | 52% |
| Sr–Cl | 2.984 | 1 | 0.0042 | 0.0056 | 0.0091 | 0.0130 | 0.0191 | 0.0253 | 50% |
| Sr–Cl | 2.985 | 1 | 0.0042 | 0.0056 | 0.0091 | 0.0130 | 0.0191 | 0.0253 | 50% |
| Sr–Cl | 2.987 | 1 | 0.0043 | 0.0057 | 0.0093 | 0.0133 | 0.0195 | 0.0258 | 51% |
| Sr–Cl | 2.987 | 1 | 0.0043 | 0.0057 | 0.0093 | 0.0132 | 0.0194 | 0.0257 | 50% |
| Sr–Cl | 2.993 | 1 | 0.0043 | 0.0058 | 0.0095 | 0.0136 | 0.0200 | 0.0265 | 49% |
| Sr–Cl | 2.994 | 1 | 0.0044 | 0.0060 | 0.0097 | 0.0140 | 0.0205 | 0.0272 | 49% |
| Sr–Cl | 2.998 | 1 | 0.0044 | 0.0059 | 0.0097 | 0.0140 | 0.0205 | 0.0271 | 49% |
| Sr–Cl | 3.002 | 1 | 0.0043 | 0.0056 | 0.0091 | 0.0130 | 0.0191 | 0.0253 | 47% |
| Sr–Cl | 3.005 | 1 | 0.0043 | 0.0057 | 0.0093 | 0.0133 | 0.0196 | 0.0259 | 48% |
| Sr–Cl | 3.006 | 1 | 0.0043 | 0.0057 | 0.0093 | 0.0132 | 0.0194 | 0.0257 | 47% |
| Sr–Cl | 3.013 | 1 | 0.0043 | 0.0058 | 0.0095 | 0.0136 | 0.0199 | 0.0263 | 46% |
| Sr–Cl | 3.018 | 1 | 0.0044 | 0.0059 | 0.0097 | 0.0139 | 0.0204 | 0.0270 | 47% |
| Sr–Cl | 3.019 | 1 | 0.0044 | 0.0059 | 0.0097 | 0.0139 | 0.0204 | 0.0270 | 46% |
| Sr–Cl | 3.020 | 1 | 0.0044 | 0.0059 | 0.0097 | 0.0139 | 0.0204 | 0.0270 | 45% |
| Sr–Cl | 3.023 | 1 | 0.0044 | 0.0060 | 0.0098 | 0.0141 | 0.0207 | 0.0273 | 46% |
| Sr–Cl | 3.028 | 1 | 0.0044 | 0.0060 | 0.0099 | 0.0142 | 0.0208 | 0.0276 | 44% |
| Sr–Cl | 3.030 | 1 | 0.0045 | 0.0061 | 0.0100 | 0.0143 | 0.0210 | 0.0278 | 44% |
| Sr–Cl | 3.031 | 1 | 0.0045 | 0.0061 | 0.0101 | 0.0145 | 0.0213 | 0.0282 | 43% |
| Sr–Cl | 3.031 | 1 | 0.0045 | 0.0061 | 0.0100 | 0.0144 | 0.0211 | 0.0280 | 44% |
| Sr–Cl | 3.032 | 1 | 0.0045 | 0.0062 | 0.0102 | 0.0146 | 0.0215 | 0.0285 | 44% |
| Sr–Cl | 3.035 | 1 | 0.0045 | 0.0062 | 0.0102 | 0.0147 | 0.0216 | 0.0286 | 43% |
| Sr–Cl | 3.035 | 1 | 0.0045 | 0.0062 | 0.0103 | 0.0147 | 0.0217 | 0.0287 | 44% |
| Sr–Cl | 3.038 | 1 | 0.0045 | 0.0062 | 0.0103 | 0.0148 | 0.0218 | 0.0288 | 44% |
| Sr–Cl | 3.039 | 1 | 0.0045 | 0.0062 | 0.0103 | 0.0148 | 0.0218 | 0.0289 | 45% |
| Sr–Cl | 3.046 | 1 | 0.0045 | 0.0063 | 0.0104 | 0.0150 | 0.0220 | 0.0291 | 43% |
| Sr–Cl | 3.049 | 1 | 0.0046 | 0.0065 | 0.0108 | 0.0155 | 0.0229 | 0.0303 | 42% |
| Sr–Cl | 3.053 | 1 | 0.0046 | 0.0065 | 0.0108 | 0.0155 | 0.0229 | 0.0303 | 41% |
| Sr–Cl | 3.058 | 1 | 0.0047 | 0.0067 | 0.0111 | 0.0161 | 0.0237 | 0.0313 | 39% |
| Sr–Cl | 3.060 | 1 | 0.0047 | 0.0066 | 0.0111 | 0.0159 | 0.0235 | 0.0311 | 39% |
| Sr–Cl | 3.069 | 1 | 0.0047 | 0.0068 | 0.0114 | 0.0165 | 0.0243 | 0.0323 | 39% |
| Sr–Cl | 3.069 | 1 | 0.0047 | 0.0068 | 0.0114 | 0.0164 | 0.0242 | 0.0320 | 39% |
| Ba–Cl | 3.050 | 1 | 0.0034 | 0.0042 | 0.0065 | 0.0092 | 0.0135 | 0.0178 | 57% |
| Ba–Cl | 3.052 | 1 | 0.0034 | 0.0042 | 0.0066 | 0.0093 | 0.0136 | 0.0179 | 57% |
| Ba–Cl | 3.063 | 1 | 0.0035 | 0.0044 | 0.0069 | 0.0097 | 0.0142 | 0.0187 | 55% |
| Ba–Cl | 3.064 | 1 | 0.0035 | 0.0044 | 0.0069 | 0.0098 | 0.0144 | 0.0190 | 56% |
| Ba–Cl | 3.066 | 1 | 0.0035 | 0.0044 | 0.0069 | 0.0098 | 0.0143 | 0.0189 | 56% |
| Ba–Cl | 3.071 | 1 | 0.0035 | 0.0045 | 0.0071 | 0.0101 | 0.0148 | 0.0195 | 56% |
| Ba–Cl | 3.073 | 1 | 0.0035 | 0.0045 | 0.0071 | 0.0101 | 0.0148 | 0.0196 | 54% |
| Ba–Cl | 3.075 | 1 | 0.0035 | 0.0045 | 0.0072 | 0.0102 | 0.0149 | 0.0197 | 54% |
| Ba–Cl | 3.075 | 1 | 0.0035 | 0.0045 | 0.0070 | 0.0100 | 0.0146 | 0.0193 | 54% |
| Ba–Cl | 3.082 | 1 | 0.0035 | 0.0045 | 0.0072 | 0.0102 | 0.0149 | 0.0197 | 54% |
| Ba–Cl | 3.082 | 1 | 0.0036 | 0.0046 | 0.0073 | 0.0104 | 0.0152 | 0.0201 | 54% |
| Ba–Cl | 3.084 | 1 | 0.0036 | 0.0047 | 0.0074 | 0.0105 | 0.0154 | 0.0204 | 55% |
| Sr–Br | 3.215 | 1 | 0.0038 | 0.0061 | 0.0109 | 0.0159 | 0.0236 | 0.0313 | 40% |
| Sr–Br | 3.218 | 1 | 0.0038 | 0.0062 | 0.0110 | 0.0161 | 0.0238 | 0.0316 | 40% |
| Sr–Br | 3.227 | 1 | 0.0038 | 0.0063 | 0.0113 | 0.0165 | 0.0245 | 0.0325 | 39% |
| Sr–Br | 3.230 | 1 | 0.0039 | 0.0064 | 0.0115 | 0.0168 | 0.0249 | 0.0331 | 39% |
| Sr–Br | 3.235 | 1 | 0.0039 | 0.0065 | 0.0117 | 0.0171 | 0.0254 | 0.0337 | 38% |
| Sr–Br | 3.237 | 1 | 0.0041 | 0.0071 | 0.0128 | 0.0188 | 0.0279 | 0.0370 | 34% |
| Sr–Br | 3.238 | 1 | 0.0039 | 0.0065 | 0.0116 | 0.0171 | 0.0253 | 0.0336 | 37% |
| Sr–Br | 3.245 | 1 | 0.0040 | 0.0067 | 0.0120 | 0.0176 | 0.0262 | 0.0348 | 36% |
| Sr–Br | 3.246 | 1 | 0.0040 | 0.0067 | 0.0121 | 0.0178 | 0.0264 | 0.0351 | 35% |
| Sr–Br | 3.247 | 1 | 0.0040 | 0.0067 | 0.0120 | 0.0176 | 0.0261 | 0.0346 | 36% |
| Sr–Br | 3.248 | 1 | 0.0041 | 0.0072 | 0.0130 | 0.0191 | 0.0285 | 0.0378 | 32% |
| Sr–Br | 3.252 | 1 | 0.0040 | 0.0069 | 0.0125 | 0.0183 | 0.0272 | 0.0361 | 35% |
| Sr–Br | 3.253 | 1 | 0.0041 | 0.0072 | 0.0131 | 0.0192 | 0.0285 | 0.0379 | 30% |
| Sr–Br | 3.260 | 1 | 0.0041 | 0.0070 | 0.0127 | 0.0187 | 0.0277 | 0.0368 | 33% |
| Sr–Br | 3.263 | 1 | 0.0045 | 0.0084 | 0.0154 | 0.0228 | 0.0339 | 0.0451 | 29% |
| Sr–Br | 3.265 | 1 | 0.0041 | 0.0071 | 0.0127 | 0.0187 | 0.0278 | 0.0370 | 34% |
| Sr–Br | 3.267 | 1 | 0.0043 | 0.0076 | 0.0137 | 0.0202 | 0.0300 | 0.0399 | 29% |
| Sr–Br | 3.269 | 1 | 0.0043 | 0.0077 | 0.0139 | 0.0205 | 0.0305 | 0.0405 | 28% |
| Sr–Br | 3.270 | 1 | 0.0043 | 0.0078 | 0.0142 | 0.0209 | 0.0311 | 0.0414 | 28% |
| Sr–Br | 3.271 | 1 | 0.0043 | 0.0078 | 0.0142 | 0.0208 | 0.0310 | 0.0412 | 28% |
| Sr–Br | 3.274 | 1 | 0.0043 | 0.0077 | 0.0140 | 0.0206 | 0.0306 | 0.0407 | 27% |
| Sr–Br | 3.286 | 1 | 0.0044 | 0.0080 | 0.0146 | 0.0215 | 0.0320 | 0.0425 | 26% |
| Sr–Br | 3.292 | 1 | 0.0045 | 0.0083 | 0.0151 | 0.0223 | 0.0331 | 0.0441 | 24% |
| Sr–Br | 3.295 | 1 | 0.0044 | 0.0082 | 0.0149 | 0.0220 | 0.0327 | 0.0435 | 25% |
| Sr–Br | 3.297 | 1 | 0.0049 | 0.0095 | 0.0177 | 0.0261 | 0.0389 | 0.0517 | 23% |
| Sr–Br | 3.302 | 1 | 0.0047 | 0.0091 | 0.0168 | 0.0248 | 0.0369 | 0.0491 | 21% |
| Sr–Br | 3.304 | 1 | 0.0045 | 0.0083 | 0.0152 | 0.0223 | 0.0332 | 0.0442 | 24% |
| Sr–Br | 3.308 | 1 | 0.0048 | 0.0092 | 0.0170 | 0.0250 | 0.0373 | 0.0496 | 21% |
| Sr–Br | 3.313 | 1 | 0.0048 | 0.0094 | 0.0174 | 0.0257 | 0.0383 | 0.0509 | 21% |
| Sr–Br | 3.324 | 1 | 0.0050 | 0.0098 | 0.0182 | 0.0270 | 0.0402 | 0.0535 | 19% |
| Sr–Br | 3.324 | 1 | 0.0050 | 0.0101 | 0.0188 | 0.0279 | 0.0415 | 0.0552 | 18% |
| Sr–Br | 3.330 | 1 | 0.0050 | 0.0099 | 0.0185 | 0.0273 | 0.0407 | 0.0541 | 17% |
| Sr–Br | 3.335 | 1 | 0.0051 | 0.0104 | 0.0195 | 0.0288 | 0.0430 | 0.0572 | 16% |
| Sr–Br | 3.339 | 1 | 0.0052 | 0.0108 | 0.0201 | 0.0298 | 0.0444 | 0.0590 | 14% |
| Sr–Br | 3.349 | 1 | 0.0051 | 0.0103 | 0.0192 | 0.0285 | 0.0424 | 0.0564 | 14% |
| Sr–Br | 3.378 | 1 | 0.0053 | 0.0111 | 0.0209 | 0.0309 | 0.0461 | 0.0614 | 11% |
| Ba–Br | 3.303 | 1 | 0.0031 | 0.0050 | 0.0089 | 0.0131 | 0.0194 | 0.0257 | 44% |
| Ba–Br | 3.305 | 1 | 0.0031 | 0.0049 | 0.0087 | 0.0127 | 0.0189 | 0.0251 | 44% |
| Ba–Br | 3.306 | 1 | 0.0031 | 0.0050 | 0.0088 | 0.0129 | 0.0191 | 0.0254 | 44% |
| Ba–Br | 3.310 | 1 | 0.0031 | 0.0050 | 0.0089 | 0.0131 | 0.0194 | 0.0257 | 43% |
| Ba–Br | 3.314 | 1 | 0.0031 | 0.0050 | 0.0090 | 0.0131 | 0.0194 | 0.0258 | 43% |
| Ba–Br | 3.317 | 1 | 0.0031 | 0.0051 | 0.0090 | 0.0131 | 0.0195 | 0.0259 | 43% |
| Ba–Br | 3.319 | 1 | 0.0031 | 0.0051 | 0.0091 | 0.0133 | 0.0198 | 0.0263 | 43% |
| Ba–Br | 3.326 | 1 | 0.0032 | 0.0052 | 0.0093 | 0.0136 | 0.0202 | 0.0269 | 42% |
| Ba–Br | 3.328 | 1 | 0.0032 | 0.0052 | 0.0093 | 0.0137 | 0.0203 | 0.0270 | 40% |
| Ba–Br | 3.331 | 1 | 0.0032 | 0.0053 | 0.0095 | 0.0139 | 0.0206 | 0.0273 | 41% |
| Ba–Br | 3.335 | 1 | 0.0033 | 0.0056 | 0.0101 | 0.0148 | 0.0220 | 0.0292 | 42% |
| Ba–Br | 3.338 | 1 | 0.0033 | 0.0055 | 0.0098 | 0.0144 | 0.0214 | 0.0284 | 39% |
| Ba–Br | 3.345 | 1 | 0.0034 | 0.0058 | 0.0105 | 0.0154 | 0.0229 | 0.0304 | 39% |
| Ba–Br | 3.352 | 1 | 0.0034 | 0.0059 | 0.0106 | 0.0156 | 0.0232 | 0.0308 | 39% |
| Ba–Br | 3.352 | 1 | 0.0033 | 0.0055 | 0.0100 | 0.0146 | 0.0217 | 0.0288 | 38% |
| Ba–Br | 3.352 | 1 | 0.0034 | 0.0059 | 0.0107 | 0.0157 | 0.0234 | 0.0310 | 38% |
| Ba–Br | 3.352 | 1 | 0.0034 | 0.0058 | 0.0104 | 0.0152 | 0.0226 | 0.0301 | 38% |
| Ba–Br | 3.358 | 1 | 0.0034 | 0.0059 | 0.0107 | 0.0157 | 0.0233 | 0.0310 | 38% |
| Ba–Br | 3.360 | 1 | 0.0034 | 0.0059 | 0.0106 | 0.0155 | 0.0231 | 0.0307 | 38% |
| Ba–Br | 3.363 | 1 | 0.0035 | 0.0061 | 0.0110 | 0.0161 | 0.0239 | 0.0318 | 37% |
| Ba–Br | 3.375 | 1 | 0.0035 | 0.0062 | 0.0113 | 0.0166 | 0.0247 | 0.0328 | 35% |
| Ba–Br | 3.381 | 1 | 0.0036 | 0.0064 | 0.0116 | 0.0170 | 0.0253 | 0.0337 | 36% |
| Ba–Br | 3.387 | 1 | 0.0036 | 0.0065 | 0.0118 | 0.0173 | 0.0257 | 0.0342 | 34% |
| Ba–Br | 3.394 | 1 | 0.0036 | 0.0066 | 0.0121 | 0.0178 | 0.0264 | 0.0351 | 32% |

Where a shell is narrow, a measurement sees its thermal σ² and the static variance of its lengths added together. By kind, and split at any gap of over 0.2 Å, these are:

| Pair | Contacts in the primitive cell | Mean length (Å) | Static variance (Å²) | Thermal σ² at 20 K (Å²) | At 300 K | Range of lengths (Å) | Range of σ² at 300 K |
| --- | --- | --- | --- | --- | --- | --- | --- |
| Cl–Cl | 12 | 3.447 | 0.0020 | 0.0052 | 0.0147 | 3.373 to 3.528 | 0.0130 to 0.0164 |
| Br–Cl | 72 | 3.608 | 0.0047 | 0.0049 | 0.0172 | 3.463 to 3.743 | 0.0141 to 0.0202 |
| Sr–Cl | 36 | 3.017 | 0.0008 | 0.0044 | 0.0141 | 2.962 to 3.069 | 0.0120 to 0.0165 |
| Ba–Cl | 12 | 3.070 | 0.0001 | 0.0035 | 0.0100 | 3.050 to 3.084 | 0.0092 to 0.0105 |
| Sr–Br | 36 | 3.278 | 0.0016 | 0.0044 | 0.0217 | 3.215 to 3.378 | 0.0159 to 0.0309 |
| Ba–Br | 24 | 3.342 | 0.0007 | 0.0033 | 0.0148 | 3.303 to 3.394 | 0.0127 to 0.0178 |

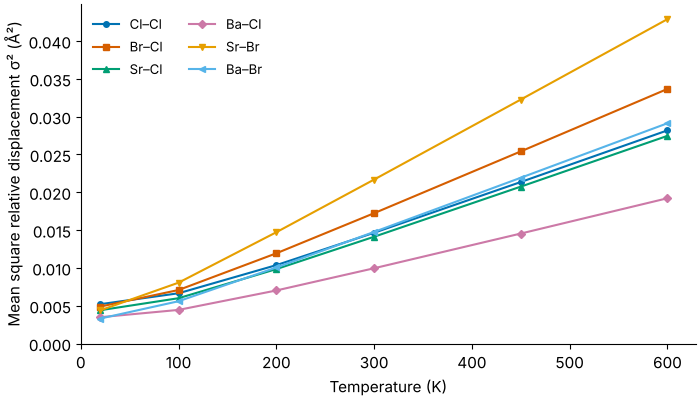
The mean σ² of each kind of near contact in ordering F3-11. A stiff bond has a small value that rises slowly.

#### Pair distribution

Every pair within 13.5 Å adds a Gaussian of variance σ² at its distance. With ρᵢⱼ(r) the pairs of two elements per Å and per atom, each counted from both of its atoms, ρ the atoms per Å³ and w an element's weight, G(r) = Σ wᵢ·wⱼ·ρᵢⱼ(r)/(⟨w⟩²·r) − 4πr·ρ. Here ρ = 1/27.739. For X-rays w is taken as the atomic number, and for neutrons it is the natural element's scattering length in pymatgen's table. At 300 K, in 1/Å²:

| r (Å) | X-rays | neutrons |
| --- | --- | --- |
| 1.20 | −0.54 | −0.54 |
| 1.30 | −0.59 | −0.59 |
| 1.40 | −0.63 | −0.63 |
| 1.50 | −0.68 | −0.68 |
| 1.60 | −0.72 | −0.72 |
| 1.70 | −0.77 | −0.77 |
| 1.80 | −0.82 | −0.82 |
| 1.90 | −0.86 | −0.86 |
| 2.00 | −0.91 | −0.91 |
| 2.10 | −0.95 | −0.95 |
| 2.20 | −1.00 | −1.00 |
| 2.30 | −1.04 | −1.04 |
| 2.40 | −1.09 | −1.09 |
| 2.50 | −1.13 | −1.13 |
| 2.60 | −1.17 | −1.17 |
| 2.70 | −1.17 | −1.13 |
| 2.80 | −0.93 | −0.68 |
| 2.90 | −0.10 | 0.62 |
| 3.00 | 1.12 | 2.04 |
| 3.10 | 1.93 | 2.10 |
| 3.20 | 2.66 | 1.52 |
| 3.30 | 3.37 | 1.71 |
| 3.40 | 2.85 | 2.32 |
| 3.50 | 1.62 | 2.73 |
| 3.60 | 0.67 | 2.41 |
| 3.70 | −0.17 | 1.18 |
| 3.80 | −0.91 | −0.26 |
| 3.90 | −1.24 | −1.11 |
| 4.00 | −1.16 | −1.31 |
| 4.10 | −0.97 | −1.25 |
| 4.20 | −0.95 | −1.23 |
| 4.30 | −0.99 | −1.23 |
| 4.40 | −0.62 | −1.00 |
| 4.50 | 0.28 | −0.54 |
| 4.60 | 0.71 | −0.35 |
| 4.70 | 0.03 | −0.68 |
| 4.80 | −0.77 | −1.04 |
| 4.90 | −0.69 | −0.92 |
| 5.00 | 0.24 | −0.37 |
| 5.10 | 0.95 | 0.10 |
| 5.20 | 0.50 | 0.06 |
| 5.30 | −0.40 | −0.16 |
| 5.40 | −0.61 | −0.08 |
| 5.50 | −0.24 | 0.35 |
| 5.60 | −0.03 | 0.81 |
| 5.70 | −0.24 | 0.93 |
| 5.80 | −0.48 | 0.62 |
| 5.90 | −0.23 | 0.20 |
| 6.00 | 0.37 | −0.06 |
| 6.10 | 0.74 | −0.09 |
| 6.20 | 0.73 | 0.19 |
| 6.30 | 0.72 | 0.59 |
| 6.40 | 0.76 | 0.57 |
| 6.50 | 0.41 | −0.06 |
| 6.60 | −0.27 | −0.70 |
| 6.70 | −0.58 | −0.70 |
| 6.80 | −0.28 | −0.12 |
| 6.90 | 0.11 | 0.42 |
| 7.00 | 0.17 | 0.50 |
| 7.10 | 0.16 | 0.37 |
| 7.20 | 0.39 | 0.55 |
| 7.30 | 0.52 | 1.00 |
| 7.40 | 0.12 | 1.12 |
| 7.50 | −0.68 | 0.52 |
| 7.60 | −1.29 | −0.42 |
| 7.70 | −1.03 | −0.80 |
| 7.80 | 0.09 | −0.36 |
| 7.90 | 0.94 | 0.03 |
| 8.00 | 0.68 | −0.34 |

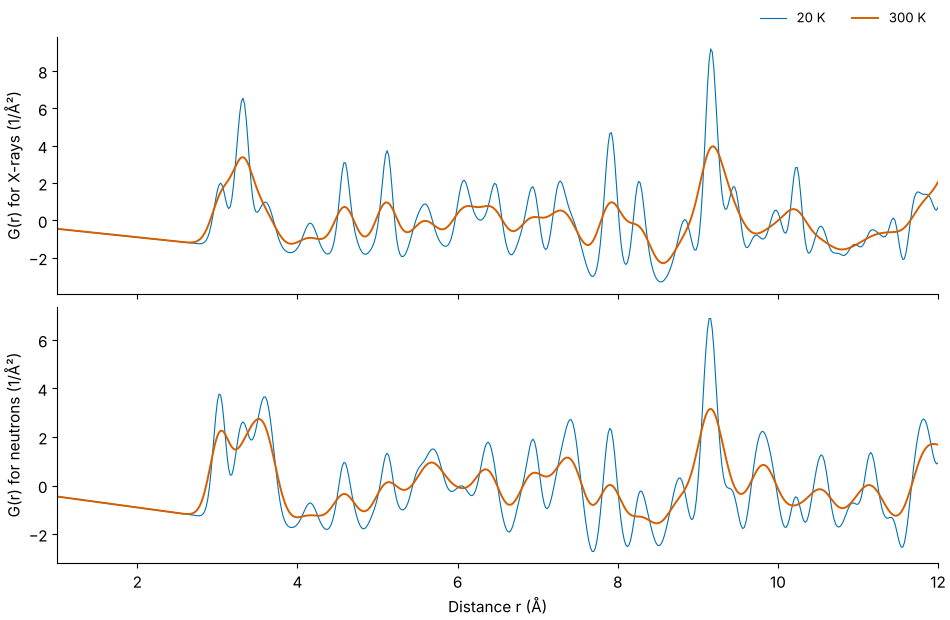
The reduced pair distribution function of ordering F3-11 at 20 and 300 K, weighted for X-rays and for neutrons. The peaks' widths come from harmonic vibration alone, with no instrument's blur.

#### Kinetic energies and isotopes

An atom's kinetic energy K is half of its share of every mode's energy, and its mean force constant is its mass times its mean square angular frequency. K exceeds the classical 3kT/2 by an amount that, when hot, goes as the force constant over the mass, so among one element's sites the stiffest draws the heavy isotopes most. Modes too soft to count elsewhere are given their classical energy here. For a nominal isotope one unit heavier than the element's mean mass m, whether or not it has one, ln β = (K/kT − 3/2)/(m + 1), to first order in the mass. For the first site below at 300 K that is (40.902/25.852 − 1.5)/(35.45 + 1) = 2.25×10⁻³. Between two phases at equilibrium the difference of their 1000 ln β is the vibrational part of the fractionation, per thousand. In the heaviest elements the nucleus's size matters more.

| Element | Atoms | Nearest neighbour (Å) | K at 20 K (meV) | K at 300 K | K at 600 K | Force constant (N/m) | 1000 ln β at 300 K | At 600 K |
| --- | --- | --- | --- | --- | --- | --- | --- | --- |
| Cl | 1 | 2.972 | 15.357 | 40.902 | 78.628 | 60 | 2.25 | 0.57 |
| Cl | 1 | 3.005 | 15.624 | 40.982 | 78.669 | 63 | 2.34 | 0.59 |
| Cl | 1 | 2.974 | 15.585 | 40.975 | 78.665 | 63 | 2.33 | 0.59 |
| Cl | 1 | 2.981 | 15.078 | 40.835 | 78.594 | 59 | 2.18 | 0.55 |
| Cl | 1 | 2.993 | 15.177 | 40.858 | 78.606 | 59 | 2.21 | 0.56 |
| Cl | 1 | 2.987 | 15.214 | 40.866 | 78.610 | 59 | 2.22 | 0.56 |
| Cl | 1 | 3.002 | 15.731 | 41.009 | 78.683 | 64 | 2.37 | 0.60 |
| Cl | 1 | 2.987 | 15.228 | 40.870 | 78.612 | 60 | 2.22 | 0.56 |
| Cl | 1 | 3.019 | 15.561 | 40.961 | 78.658 | 62 | 2.32 | 0.58 |
| Cl | 1 | 2.994 | 15.159 | 40.857 | 78.606 | 59 | 2.21 | 0.56 |
| Cl | 1 | 2.962 | 15.240 | 40.877 | 78.616 | 60 | 2.23 | 0.56 |
| Cl | 1 | 2.981 | 15.069 | 40.828 | 78.591 | 58 | 2.18 | 0.55 |
| Br | 1 | 3.215 | 8.784 | 39.500 | 77.919 | 46 | 0.35 | 0.09 |
| Br | 1 | 3.218 | 8.907 | 39.521 | 77.929 | 47 | 0.36 | 0.09 |
| Br | 1 | 3.252 | 8.892 | 39.510 | 77.923 | 47 | 0.35 | 0.09 |
| Br | 1 | 3.245 | 8.854 | 39.512 | 77.925 | 47 | 0.35 | 0.09 |
| Br | 1 | 3.238 | 8.784 | 39.497 | 77.917 | 46 | 0.34 | 0.09 |
| Br | 1 | 3.235 | 9.058 | 39.532 | 77.935 | 48 | 0.36 | 0.09 |
| Br | 1 | 3.265 | 9.029 | 39.528 | 77.933 | 48 | 0.36 | 0.09 |
| Br | 1 | 3.260 | 8.873 | 39.506 | 77.921 | 46 | 0.35 | 0.09 |
| Br | 1 | 3.227 | 8.857 | 39.512 | 77.925 | 47 | 0.35 | 0.09 |
| Br | 1 | 3.230 | 8.905 | 39.511 | 77.924 | 47 | 0.35 | 0.09 |
| Br | 1 | 3.246 | 9.050 | 39.532 | 77.935 | 48 | 0.36 | 0.09 |
| Br | 1 | 3.247 | 8.776 | 39.497 | 77.917 | 46 | 0.34 | 0.09 |
| Sr | 1 | 3.018 | 9.729 | 39.675 | 78.007 | 63 | 0.39 | 0.10 |
| Sr | 1 | 3.005 | 9.799 | 39.688 | 78.014 | 64 | 0.40 | 0.10 |
| Sr | 1 | 2.981 | 9.059 | 39.560 | 77.949 | 55 | 0.34 | 0.09 |
| Sr | 1 | 3.006 | 9.818 | 39.692 | 78.015 | 64 | 0.40 | 0.10 |
| Sr | 1 | 2.972 | 9.143 | 39.578 | 77.958 | 56 | 0.35 | 0.09 |
| Sr | 1 | 3.002 | 9.799 | 39.689 | 78.014 | 64 | 0.40 | 0.10 |
| Sr | 1 | 2.962 | 9.090 | 39.567 | 77.952 | 55 | 0.34 | 0.09 |
| Sr | 1 | 2.974 | 9.263 | 39.596 | 77.967 | 57 | 0.36 | 0.09 |
| Ba | 1 | 3.050 | 8.772 | 39.530 | 77.934 | 82 | 0.21 | 0.05 |
| Ba | 1 | 3.064 | 8.606 | 39.499 | 77.918 | 79 | 0.20 | 0.05 |
| Ba | 1 | 3.063 | 8.739 | 39.521 | 77.929 | 81 | 0.21 | 0.05 |
| Ba | 1 | 3.052 | 8.743 | 39.524 | 77.931 | 82 | 0.21 | 0.05 |

### Ordering F3-1

The phonons are the learned potential's, from a supercell of 216 atoms and a mesh of 16×10×10 wave vectors. Distances are those of its static structure, with no thermal expansion.

#### Near contacts

Each row is a set of contacts that symmetry makes equal, in the first shell of its two elements. Two elements are listed if their shortest distance is within 1.25 times the larger of their nearest-neighbour distances. A shell ends at the widest gap in their distances that begins within 1.35 times the shortest. σ² is in Å². The last column is the share of the two atoms' separate motion at 300 K that their moving together removes.

| Pair | Length (Å) | In the primitive cell | σ² at 20 K | σ² at 100 K | σ² at 200 K | σ² at 300 K | σ² at 450 K | σ² at 600 K | Correlation |
| --- | --- | --- | --- | --- | --- | --- | --- | --- | --- |
| Cl–Cl | 3.445 | 3 | 0.0052 | 0.0066 | 0.0102 | 0.0144 | 0.0210 | 0.0277 | 37% |
| Br–Cl | 3.539 | 6 | 0.0046 | 0.0064 | 0.0107 | 0.0153 | 0.0226 | 0.0299 | 42% |
| Br–Cl | 3.564 | 6 | 0.0048 | 0.0068 | 0.0114 | 0.0165 | 0.0242 | 0.0321 | 41% |
| Br–Cl | 3.720 | 6 | 0.0052 | 0.0077 | 0.0133 | 0.0192 | 0.0284 | 0.0376 | 33% |
| Sr–Cl | 2.980 | 3 | 0.0042 | 0.0055 | 0.0088 | 0.0126 | 0.0184 | 0.0243 | 49% |
| Sr–Cl | 3.031 | 6 | 0.0045 | 0.0061 | 0.0100 | 0.0143 | 0.0211 | 0.0279 | 44% |
| Ba–Cl | 3.074 | 3 | 0.0035 | 0.0045 | 0.0072 | 0.0102 | 0.0150 | 0.0198 | 54% |
| Br–Br | 4.055 | 3 | 0.0047 | 0.0088 | 0.0161 | 0.0237 | 0.0352 | 0.0469 | 22% |
| Br–Br | 4.264 | 3 | 0.0048 | 0.0089 | 0.0164 | 0.0242 | 0.0361 | 0.0480 | 18% |
| Br–Br | 4.574 | 3 | 0.0045 | 0.0081 | 0.0148 | 0.0218 | 0.0324 | 0.0431 | 19% |
| Sr–Br | 3.245 | 3 | 0.0040 | 0.0067 | 0.0119 | 0.0175 | 0.0260 | 0.0346 | 35% |
| Sr–Br | 3.273 | 6 | 0.0043 | 0.0075 | 0.0137 | 0.0202 | 0.0300 | 0.0398 | 28% |
| Ba–Br | 3.360 | 6 | 0.0035 | 0.0060 | 0.0109 | 0.0160 | 0.0238 | 0.0316 | 37% |

Where a shell is narrow, a measurement sees its thermal σ² and the static variance of its lengths added together. By kind, and split at any gap of over 0.2 Å, these are:

| Pair | Contacts in the primitive cell | Mean length (Å) | Static variance (Å²) | Thermal σ² at 20 K (Å²) | At 300 K | Range of lengths (Å) | Range of σ² at 300 K |
| --- | --- | --- | --- | --- | --- | --- | --- |
| Cl–Cl | 3 | 3.445 | 0.0000 | 0.0052 | 0.0144 | 3.445 to 3.445 | 0.0144 to 0.0144 |
| Br–Cl | 18 | 3.608 | 0.0064 | 0.0049 | 0.0170 | 3.539 to 3.720 | 0.0153 to 0.0192 |
| Sr–Cl | 9 | 3.014 | 0.0006 | 0.0044 | 0.0137 | 2.980 to 3.031 | 0.0126 to 0.0143 |
| Ba–Cl | 3 | 3.074 | 0.0000 | 0.0035 | 0.0102 | 3.074 to 3.074 | 0.0102 to 0.0102 |
| Br–Br from 4.05 Å | 3 | 4.055 | 0.0000 | 0.0047 | 0.0237 | 4.055 to 4.055 | 0.0237 to 0.0237 |
| Br–Br from 4.26 Å | 3 | 4.264 | 0.0000 | 0.0048 | 0.0242 | 4.264 to 4.264 | 0.0242 to 0.0242 |
| Br–Br from 4.57 Å | 3 | 4.574 | 0.0000 | 0.0045 | 0.0218 | 4.574 to 4.574 | 0.0218 to 0.0218 |
| Sr–Br | 9 | 3.264 | 0.0002 | 0.0042 | 0.0193 | 3.245 to 3.273 | 0.0175 to 0.0202 |
| Ba–Br | 6 | 3.360 | 0.0000 | 0.0035 | 0.0160 | 3.360 to 3.360 | 0.0160 to 0.0160 |

#### Pair distribution

Every pair within 13.5 Å adds a Gaussian of variance σ² at its distance. With ρᵢⱼ(r) the pairs of two elements per Å and per atom, each counted from both of its atoms, ρ the atoms per Å³ and w an element's weight, G(r) = Σ wᵢ·wⱼ·ρᵢⱼ(r)/(⟨w⟩²·r) − 4πr·ρ. Here ρ = 1/27.701. For X-rays w is taken as the atomic number, and for neutrons it is the natural element's scattering length in pymatgen's table. At 300 K, in 1/Å²:

| r (Å) | X-rays | neutrons |
| --- | --- | --- |
| 1.20 | −0.54 | −0.54 |
| 1.30 | −0.59 | −0.59 |
| 1.40 | −0.64 | −0.64 |
| 1.50 | −0.68 | −0.68 |
| 1.60 | −0.73 | −0.73 |
| 1.70 | −0.77 | −0.77 |
| 1.80 | −0.82 | −0.82 |
| 1.90 | −0.86 | −0.86 |
| 2.00 | −0.91 | −0.91 |
| 2.10 | −0.95 | −0.95 |
| 2.20 | −1.00 | −1.00 |
| 2.30 | −1.04 | −1.04 |
| 2.40 | −1.09 | −1.09 |
| 2.50 | −1.13 | −1.13 |
| 2.60 | −1.18 | −1.17 |
| 2.70 | −1.18 | −1.14 |
| 2.80 | −0.93 | −0.68 |
| 2.90 | −0.10 | 0.64 |
| 3.00 | 1.12 | 2.07 |
| 3.10 | 1.92 | 2.10 |
| 3.20 | 2.58 | 1.49 |
| 3.30 | 3.29 | 1.70 |
| 3.40 | 2.99 | 2.47 |
| 3.50 | 1.79 | 2.89 |
| 3.60 | 0.62 | 2.27 |
| 3.70 | −0.29 | 0.93 |
| 3.80 | −0.89 | −0.28 |
| 3.90 | −1.14 | −0.99 |
| 4.00 | −1.13 | −1.26 |
| 4.10 | −1.07 | −1.31 |
| 4.20 | −1.09 | −1.32 |
| 4.30 | −1.05 | −1.27 |
| 4.40 | −0.54 | −0.96 |
| 4.50 | 0.44 | −0.46 |
| 4.60 | 0.80 | −0.30 |
| 4.70 | 0.00 | −0.71 |
| 4.80 | −0.83 | −1.12 |
| 4.90 | −0.71 | −0.99 |
| 5.00 | 0.27 | −0.37 |
| 5.10 | 0.98 | 0.16 |
| 5.20 | 0.45 | 0.12 |
| 5.30 | −0.52 | −0.15 |
| 5.40 | −0.70 | −0.08 |
| 5.50 | −0.22 | 0.37 |
| 5.60 | 0.08 | 0.89 |
| 5.70 | −0.15 | 1.00 |
| 5.80 | −0.44 | 0.55 |
| 5.90 | −0.18 | 0.03 |
| 6.00 | 0.42 | −0.17 |
| 6.10 | 0.68 | −0.11 |
| 6.20 | 0.61 | 0.22 |
| 6.30 | 0.69 | 0.71 |
| 6.40 | 0.80 | 0.70 |
| 6.50 | 0.42 | −0.06 |
| 6.60 | −0.27 | −0.77 |
| 6.70 | −0.54 | −0.74 |
| 6.80 | −0.25 | −0.14 |
| 6.90 | 0.05 | 0.36 |
| 7.00 | 0.01 | 0.41 |
| 7.10 | 0.03 | 0.35 |
| 7.20 | 0.40 | 0.63 |
| 7.30 | 0.65 | 1.14 |
| 7.40 | 0.21 | 1.21 |
| 7.50 | −0.72 | 0.48 |
| 7.60 | −1.44 | −0.57 |
| 7.70 | −1.18 | −0.93 |
| 7.80 | 0.10 | −0.31 |
| 7.90 | 1.13 | 0.22 |
| 8.00 | 0.87 | −0.23 |

#### Kinetic energies and isotopes

An atom's kinetic energy K is half of its share of every mode's energy, and its mean force constant is its mass times its mean square angular frequency. K exceeds the classical 3kT/2 by an amount that, when hot, goes as the force constant over the mass, so among one element's sites the stiffest draws the heavy isotopes most. Modes too soft to count elsewhere are given their classical energy here. For a nominal isotope one unit heavier than the element's mean mass m, whether or not it has one, ln β = (K/kT − 3/2)/(m + 1), to first order in the mass. For the first site below at 300 K that is (40.910/25.852 − 1.5)/(35.45 + 1) = 2.26×10⁻³. Between two phases at equilibrium the difference of their 1000 ln β is the vibrational part of the fractionation, per thousand. In the heaviest elements the nucleus's size matters more.

| Element | Atoms | Nearest neighbour (Å) | K at 20 K (meV) | K at 300 K | K at 600 K | Force constant (N/m) | 1000 ln β at 300 K | At 600 K |
| --- | --- | --- | --- | --- | --- | --- | --- | --- |
| Cl | 3 | 2.980 | 15.378 | 40.910 | 78.632 | 61 | 2.26 | 0.57 |
| Br | 3 | 3.245 | 8.922 | 39.513 | 77.925 | 47 | 0.35 | 0.09 |
| Sr | 1 | 3.031 | 9.791 | 39.686 | 78.012 | 64 | 0.40 | 0.10 |
| Sr | 1 | 2.980 | 9.408 | 39.618 | 77.978 | 59 | 0.37 | 0.09 |
| Ba | 1 | 3.074 | 8.520 | 39.485 | 77.911 | 77 | 0.20 | 0.05 |

### Limits

As a test, six supercells were drawn from the harmonic phonons' own distribution of displacements, with zero-point motion. This is the rms force that the harmonic constants miss in them, as a share of the whole, at the first of 100, 300 and 600 K where it passes 40%. A large share need not shift an element's mean frequency much.

| T (K) | All atoms of ordering F3-11 | Cl | Br | Sr | Ba |
| --- | --- | --- | --- | --- | --- |
| 600 | 42% | 37% | 42% | 51% | 37% |

| T (K) | All atoms of ordering F3-1 | Cl | Br | Sr | Ba |
| --- | --- | --- | --- | --- | --- |
| 600 | 38% | 33% | 39% | 45% | 34% |

The motion is harmonic, so the peaks are symmetric. These values have no error bar of their own. In ordering F3-11 42% of the rms force at 600 K isn't harmonic, so its values at that temperature and above are rough. For Sr in ordering F3-1 45% of the rms force isn't harmonic at 600 K, so that element's motion is rough from there. No separate long-range electric term is added to the phonons, so the splitting of longitudinal from transverse optical modes is missing at Γ and rough near it. A shell ends at the widest gap in its distances that begins within 1.35 times the shortest. For loose contacts a small change of structure can move that end far, so their counts and means can't be compared between polymorphs. The Cl–Cl contacts stop at 3.528 Å, and the next is at 4.543 Å. The Br–Cl contacts stop at 3.743 Å, and the next is at 5.643 Å.

## Optical properties of BaSr2Br3Cl3 in polymorph F3

Values are weighted means over 2 orderings of this polymorph, ordering F3-11 (P1) (84%) and ordering F3-1 (P-6) (15%), which together stand for 99% of its weight at 300 K. Each one's share includes the orderings that it stands for, which have no DFT of their own.

### Ordering F3-11 (P1)

#### Set-up

The cell has 36 atoms, and these vectors in Å, which fix the axes x, y and z and all fractional coordinates: a₁ = (9.2087, -0.0055, 0.0043); a₂ = (-1.1624, 9.1351, 0.0020); a₃ = (-1.1417, -1.2937, 12.0461). The ground state is that of r²SCAN+rVV10 in VASP, at 600 eV on a 3×3×2 mesh, with 288 valence electrons.

```
       N       E                     dE             d eps       ncg     rms          rms(c)
DAV:   1    -0.589800908520E+03   -0.58980E+03   -0.77123E+00  3750   0.887E+00    0.190E+01
DAV:   2    -0.589854688158E+03   -0.53780E-01   -0.58698E-01  6225   0.377E+00    0.111E+01
DAV:   3    -0.589844149633E+03    0.10539E-01   -0.12817E-01  5025   0.103E+00    0.717E-01
DAV:   4    -0.589845651312E+03   -0.15017E-02   -0.36239E-02  4950   0.541E-01    0.666E-01
DAV:   5    -0.589845300755E+03    0.35056E-03   -0.29895E-03  5535   0.166E-01    0.448E-01
DAV:   6    -0.589845243377E+03    0.57378E-04   -0.75184E-04  5175   0.681E-02    0.174E-01
DAV:   7    -0.589845173054E+03    0.70324E-04   -0.60105E-04  5205   0.654E-02    0.291E-02
DAV:   8    -0.589845175050E+03   -0.19966E-05   -0.11674E-04  4575   0.325E-02    0.269E-02
DAV:   9    -0.589845168894E+03    0.61562E-05   -0.21024E-05  3075   0.171E-02
   1 F= -.58984517E+03 E0= -.58984517E+03  d E =-.656290E-25
```

Its density was then held while many empty bands were found on other meshes. ε₂ is the sum of the squared dipoles of all the vertical transitions at each energy, integrated by tetrahedra, and ε₁ follows from it by the Kramers–Kronig relation. This treats electrons and holes as independent, so it has no excitons, no local fields and no transitions that need a phonon. These are the optical run's main settings.

```
ENCUT = 600
NBANDS = 427
ISMEAR = -5
SIGMA = 0.03
METAGGA = R2SCAN
LUSE_VDW = True
BPARAM = 11.95
CPARAM = 0.0093
ICHARG = 11
LOPTICS = True
OMEGAMAX = 120
NEDOS = 12001
CSHIFT = 1e-06
```

#### Convergence

On the 2×2×2 mesh VASP's real part begins with the static tensor:

```
  frequency dependent      REAL DIELECTRIC FUNCTION (independent particle, no local field effects) density-density
     E(ev)        X           Y           Z          XY          YZ          ZX
    0.000000    3.567597    3.565414    3.560493   -0.007170    0.009830    0.008828
```

On the 3×3×3 mesh VASP's real part begins with the static tensor:

```
  frequency dependent      REAL DIELECTRIC FUNCTION (independent particle, no local field effects) density-density
     E(ev)        X           Y           Z          XY          YZ          ZX
    0.000000    3.575479    3.572576    3.569967   -0.007811    0.010158    0.009270
```

| Mesh | Distinct points | Bands | Complete to (eV) | Least direct gap (eV) | ε₁(0) along x | Along y | Along z | Mean |
| --- | --- | --- | --- | --- | --- | --- | --- | --- |
| 2×2×2 | 8 | 450 | 22.71 | 4.689 | 3.568 | 3.565 | 3.561 | 3.565 |
| 3×3×3 | 14 | 480 | 24.38 | 4.689 | 3.575 | 3.573 | 3.570 | 3.573 |

A run is complete up to its top band's lowest level, measured from the valence top. VASP rounds the number of bands up to suit its processors, so two meshes can have unlike numbers. The finer mesh is the one used from here on. As a check, the static limit was also summed directly from the dipoles at the mesh's points, as ε = 1 + (8π e²/V) Σ w r²/ΔE, where r² is the squared dipole as a mean over x, y and z, with e² = 14.400 eV Å, V = 1013.35 Å³ and w each point's weight with its spins. That gives 3.569, against 3.573 from VASP. Up to 20 eV, where both runs are complete, this sum is 3.397 on the coarser mesh and 3.395 on the finer. The table shows how this sum and the oscillator strengths build up with the transitions' energy.

| Up to (eV) | ε₁(0) so far | Electrons' worth of strength |
| --- | --- | --- |
| 5 | 1.002 | 0.03 |
| 6 | 1.032 | 0.76 |
| 7 | 1.281 | 8.90 |
| 8 | 1.900 | 34.40 |
| 9 | 2.323 | 56.74 |
| 10 | 2.537 | 70.78 |
| 11 | 2.708 | 84.61 |
| 12 | 2.846 | 97.96 |
| 14 | 3.081 | 127.08 |
| 16 | 3.213 | 148.70 |
| 18 | 3.322 | 172.16 |
| 20 | 3.395 | 191.14 |
| 22 | 3.432 | 203.22 |
| 24 | 3.512 | 234.55 |
| 26 | 3.544 | 248.70 |
| 28 | 3.553 | 253.58 |
| 30 | 3.559 | 257.24 |
| all | 3.569 | 265.44 |

A complete set of bands would give about the cell's 288 electrons, so 23 are missing, all in transitions above 24.38 eV. One electron's strength at the energy ΔE adds (4π e² ħ²/mV)/ΔE² = 1.36 eV²/ΔE² to the static permittivity. So the permittivity here is too low, by at most 23 × 1.36/24.38² = 0.05, and by less as far as those transitions lie higher.

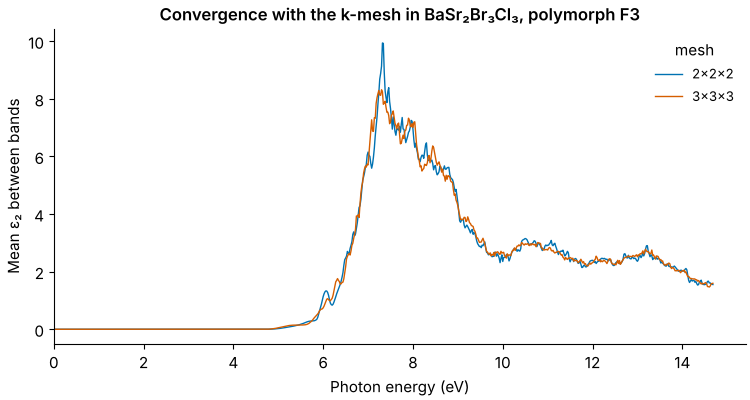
Ordering F3-11 (P1). The mean ε₂ of transitions between bands on each k-mesh, as calculated, with no shift and no further smoothing.

#### The gap

The band edges were sought on the finer mesh and in a further run at the held density, at Γ and at the band edges' own points. These are VASP's levels in eV round the gap, where the edges and the least direct gap lie.

```
 k-point     1 :       0.0000    0.0000    0.0000
  band No.  band energies     occupation
    143       1.4817      2.00000
    144       1.4850      2.00000
    145       6.1742      0.00000
    146       7.2891      0.00000
```

So r²SCAN+rVV10 has the valence top at Γ and the conduction bottom at Γ, and its gap is 6.1742 − 1.4850 = 4.689 eV. The least direct gap is 4.689 eV, at Γ.

A semilocal functional tends to make gaps too narrow, so the levels were calculated again in the hybrid HSE06. A gap needs fewer k-points than a spectrum does. It was run at 500 eV on a 2×2×1 mesh, with the band edges' own points added at no weight where the mesh lacks them. r²SCAN was run first with the same settings and no rVV10, to give the starting orbitals and a gap to compare with.

```
 k-point     1 :       0.0000    0.0000    0.0000
  band No.  band energies     occupation
    143       1.4908      2.00000
    144       1.4942      2.00000
    145       6.2426      0.00000
    146       7.3473      0.00000
```

Its gap is 6.2426 − 1.4942 = 4.748 eV, and its least direct gap among these few points 4.748 eV. The hybrid then took these settings and cycles.

```
ENCUT = 500
NBANDS = 180
GGA = PE
LHFCALC = True
HFSCREEN = 0.20787
PRECFOCK = Fast
```

```
       N       E                     dE             d eps       ncg     rms          rms(c)
DAV:   1    -0.219068071815E+03   -0.21907E+03   -0.54741E+00  1755   0.811E+00    0.592E+00
DAV:   2    -0.219113719231E+03   -0.45647E-01   -0.29535E-01  2445   0.204E+00    0.110E+01
DAV:   3    -0.219113635638E+03    0.83593E-04   -0.74662E-03  2115   0.300E-01    0.916E+00
DAV:   4    -0.219112773313E+03    0.86233E-03   -0.47672E-03  1665   0.168E-01    0.710E+00
DAV:   5    -0.219112950384E+03   -0.17707E-03   -0.17897E-03  1335   0.148E-01    0.538E+00
DAV:   6    -0.219113220184E+03   -0.26980E-03   -0.74052E-04  1080   0.176E-01    0.405E+00
DAV:   7    -0.219113446388E+03   -0.22620E-03   -0.69126E-04  1050   0.168E-01
   1 F= -.21911345E+03 E0= -.21911345E+03  d E =-.804936E-14
```

These are its levels at every point that was run.

```
 k-point     1 :       0.0000    0.0000    0.0000
  band No.  band energies     occupation
    143       0.9908      2.00000
    144       0.9945      2.00000
    145       6.3908      0.00000
    146       7.4214      0.00000
 k-point     2 :       0.5000    0.0000    0.0000
  band No.  band energies     occupation
    143       0.8666      2.00000
    144       0.8989      2.00000
    145       7.0295      0.00000
    146       7.1629      0.00000
 k-point     3 :       0.0000    0.5000    0.0000
  band No.  band energies     occupation
    143       0.8730      2.00000
    144       0.8911      2.00000
    145       7.0416      0.00000
    146       7.1488      0.00000
 k-point     4 :       0.5000    0.5000    0.0000
  band No.  band energies     occupation
    143       0.8560      2.00000
    144       0.8716      2.00000
    145       7.2918      0.00000
    146       7.4251      0.00000
```

The valence top lies at Γ and the conduction bottom at Γ, so the gap is 6.3908 − 0.9945 = 5.396 eV. Among these points the least direct gap is 5.396 eV, at Γ. At the same settings the hybrid thus changes the gap by +0.648 eV. Those settings, with no rVV10, a lower cutoff and fewer points, take the gap from r²SCAN+rVV10's 4.689 to 4.748 eV, which no error bar here covers. Against the gap of the spectrum's own bands, HSE06's lies 5.3963 − 4.6892 = 0.7071 eV higher. Moving all their empty levels up by that puts their least direct gap at 4.689 + 0.707 = 5.40 eV.

For an error bar both were run again on a 1×1×1 mesh. First r²SCAN, then HSE06:

```
 k-point     1 :       0.0000    0.0000    0.0000
  band No.  band energies     occupation
    143       1.4968      2.00000
    144       1.5020      2.00000
    145       6.2430      0.00000
    146       7.3465      0.00000
```

```
 k-point     1 :       0.0000    0.0000    0.0000
  band No.  band energies     occupation
    143       0.9862      2.00000
    144       0.9899      2.00000
    145       6.4021      0.00000
    146       7.4365      0.00000
```

Here the gaps are 6.2430 − 1.5020 = 4.741 eV and 6.4021 − 0.9899 = 5.412 eV, so the hybrid's change is +0.671 eV. HSE06's gaps on the two meshes differ by |5.3963 − 5.4122| = 0.0159 eV.

Heavy atoms' orbitals make up part of the band edges, so r²SCAN was also run with spinors and spin–orbit coupling, self-consistently on a 2×2×1 mesh with the band edges' own points added. Without the coupling it gave edges that are already printed above. These are the edges with it, where each level holds one electron.

```
 k-point     1 :       0.0000    0.0000    0.0000
  band No.  band energies     occupation
    285       1.5741      1.00000
    286       1.5741      1.00000
    287       1.6215      1.00000
    288       1.6215      1.00000
    289       6.2411      0.00000
    290       6.2411      0.00000
    291       7.3235      0.00000
    292       7.3235      0.00000
```

The gap goes from 6.2426 − 1.4942 = 4.748 eV to 6.2411 − 1.6215 = 4.620 eV, a change of -0.129 eV. Added to HSE06's gap, that gives 5.27 eV. The spectrum below leaves the coupling out.

#### Which transitions are allowed

A transition's oscillator strength along an axis is f = ΔE |r|² / (ħ²/2m), with r the dipole between its two states, read from VASP's file WAVEDER. It is added up over degenerate levels, for one spin. ħ²/2m is 3.810 eV Å². Here and below, physical constants are CODATA's. V1 is the highest filled band and C1 the lowest empty one. Here a transition counts as allowed if f reaches 0.05 along some axis, as forbidden if it stays under 0.001, and as weak in between. These are the lowest at the points of the further run, among those from at most the 11 highest filled bands to at most the 7 lowest empty ones, with r²SCAN+rVV10's own energies.

At Γ:

| ΔE (eV) | From | To | r² along x, y, z (Å²) | f along x | f along y | f along z | Kind |
| --- | --- | --- | --- | --- | --- | --- | --- |
| 4.689 | V1 (Br p 66% and Cl p 31%) | C1 (Sr d 46% and Ba d 26%) | 0.1928, 0.0146, 0.0519 | 0.2373 | 0.0180 | 0.0639 | allowed |
| 4.692 | V2 (Br p 67% and Cl p 31%) | C1 (Sr d 46% and Ba d 26%) | 0.0027, 0.1637, 0.0964 | 0.0034 | 0.2016 | 0.1188 | allowed |
| 4.766 | V3 (Br p 66% and Cl p 31%) | C1 (Sr d 46% and Ba d 26%) | 0.0018, 0.0013, 0.0022 | 0.0022 | 0.0016 | 0.0027 | weak |
| 4.780 | V4 (Br p 67% and Cl p 30%) | C1 (Sr d 46% and Ba d 26%) | 0.0017, 0.0048, 0.0067 | 0.0021 | 0.0060 | 0.0084 | weak |
| 4.804 | V5 (Br p 62% and Cl p 35%) | C1 (Sr d 46% and Ba d 26%) | 0.0002, 0.0004, 0.0000 | 0.0003 | 0.0004 | 0.0000 | forbidden |
| 4.828 | V6 (Br p 61% and Cl p 37%) | C1 (Sr d 46% and Ba d 26%) | 0.0019, 0.0002, 0.0001 | 0.0025 | 0.0003 | 0.0001 | weak |
| 4.904 | V7 (Cl p 48% and Br p 48%) | C1 (Sr d 46% and Ba d 26%) | 0.0024, 0.0002, 0.0009 | 0.0031 | 0.0003 | 0.0011 | weak |
| 4.979 | V8 (Br p 66% and Cl p 30%) | C1 (Sr d 46% and Ba d 26%) | 0.0002, 0.0005, 0.0007 | 0.0002 | 0.0006 | 0.0009 | forbidden |
| 4.995 | V9 (Br p 66% and Cl p 30%) | C1 (Sr d 46% and Ba d 26%) | 0.0001, 0.0001, 0.0001 | 0.0001 | 0.0002 | 0.0001 | forbidden |
| 5.039 | V10 (Br p 64% and Cl p 32%) | C1 (Sr d 46% and Ba d 26%) | 0.0001, 0.0003, 0.0004 | 0.0001 | 0.0003 | 0.0006 | forbidden |
| 5.070 | V11 (Br p 62% and Cl p 34%) | C1 (Sr d 46% and Ba d 26%) | 0.0001, 0.0000, 0.0006 | 0.0001 | 0.0000 | 0.0007 | forbidden |
| 5.804 | V1 (Br p 66% and Cl p 31%) | C2 (Sr d 44% and Ba d 35%) | 0.0013, 0.0027, 0.0002 | 0.0019 | 0.0041 | 0.0003 | weak |

The lowest transition, at Γ, goes from Br p 66% and Cl p 31% to Sr d 46% and Ba d 26%. It is allowed, with f = 0.237 along x.

#### The spectrum

These are rows of VASP's imaginary part, every 0.1 eV and then every 0.5, on the 3×3×3 mesh, from just under the gap, before any shift.

```
  frequency dependent IMAGINARY DIELECTRIC FUNCTION (independent particle, no local field effects) density-density
     E(ev)      X         Y         Z        XY        YZ        ZX
    4.400000    0.000000    0.000000    0.000000    0.000000    0.000000    0.000000
    4.500000    0.000000    0.000000    0.000000    0.000000    0.000000    0.000000
    4.600000    0.000000    0.000000    0.000000    0.000000    0.000000    0.000000
    4.700000    0.000061    0.000037    0.000033   -0.000022    0.000016    0.000024
    4.800000    0.006651    0.005697    0.004646   -0.002481    0.003024    0.002565
    4.900000    0.024942    0.021735    0.017847   -0.009090    0.011391    0.009525
    5.000000    0.061555    0.053435    0.040928   -0.022936    0.025475    0.022828
    5.100000    0.098887    0.089216    0.068638   -0.036330    0.042506    0.037913
    5.200000    0.133679    0.123040    0.104044   -0.049382    0.060898    0.055068
    5.300000    0.151165    0.139799    0.129876   -0.056408    0.074046    0.064339
    5.400000    0.147835    0.137004    0.144863   -0.047788    0.081136    0.071314
    5.500000    0.151109    0.146800    0.148817   -0.047807    0.088755    0.069790
    5.600000    0.168726    0.156272    0.142711   -0.050388    0.085515    0.071504
    5.700000    0.264320    0.230552    0.180224   -0.088326    0.103904    0.099216
    5.800000    0.456147    0.408854    0.321008   -0.152715    0.180629    0.165275
    5.900000    0.650618    0.581810    0.493575   -0.200361    0.261216    0.240716
    6.000000    0.834048    0.750884    0.637691   -0.225988    0.236667    0.229768
    6.100000    1.120593    1.083707    1.045307   -0.187029    0.238885    0.217718
    6.200000    1.112502    1.093449    0.971487   -0.313474    0.284645    0.218034
    6.300000    1.928723    1.801993    1.294761   -0.313624    0.447515    0.447463
    6.400000    1.615583    1.564024    1.555028   -0.276403    0.368939    0.363623
    6.500000    2.040140    2.101115    2.240159   -0.346776    0.316261    0.172179
    6.600000    2.497034    2.412584    2.685313    0.050661    0.053969    0.048011
    6.700000    3.413369    3.156820    3.353818    0.152124    0.056678    0.165577
    6.800000    3.849839    3.793452    3.977693    0.062213    0.168952    0.160200
    6.900000    5.254038    5.472946    5.556570    0.184119   -0.501879   -0.299182
    7.000000    5.555817    5.513746    5.840825    0.450808   -0.797067   -0.568131
    7.100000    6.897971    7.173503    6.895728    0.500716   -0.917270   -0.748861
    7.200000    8.052608    7.985649    8.209897    0.761455   -1.336518   -1.278856
    7.300000    8.490049    7.735548    8.612758    0.693784   -0.319477   -0.385852
    7.400000    7.186997    7.577855    8.185469    0.595644   -0.181162   -0.139363
    7.500000    7.275015    7.305087    7.120911   -0.108528   -0.178713   -0.066193
    7.600000    6.967496    7.069468    7.265587   -0.015158   -0.087324    0.040914
    7.700000    6.987040    6.729667    6.588327   -0.126687   -0.005601    0.240656
    7.800000    6.518765    6.773085    6.468654   -0.123986   -0.024654    0.206017
    7.900000    7.384368    7.942169    7.447431    0.220089   -0.028943   -0.076561
    8.000000    6.778256    6.852958    7.068925   -0.120602    0.221608    0.095351
    8.100000    6.256581    6.362139    5.895318   -0.198927    0.121383    0.111806
    8.200000    5.427758    5.419760    5.610883    0.229105    0.114109    0.028028
    8.300000    5.453567    5.837438    5.740164    0.151896   -0.144020   -0.079902
    8.400000    5.979083    5.957088    5.895829   -0.028734   -0.038485   -0.107425
    8.500000    5.999126    5.605420    6.096874    0.082460   -0.513589   -0.230195
    8.600000    5.646005    5.747113    5.725858   -0.011732    0.015094    0.028798
    8.700000    5.637040    5.488157    5.116651   -0.044193    0.175043    0.109380
    8.800000    5.373881    5.289626    5.305260    0.012993    0.067294    0.137134
    8.900000    4.894279    4.749347    5.097758   -0.013453    0.049625    0.000767
    9.000000    4.342107    4.297940    4.375589   -0.035913    0.062635    0.167477
    9.100000    3.674096    3.818691    3.885396    0.051449    0.083620    0.193106
    9.200000    3.665481    3.786416    3.768535    0.155058   -0.230842   -0.147772
    9.300000    3.582378    3.598446    3.591332    0.092244   -0.051212    0.031420
    9.400000    3.325765    3.326611    3.351125   -0.142156    0.044050   -0.015019
    9.500000    2.983211    3.047577    3.000669    0.046005   -0.048621    0.016838
    9.600000    3.006841    2.977762    2.865146   -0.278891    0.154835    0.169161
    9.700000    2.664433    2.596824    2.474076   -0.301868    0.268574    0.265061
    9.800000    2.882690    2.600708    2.789549   -0.165914    0.401138    0.465727
    9.900000    2.786675    2.793733    2.424323   -0.304879    0.340861    0.151201
   10.000000    2.695182    2.563180    2.643713   -0.203337    0.245993    0.308080
   10.100000    2.627119    2.785225    2.594696   -0.218933    0.202773    0.211209
   10.200000    2.636096    2.723817    2.593224   -0.093742    0.195009    0.101716
   10.300000    2.877127    2.769848    2.773106   -0.181648    0.164076    0.215783
   10.400000    2.859909    2.801382    2.938549   -0.178679    0.214590    0.113862
   10.500000    3.100545    2.940454    2.840992   -0.080944    0.040972    0.177683
   10.600000    2.946171    2.918860    2.834158   -0.149860    0.140733    0.028748
   10.700000    2.954906    2.763675    3.001646   -0.013558    0.048588    0.077947
   10.800000    2.965751    3.086126    3.020727   -0.026595   -0.032598    0.047720
   10.900000    2.821306    2.721261    2.839000   -0.056384    0.083994    0.086809
   11.000000    2.710076    2.842969    2.638195   -0.045246    0.055154    0.021002
   11.100000    2.724234    2.730851    2.655157   -0.036780    0.054450    0.136505
   11.200000    2.681224    2.749585    2.628042   -0.030142    0.087056    0.009823
   11.300000    2.598754    2.654430    2.495585   -0.125346    0.107982    0.154440
   11.400000    2.627313    2.497296    2.507180   -0.129034    0.067992    0.073877
   11.500000    2.507039    2.534331    2.440314   -0.019523    0.070352    0.025485
   11.600000    2.423237    2.421417    2.415086   -0.025550    0.003491    0.107150
   11.700000    2.426372    2.335517    2.286642   -0.050212    0.133897    0.055563
   11.800000    2.271507    2.388022    2.362449   -0.085230    0.056682    0.067399
   11.900000    2.206408    2.122067    2.183747   -0.013548   -0.007909    0.000800
   12.000000    2.382860    2.316663    2.242981   -0.018518    0.047560    0.033472
   12.100000    2.508016    2.336505    2.629394   -0.021340    0.070772    0.061173
   12.200000    2.355060    2.429183    2.361223   -0.065229    0.100894    0.084146
   12.300000    2.414236    2.309478    2.322482    0.007523    0.021005   -0.004022
   12.400000    2.453683    2.453549    2.422100   -0.024639    0.047203    0.029775
   12.500000    2.285000    2.210214    2.297959    0.004899   -0.043917    0.077629
   12.600000    2.510472    2.463175    2.408646    0.005689   -0.008344    0.026722
   12.700000    2.374625    2.416333    2.593255    0.124961   -0.210292   -0.095032
   12.800000    2.497965    2.598425    2.580940    0.160129   -0.120479   -0.156857
   12.900000    2.487881    2.538148    2.601517    0.123930   -0.110771   -0.038812
   13.000000    2.430800    2.497522    2.534579    0.019739   -0.062354   -0.039256
   13.100000    2.641071    2.772122    2.614558    0.208051   -0.282878   -0.186007
   13.200000    2.767683    2.799067    2.649078    0.253976   -0.246135   -0.166236
   13.300000    2.608638    2.651283    2.608133    0.092248   -0.084906   -0.004154
   13.400000    2.372987    2.354289    2.457687    0.083262   -0.026355   -0.059351
   13.500000    2.412131    2.371730    2.386069    0.065821   -0.180710   -0.123571
   13.600000    2.250742    2.254752    2.186104   -0.049075   -0.009197   -0.083492
   13.700000    2.279580    2.275133    2.313764    0.027265    0.037874    0.099955
   13.800000    2.099796    2.190001    2.080521   -0.066709   -0.002592    0.051250
   13.900000    2.083489    2.016993    2.091000   -0.090499    0.112129    0.078462
   14.000000    2.091379    2.000871    1.954913   -0.244628    0.160542    0.156424
   14.100000    1.957184    1.947234    1.834477   -0.074329    0.200082    0.173951
   14.200000    1.738856    1.811918    1.777427   -0.009017    0.140370    0.100228
   14.300000    1.673100    1.732640    1.669097   -0.056477    0.104727    0.082418
   14.400000    1.548506    1.579113    1.672523    0.021796    0.070742    0.031147
   14.500000    1.584470    1.636227    1.566492    0.020328   -0.019915   -0.001951
   14.600000    1.513627    1.482781    1.414797   -0.101869    0.088114    0.075270
   15.000000    1.572329    1.589927    1.551561   -0.035960   -0.039986    0.003234
   15.500000    1.359174    1.377930    1.387307    0.156065   -0.166766   -0.111975
   16.000000    1.260062    1.282851    1.345767    0.215718   -0.191942   -0.154736
   16.500000    1.208713    1.273034    1.253362    0.022801   -0.041109   -0.019589
   17.000000    1.441404    1.359844    1.246080   -0.001359   -0.001406   -0.017741
   17.500000    2.057881    2.125073    2.256024    0.201691   -0.234561   -0.396235
   18.000000    1.618444    1.500343    1.402661   -0.116666    0.123609    0.093546
   18.500000    1.194189    1.263460    1.250242    0.041129   -0.019982   -0.042562
   19.000000    1.427995    1.327941    1.264956   -0.034624    0.133768    0.033923
   19.500000    0.791853    0.756294    0.711789   -0.073345    0.085474    0.054179
   20.000000    0.575814    0.585257    0.587676   -0.015144    0.025043    0.010243
   20.500000    0.632670    0.626259    0.579892   -0.007284    0.024200    0.005329
   21.000000    0.588879    0.588672    0.608190    0.005267   -0.017171   -0.006856
   21.500000    0.602584    0.565454    0.586741    0.027315   -0.023662   -0.017498
   22.000000    0.735949    0.702179    0.697905   -0.025635    0.009749    0.000085
   22.500000    1.303179    1.287633    1.231869    0.117008   -0.100387   -0.170419
   23.000000    1.694487    1.493805    1.655323   -0.011065    0.086217    0.196749
   23.500000    1.439956    1.370694    1.330896   -0.127998    0.079069    0.140400
   24.000000    1.657252    1.703338    1.877966    0.272895   -0.460011   -0.401565
```

Every transition under 30 eV was moved up by the 0.707 eV that brings the gap to HSE06's, with its dipole kept, and ε₁ was found again. That takes the mean static permittivity from 3.57 to 3.40, with principal values from 3.38 to 3.40.

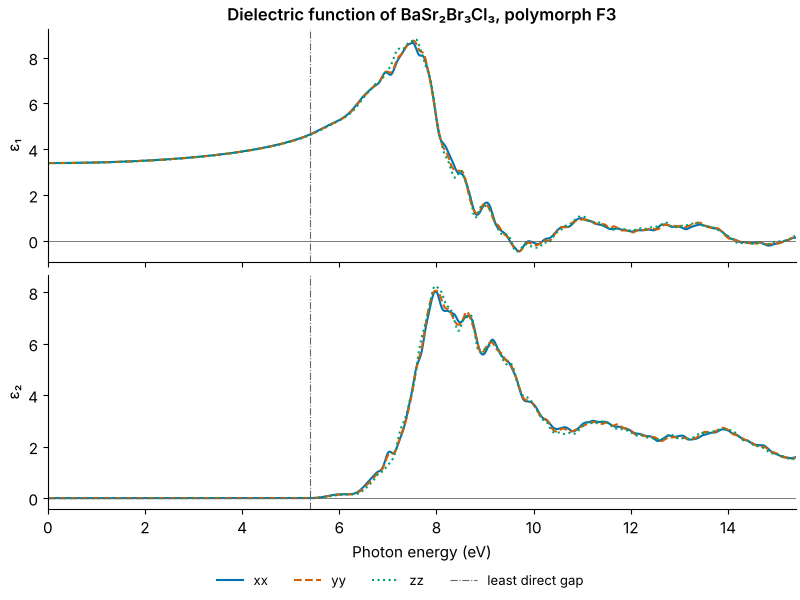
Ordering F3-11 (P1). The real (top) and imaginary (bottom) diagonal parts of the dielectric tensor from independent transitions in r²SCAN+rVV10, moved up by 0.71 eV to HSE06's gap, smoothed by 0.05 eV.

The table gives the tensor that results, in the axes above, each value as a mean over 0.02 eV. The complex index is n + ik = √ε, the absorption coefficient is α = 4πk/λ, and the reflectance face on is |(√ε − 1)/(√ε + 1)|². In the table n, k and α are those of the mean of the tensor's diagonal, and R is the mean over its three principal polarisations.

| Energy (eV) | ε₁ xx | ε₁ yy | ε₁ zz | ε₁ xy | ε₁ xz | ε₁ yz | ε₂ xx | ε₂ yy | ε₂ zz | ε₂ xy | ε₂ xz | ε₂ yz | n | k | α (1/µm) | R (%) |
| --- | --- | --- | --- | --- | --- | --- | --- | --- | --- | --- | --- | --- | --- | --- | --- | --- |
| 0.0 | 3.40 | 3.40 | 3.39 | -0.01 | 0.01 | 0.01 | 0.00 | 0.00 | 0.00 | 0.00 | 0.00 | 0.00 | 1.843 | 0.000 | 0.00 | 8.8 |
| 0.5 | 3.40 | 3.40 | 3.40 | -0.01 | 0.01 | 0.01 | 0.00 | 0.00 | 0.00 | 0.00 | 0.00 | 0.00 | 1.844 | 0.000 | 0.00 | 8.8 |
| 1.0 | 3.42 | 3.42 | 3.42 | -0.01 | 0.01 | 0.01 | 0.00 | 0.00 | 0.00 | 0.00 | 0.00 | 0.00 | 1.849 | 0.000 | 0.00 | 8.9 |
| 1.5 | 3.45 | 3.45 | 3.45 | -0.01 | 0.01 | 0.01 | 0.00 | 0.00 | 0.00 | 0.00 | 0.00 | 0.00 | 1.858 | 0.000 | 0.00 | 9.0 |
| 2.0 | 3.50 | 3.50 | 3.50 | -0.01 | 0.01 | 0.01 | 0.00 | 0.00 | 0.00 | 0.00 | 0.00 | 0.00 | 1.871 | 0.000 | 0.00 | 9.2 |
| 2.5 | 3.57 | 3.56 | 3.56 | -0.01 | 0.01 | 0.01 | 0.00 | 0.00 | 0.00 | 0.00 | 0.00 | 0.00 | 1.888 | 0.000 | 0.00 | 9.4 |
| 3.0 | 3.65 | 3.65 | 3.64 | -0.01 | 0.01 | 0.01 | 0.00 | 0.00 | 0.00 | 0.00 | 0.00 | 0.00 | 1.910 | 0.000 | 0.00 | 9.8 |
| 3.5 | 3.76 | 3.76 | 3.75 | -0.01 | 0.01 | 0.01 | 0.00 | 0.00 | 0.00 | 0.00 | 0.00 | 0.00 | 1.938 | 0.000 | 0.00 | 10.2 |
| 4.0 | 3.90 | 3.90 | 3.89 | -0.01 | 0.01 | 0.02 | 0.00 | 0.00 | 0.00 | 0.00 | 0.00 | 0.00 | 1.974 | 0.000 | 0.00 | 10.7 |
| 4.4 | 4.05 | 4.04 | 4.04 | -0.01 | 0.02 | 0.02 | 0.00 | 0.00 | 0.00 | 0.00 | 0.00 | 0.00 | 2.011 | 0.000 | 0.00 | 11.3 |
| 4.5 | 4.09 | 4.09 | 4.08 | -0.02 | 0.02 | 0.02 | 0.00 | 0.00 | 0.00 | 0.00 | 0.00 | 0.00 | 2.021 | 0.000 | 0.00 | 11.4 |
| 4.6 | 4.14 | 4.13 | 4.13 | -0.02 | 0.02 | 0.02 | 0.00 | 0.00 | 0.00 | 0.00 | 0.00 | 0.00 | 2.032 | 0.000 | 0.00 | 11.6 |
| 4.7 | 4.18 | 4.18 | 4.17 | -0.02 | 0.02 | 0.02 | 0.00 | 0.00 | 0.00 | 0.00 | 0.00 | 0.00 | 2.044 | 0.000 | 0.00 | 11.8 |
| 4.8 | 4.24 | 4.23 | 4.22 | -0.02 | 0.02 | 0.02 | 0.00 | 0.00 | 0.00 | 0.00 | 0.00 | 0.00 | 2.057 | 0.000 | 0.00 | 12.0 |
| 4.9 | 4.29 | 4.28 | 4.28 | -0.02 | 0.02 | 0.03 | 0.00 | 0.00 | 0.00 | 0.00 | 0.00 | 0.00 | 2.070 | 0.000 | 0.00 | 12.1 |
| 5.0 | 4.35 | 4.34 | 4.34 | -0.02 | 0.03 | 0.03 | 0.00 | 0.00 | 0.00 | 0.00 | 0.00 | 0.00 | 2.084 | 0.000 | 0.00 | 12.4 |
| 5.1 | 4.42 | 4.41 | 4.40 | -0.02 | 0.03 | 0.03 | 0.00 | 0.00 | 0.00 | 0.00 | 0.00 | 0.00 | 2.099 | 0.000 | 0.00 | 12.6 |
| 5.2 | 4.49 | 4.48 | 4.47 | -0.03 | 0.03 | 0.04 | 0.00 | 0.00 | 0.00 | 0.00 | 0.00 | 0.00 | 2.116 | 0.000 | 0.00 | 12.8 |
| 5.3 | 4.56 | 4.55 | 4.54 | -0.03 | 0.04 | 0.04 | 0.00 | 0.00 | 0.00 | 0.00 | 0.00 | 0.00 | 2.134 | 0.000 | 0.00 | 13.1 |
| 5.4 | 4.65 | 4.64 | 4.62 | -0.04 | 0.04 | 0.05 | 0.00 | 0.00 | 0.00 | 0.00 | 0.00 | 0.00 | 2.153 | 0.000 | 0.00 | 13.4 |
| 5.5 | 4.75 | 4.74 | 4.72 | -0.04 | 0.05 | 0.06 | 0.01 | 0.01 | 0.00 | 0.00 | 0.00 | 0.00 | 2.176 | 0.001 | 0.06 | 13.7 |
| 5.6 | 4.86 | 4.84 | 4.82 | -0.05 | 0.06 | 0.07 | 0.02 | 0.02 | 0.02 | -0.01 | 0.01 | 0.01 | 2.200 | 0.005 | 0.26 | 14.1 |
| 5.7 | 4.97 | 4.95 | 4.93 | -0.06 | 0.07 | 0.08 | 0.06 | 0.05 | 0.04 | -0.02 | 0.02 | 0.02 | 2.225 | 0.011 | 0.64 | 14.4 |
| 5.8 | 5.07 | 5.06 | 5.04 | -0.06 | 0.07 | 0.08 | 0.10 | 0.09 | 0.07 | -0.04 | 0.04 | 0.04 | 2.249 | 0.018 | 1.08 | 14.8 |
| 5.9 | 5.17 | 5.16 | 5.15 | -0.05 | 0.07 | 0.08 | 0.13 | 0.12 | 0.10 | -0.05 | 0.05 | 0.06 | 2.271 | 0.026 | 1.56 | 15.1 |
| 6.0 | 5.27 | 5.26 | 5.26 | -0.04 | 0.06 | 0.07 | 0.15 | 0.14 | 0.13 | -0.06 | 0.06 | 0.07 | 2.294 | 0.030 | 1.84 | 15.4 |
| 6.1 | 5.40 | 5.39 | 5.37 | -0.04 | 0.05 | 0.06 | 0.15 | 0.14 | 0.14 | -0.05 | 0.07 | 0.08 | 2.321 | 0.031 | 1.91 | 15.8 |
| 6.2 | 5.57 | 5.55 | 5.52 | -0.05 | 0.05 | 0.06 | 0.15 | 0.15 | 0.15 | -0.05 | 0.07 | 0.09 | 2.355 | 0.032 | 2.00 | 16.3 |
| 6.3 | 5.80 | 5.76 | 5.71 | -0.07 | 0.07 | 0.06 | 0.17 | 0.15 | 0.14 | -0.05 | 0.07 | 0.09 | 2.399 | 0.032 | 2.06 | 17.0 |
| 6.4 | 6.08 | 6.04 | 5.97 | -0.10 | 0.09 | 0.10 | 0.25 | 0.22 | 0.18 | -0.08 | 0.10 | 0.10 | 2.456 | 0.044 | 2.87 | 17.8 |
| 6.5 | 6.34 | 6.30 | 6.26 | -0.10 | 0.10 | 0.11 | 0.44 | 0.39 | 0.31 | -0.15 | 0.16 | 0.17 | 2.511 | 0.076 | 4.99 | 18.6 |
| 6.6 | 6.55 | 6.52 | 6.52 | -0.06 | 0.08 | 0.07 | 0.64 | 0.57 | 0.48 | -0.20 | 0.24 | 0.26 | 2.558 | 0.110 | 7.38 | 19.3 |
| 6.7 | 6.71 | 6.74 | 6.73 | -0.01 | -0.07 | -0.06 | 0.83 | 0.74 | 0.63 | -0.23 | 0.24 | 0.25 | 2.598 | 0.141 | 9.56 | 19.9 |
| 6.8 | 6.82 | 6.87 | 6.90 | 0.05 | -0.07 | -0.07 | 1.10 | 1.05 | 1.02 | -0.19 | 0.22 | 0.23 | 2.628 | 0.201 | 13.85 | 20.4 |
| 6.9 | 7.25 | 7.27 | 7.11 | 0.00 | 0.01 | 0.06 | 1.10 | 1.09 | 0.99 | -0.30 | 0.21 | 0.26 | 2.693 | 0.197 | 13.76 | 21.3 |
| 7.0 | 7.34 | 7.45 | 7.44 | 0.19 | -0.11 | -0.16 | 1.96 | 1.77 | 1.31 | -0.32 | 0.45 | 0.46 | 2.739 | 0.307 | 21.75 | 22.3 |
| 7.1 | 7.28 | 7.31 | 7.87 | 0.23 | -0.31 | -0.34 | 1.62 | 1.62 | 1.49 | -0.25 | 0.36 | 0.39 | 2.751 | 0.286 | 20.61 | 22.3 |
| 7.2 | 7.95 | 8.06 | 8.65 | 0.33 | -0.61 | -0.64 | 2.02 | 2.05 | 2.19 | -0.34 | 0.18 | 0.33 | 2.890 | 0.361 | 26.34 | 24.3 |
| 7.3 | 8.15 | 8.11 | 8.24 | 0.67 | -0.33 | -0.53 | 2.50 | 2.50 | 2.79 | 0.04 | -0.01 | 0.01 | 2.893 | 0.449 | 33.23 | 24.6 |
| 7.4 | 8.58 | 8.62 | 8.63 | 0.22 | -0.25 | -0.26 | 3.33 | 3.08 | 3.33 | 0.18 | 0.10 | 0.03 | 2.984 | 0.544 | 40.81 | 26.2 |
| 7.5 | 8.64 | 8.68 | 8.64 | 0.45 | -0.51 | -0.61 | 3.88 | 3.84 | 4.02 | 0.05 | 0.16 | 0.14 | 3.013 | 0.650 | 49.39 | 27.1 |
| 7.6 | 8.15 | 8.57 | 9.03 | 1.02 | -0.93 | -1.02 | 5.28 | 5.34 | 5.30 | 0.09 | -0.24 | -0.41 | 3.056 | 0.869 | 66.90 | 28.9 |
| 7.7 | 8.17 | 8.35 | 7.94 | 0.12 | -0.56 | -0.62 | 5.48 | 5.50 | 6.17 | 0.71 | -0.55 | -0.75 | 3.010 | 0.950 | 74.11 | 29.0 |
| 7.8 | 7.29 | 7.63 | 7.25 | -0.04 | -0.40 | -0.33 | 7.03 | 7.12 | 6.91 | 0.62 | -0.87 | -1.09 | 2.965 | 1.184 | 93.61 | 30.6 |
| 7.9 | 6.76 | 6.81 | 7.07 | 0.09 | 0.21 | 0.29 | 8.02 | 7.83 | 8.06 | 0.74 | -1.38 | -1.33 | 2.951 | 1.351 | 108.16 | 32.3 |
| 8.0 | 5.33 | 5.38 | 5.35 | -0.07 | 0.56 | 0.67 | 8.46 | 7.89 | 8.39 | 0.57 | -0.41 | -0.39 | 2.755 | 1.497 | 121.36 | 32.6 |
| 8.1 | 4.26 | 4.12 | 4.30 | -0.32 | 0.65 | 0.68 | 7.32 | 7.73 | 8.31 | 0.56 | -0.17 | -0.15 | 2.558 | 1.522 | 124.93 | 31.8 |
| 8.2 | 4.16 | 4.02 | 3.70 | -0.73 | 0.21 | 0.24 | 7.23 | 7.18 | 7.13 | -0.05 | -0.08 | -0.15 | 2.465 | 1.456 | 121.00 | 30.3 |
| 8.3 | 3.52 | 3.06 | 3.00 | -0.29 | 0.46 | 0.41 | 7.07 | 7.22 | 7.39 | -0.04 | 0.02 | -0.10 | 2.356 | 1.534 | 129.06 | 30.9 |
| 8.4 | 2.82 | 2.99 | 2.38 | -0.16 | 0.26 | 0.34 | 7.22 | 6.84 | 6.74 | -0.14 | 0.09 | -0.03 | 2.257 | 1.537 | 130.85 | 30.5 |
| 8.5 | 2.95 | 3.01 | 3.30 | -0.22 | 0.22 | 0.04 | 6.69 | 6.78 | 6.53 | -0.13 | 0.11 | 0.03 | 2.284 | 1.459 | 125.69 | 29.3 |
| 8.6 | 2.70 | 2.91 | 2.47 | 0.22 | -0.02 | 0.21 | 7.14 | 7.51 | 7.08 | 0.14 | -0.04 | -0.08 | 2.283 | 1.587 | 138.32 | 31.3 |
| 8.7 | 1.96 | 1.73 | 2.09 | -0.34 | 0.22 | 0.30 | 6.99 | 6.94 | 7.23 | 0.01 | 0.08 | 0.22 | 2.150 | 1.641 | 144.68 | 31.9 |
| 8.8 | 1.00 | 1.21 | 0.64 | 0.02 | 0.05 | 0.06 | 6.36 | 6.41 | 6.05 | -0.22 | 0.06 | 0.11 | 1.910 | 1.642 | 146.47 | 31.6 |
| 8.9 | 1.17 | 1.24 | 1.63 | 0.12 | 0.08 | 0.09 | 5.57 | 5.51 | 5.59 | 0.17 | 0.01 | 0.09 | 1.880 | 1.478 | 133.35 | 28.3 |
| 9.0 | 1.68 | 1.70 | 1.52 | -0.35 | 0.07 | 0.08 | 5.50 | 5.81 | 5.78 | 0.19 | -0.05 | -0.09 | 1.943 | 1.465 | 133.62 | 28.1 |
| 9.1 | 1.64 | 1.49 | 1.45 | -0.16 | 0.06 | -0.01 | 5.89 | 5.91 | 5.83 | -0.01 | -0.12 | -0.03 | 1.949 | 1.507 | 139.01 | 28.9 |
| 9.2 | 0.72 | 0.61 | 0.67 | -0.12 | 0.16 | 0.17 | 6.08 | 5.76 | 6.26 | 0.07 | -0.23 | -0.47 | 1.836 | 1.644 | 153.26 | 31.6 |
| 9.3 | 0.46 | 0.52 | 0.45 | -0.19 | 0.30 | 0.39 | 5.68 | 5.80 | 5.74 | 0.01 | 0.09 | 0.08 | 1.766 | 1.625 | 153.20 | 31.5 |
| 9.4 | 0.34 | 0.16 | 0.21 | -0.06 | 0.20 | 0.19 | 5.45 | 5.44 | 5.08 | -0.09 | 0.17 | 0.23 | 1.668 | 1.596 | 152.04 | 31.0 |
| 9.5 | -0.01 | 0.12 | 0.32 | 0.05 | -0.04 | 0.04 | 5.40 | 5.32 | 5.25 | -0.04 | 0.17 | 0.10 | 1.654 | 1.610 | 155.01 | 31.3 |
| 9.6 | -0.25 | -0.45 | -0.56 | -0.12 | 0.18 | 0.14 | 4.88 | 4.84 | 5.10 | -0.07 | -0.05 | -0.01 | 1.506 | 1.639 | 159.52 | 32.8 |
| 9.7 | -0.54 | -0.61 | -0.37 | 0.02 | 0.07 | 0.02 | 4.34 | 4.36 | 4.29 | -0.05 | 0.17 | 0.10 | 1.388 | 1.560 | 153.37 | 31.8 |
| 9.8 | -0.13 | -0.22 | -0.10 | 0.06 | 0.00 | -0.18 | 3.70 | 3.83 | 3.90 | 0.05 | 0.14 | 0.14 | 1.353 | 1.407 | 139.80 | 28.0 |
| 9.9 | 0.06 | -0.04 | -0.13 | -0.10 | 0.00 | -0.05 | 3.69 | 3.78 | 3.81 | 0.17 | -0.15 | -0.19 | 1.364 | 1.378 | 138.22 | 27.1 |
| 10.0 | -0.06 | -0.15 | -0.32 | -0.22 | 0.27 | 0.40 | 3.63 | 3.61 | 3.65 | 0.04 | 0.03 | -0.07 | 1.315 | 1.380 | 139.89 | 27.8 |
| 10.1 | -0.20 | -0.20 | -0.37 | -0.15 | 0.04 | 0.05 | 3.34 | 3.29 | 3.38 | -0.13 | 0.03 | 0.12 | 1.243 | 1.342 | 137.38 | 27.3 |
| 10.2 | 0.01 | -0.01 | 0.02 | -0.15 | 0.29 | 0.28 | 3.02 | 3.07 | 2.97 | 0.04 | 0.00 | -0.05 | 1.231 | 1.228 | 126.91 | 24.2 |
| 10.3 | 0.06 | -0.08 | -0.21 | -0.41 | 0.28 | 0.36 | 3.03 | 3.04 | 2.92 | -0.20 | 0.15 | 0.11 | 1.208 | 1.239 | 129.39 | 25.4 |
| 10.4 | 0.25 | 0.21 | 0.19 | -0.13 | 0.28 | 0.22 | 2.70 | 2.61 | 2.52 | -0.27 | 0.24 | 0.25 | 1.191 | 1.096 | 115.53 | 21.2 |
| 10.5 | 0.50 | 0.49 | 0.44 | -0.07 | 0.10 | 0.14 | 2.74 | 2.53 | 2.63 | -0.18 | 0.40 | 0.39 | 1.256 | 1.048 | 111.56 | 18.9 |
| 10.6 | 0.63 | 0.58 | 0.48 | -0.14 | -0.01 | -0.07 | 2.77 | 2.80 | 2.47 | -0.31 | 0.19 | 0.39 | 1.284 | 1.043 | 112.04 | 18.4 |
| 10.7 | 0.59 | 0.59 | 0.76 | 0.22 | 0.05 | -0.04 | 2.73 | 2.62 | 2.62 | -0.26 | 0.29 | 0.29 | 1.300 | 1.022 | 110.82 | 17.8 |
| 10.8 | 0.74 | 0.87 | 0.85 | 0.02 | -0.04 | -0.09 | 2.56 | 2.66 | 2.48 | -0.15 | 0.20 | 0.21 | 1.325 | 0.968 | 105.96 | 16.4 |
| 10.9 | 0.98 | 0.97 | 1.09 | 0.06 | -0.07 | -0.07 | 2.66 | 2.70 | 2.54 | -0.12 | 0.11 | 0.19 | 1.385 | 0.950 | 104.97 | 15.9 |
| 11.0 | 1.02 | 0.94 | 1.09 | -0.02 | 0.01 | -0.09 | 2.87 | 2.75 | 2.76 | -0.16 | 0.18 | 0.17 | 1.413 | 0.989 | 110.31 | 16.9 |
| 11.1 | 0.85 | 0.93 | 1.05 | 0.13 | -0.14 | -0.11 | 2.91 | 2.84 | 2.97 | -0.19 | 0.14 | 0.22 | 1.414 | 1.028 | 115.62 | 17.8 |
| 11.2 | 0.87 | 0.85 | 0.78 | 0.10 | -0.11 | -0.19 | 3.07 | 2.94 | 2.85 | -0.09 | 0.17 | 0.05 | 1.397 | 1.057 | 119.99 | 18.6 |
| 11.3 | 0.72 | 0.74 | 0.85 | 0.11 | -0.11 | -0.05 | 2.96 | 2.92 | 2.85 | -0.13 | 0.06 | 0.14 | 1.374 | 1.059 | 121.24 | 18.7 |
| 11.4 | 0.71 | 0.69 | 0.70 | 0.11 | -0.11 | -0.16 | 2.98 | 2.83 | 3.00 | -0.02 | 0.06 | 0.07 | 1.364 | 1.076 | 124.38 | 19.2 |
| 11.5 | 0.57 | 0.69 | 0.65 | 0.08 | -0.09 | -0.06 | 2.97 | 3.05 | 2.99 | -0.04 | 0.07 | 0.00 | 1.362 | 1.103 | 128.55 | 19.8 |
| 11.6 | 0.50 | 0.57 | 0.44 | 0.05 | -0.12 | -0.03 | 2.83 | 2.71 | 2.81 | -0.07 | 0.10 | 0.08 | 1.290 | 1.079 | 126.84 | 19.5 |
| 11.7 | 0.57 | 0.59 | 0.58 | 0.09 | 0.00 | -0.14 | 2.72 | 2.89 | 2.67 | -0.06 | 0.03 | 0.07 | 1.304 | 1.058 | 125.44 | 18.9 |
| 11.8 | 0.47 | 0.42 | 0.52 | 0.04 | -0.11 | -0.10 | 2.73 | 2.78 | 2.66 | -0.04 | 0.14 | 0.06 | 1.272 | 1.071 | 128.05 | 19.3 |
| 11.9 | 0.48 | 0.52 | 0.52 | 0.00 | -0.07 | 0.02 | 2.70 | 2.71 | 2.61 | -0.02 | 0.00 | 0.06 | 1.270 | 1.052 | 126.89 | 18.9 |
| 12.0 | 0.41 | 0.37 | 0.39 | 0.01 | -0.01 | -0.16 | 2.60 | 2.66 | 2.53 | -0.11 | 0.14 | 0.14 | 1.228 | 1.058 | 128.66 | 19.2 |
| 12.1 | 0.49 | 0.42 | 0.52 | 0.10 | -0.14 | -0.10 | 2.52 | 2.45 | 2.43 | -0.11 | 0.06 | 0.05 | 1.222 | 1.009 | 123.71 | 17.9 |
| 12.2 | 0.46 | 0.50 | 0.59 | 0.12 | -0.08 | -0.12 | 2.50 | 2.52 | 2.42 | -0.03 | 0.01 | 0.09 | 1.234 | 1.004 | 124.16 | 17.8 |
| 12.3 | 0.46 | 0.52 | 0.50 | 0.04 | -0.01 | -0.07 | 2.41 | 2.37 | 2.40 | -0.01 | 0.08 | 0.01 | 1.212 | 0.987 | 123.07 | 17.4 |
| 12.4 | 0.53 | 0.56 | 0.60 | 0.03 | -0.07 | -0.09 | 2.41 | 2.30 | 2.29 | -0.04 | 0.06 | 0.11 | 1.216 | 0.959 | 120.56 | 16.6 |
| 12.5 | 0.43 | 0.48 | 0.64 | 0.08 | -0.08 | -0.10 | 2.26 | 2.40 | 2.34 | -0.07 | 0.04 | 0.03 | 1.205 | 0.968 | 122.66 | 16.9 |
| 12.6 | 0.72 | 0.52 | 0.71 | 0.10 | -0.10 | -0.14 | 2.22 | 2.17 | 2.22 | 0.00 | -0.01 | 0.00 | 1.213 | 0.907 | 115.78 | 15.3 |
| 12.7 | 0.72 | 0.75 | 0.77 | 0.01 | -0.02 | -0.03 | 2.36 | 2.30 | 2.26 | 0.00 | 0.02 | 0.03 | 1.259 | 0.915 | 117.83 | 15.2 |
| 12.8 | 0.62 | 0.61 | 0.68 | 0.07 | -0.09 | -0.10 | 2.52 | 2.38 | 2.62 | -0.03 | 0.08 | 0.08 | 1.270 | 0.987 | 128.01 | 17.1 |
| 12.9 | 0.63 | 0.66 | 0.56 | 0.10 | -0.13 | -0.08 | 2.33 | 2.41 | 2.35 | -0.07 | 0.08 | 0.10 | 1.237 | 0.956 | 124.97 | 16.4 |
| 13.0 | 0.56 | 0.61 | 0.62 | 0.17 | -0.12 | -0.22 | 2.42 | 2.30 | 2.31 | -0.01 | 0.00 | 0.05 | 1.228 | 0.954 | 125.74 | 16.6 |
| 13.1 | 0.47 | 0.59 | 0.63 | 0.17 | -0.07 | -0.13 | 2.48 | 2.44 | 2.40 | -0.05 | 0.03 | 0.07 | 1.238 | 0.985 | 130.78 | 17.3 |
| 13.2 | 0.57 | 0.65 | 0.72 | 0.15 | -0.20 | -0.24 | 2.27 | 2.21 | 2.30 | 0.00 | 0.08 | -0.04 | 1.224 | 0.923 | 123.54 | 15.8 |
| 13.3 | 0.63 | 0.70 | 0.73 | 0.16 | -0.13 | -0.17 | 2.36 | 2.35 | 2.33 | -0.05 | -0.02 | -0.01 | 1.252 | 0.938 | 126.46 | 16.0 |
| 13.4 | 0.72 | 0.83 | 0.81 | 0.15 | -0.19 | -0.20 | 2.37 | 2.41 | 2.56 | 0.13 | -0.08 | -0.19 | 1.296 | 0.945 | 128.35 | 16.1 |
| 13.5 | 0.62 | 0.71 | 0.67 | 0.11 | -0.06 | -0.01 | 2.50 | 2.58 | 2.54 | 0.17 | -0.16 | -0.12 | 1.283 | 0.990 | 135.41 | 17.1 |
| 13.6 | 0.64 | 0.57 | 0.63 | 0.00 | -0.04 | -0.11 | 2.49 | 2.57 | 2.58 | 0.11 | -0.06 | -0.11 | 1.272 | 1.002 | 138.07 | 17.5 |
| 13.7 | 0.47 | 0.56 | 0.63 | 0.11 | -0.10 | -0.06 | 2.50 | 2.54 | 2.58 | 0.02 | -0.06 | -0.07 | 1.256 | 1.011 | 140.45 | 17.9 |
| 13.8 | 0.54 | 0.61 | 0.44 | 0.13 | -0.01 | -0.10 | 2.60 | 2.69 | 2.63 | 0.17 | -0.20 | -0.25 | 1.269 | 1.039 | 145.35 | 18.5 |
| 13.9 | 0.33 | 0.28 | 0.36 | -0.02 | 0.07 | -0.01 | 2.73 | 2.80 | 2.69 | 0.20 | -0.13 | -0.20 | 1.242 | 1.103 | 155.36 | 20.4 |
| 14.0 | 0.24 | 0.13 | 0.28 | -0.06 | 0.02 | 0.03 | 2.62 | 2.69 | 2.59 | 0.09 | -0.01 | -0.06 | 1.195 | 1.101 | 156.23 | 20.7 |
| 14.1 | 0.12 | 0.05 | 0.02 | -0.10 | -0.04 | 0.11 | 2.41 | 2.42 | 2.57 | 0.10 | -0.06 | -0.06 | 1.125 | 1.096 | 156.63 | 21.3 |
| 14.2 | -0.04 | -0.01 | -0.11 | -0.07 | 0.08 | 0.10 | 2.44 | 2.42 | 2.41 | 0.05 | -0.13 | -0.17 | 1.089 | 1.113 | 160.15 | 22.2 |
| 14.3 | -0.09 | -0.11 | -0.08 | -0.06 | 0.13 | 0.11 | 2.26 | 2.29 | 2.20 | -0.05 | -0.07 | 0.00 | 1.039 | 1.083 | 156.90 | 22.1 |
| 14.4 | -0.04 | -0.07 | -0.07 | -0.10 | 0.11 | 0.10 | 2.29 | 2.27 | 2.31 | 0.03 | 0.10 | 0.03 | 1.057 | 1.084 | 158.20 | 21.9 |
| 14.5 | -0.10 | -0.12 | -0.13 | -0.08 | 0.05 | 0.10 | 2.11 | 2.20 | 2.10 | -0.07 | 0.04 | -0.01 | 1.005 | 1.062 | 156.02 | 21.9 |
| 14.6 | -0.05 | -0.09 | -0.07 | -0.13 | 0.10 | 0.11 | 2.06 | 1.98 | 2.06 | -0.06 | 0.07 | 0.10 | 0.992 | 1.027 | 151.92 | 21.2 |
| 14.7 | -0.07 | -0.02 | -0.08 | 0.03 | 0.10 | 0.11 | 2.11 | 2.01 | 1.96 | -0.23 | 0.14 | 0.14 | 0.992 | 1.020 | 152.03 | 21.0 |
| 14.8 | -0.22 | -0.19 | -0.22 | 0.09 | -0.03 | -0.04 | 1.98 | 1.95 | 1.87 | -0.10 | 0.17 | 0.21 | 0.931 | 1.038 | 155.76 | 22.5 |
| 14.9 | -0.20 | -0.12 | -0.04 | 0.08 | -0.13 | -0.08 | 1.74 | 1.80 | 1.74 | -0.02 | 0.12 | 0.15 | 0.907 | 0.970 | 146.55 | 20.7 |
| 15.0 | -0.11 | -0.10 | -0.04 | 0.11 | -0.08 | -0.12 | 1.71 | 1.76 | 1.70 | -0.07 | 0.09 | 0.10 | 0.905 | 0.952 | 144.76 | 20.1 |
| 15.1 | -0.10 | -0.10 | -0.05 | 0.06 | -0.13 | -0.17 | 1.58 | 1.59 | 1.69 | 0.03 | 0.04 | 0.09 | 0.878 | 0.923 | 141.24 | 19.8 |
| 15.2 | 0.05 | 0.04 | 0.04 | 0.04 | -0.09 | -0.14 | 1.59 | 1.62 | 1.57 | 0.01 | 0.02 | -0.01 | 0.905 | 0.882 | 135.82 | 17.9 |
| 15.3 | 0.12 | 0.10 | 0.13 | -0.01 | -0.11 | -0.07 | 1.50 | 1.49 | 1.43 | -0.08 | 0.08 | 0.07 | 0.892 | 0.825 | 127.89 | 16.2 |
| 15.5 | 0.05 | 0.11 | 0.23 | 0.18 | -0.18 | -0.17 | 1.68 | 1.65 | 1.71 | -0.02 | 0.02 | 0.01 | 0.952 | 0.881 | 138.44 | 17.3 |
| 16.0 | 0.07 | 0.11 | 0.18 | 0.09 | -0.08 | -0.15 | 1.57 | 1.56 | 1.60 | 0.10 | -0.08 | -0.09 | 0.923 | 0.855 | 138.64 | 16.9 |
| 16.5 | 0.21 | 0.20 | 0.20 | 0.01 | -0.06 | -0.08 | 1.33 | 1.35 | 1.33 | 0.03 | -0.12 | -0.13 | 0.881 | 0.759 | 126.90 | 14.5 |
| 17.0 | 0.32 | 0.30 | 0.22 | -0.12 | 0.13 | 0.15 | 1.03 | 1.01 | 1.05 | 0.08 | -0.13 | -0.15 | 0.821 | 0.628 | 108.16 | 11.5 |
| 17.5 | 0.53 | 0.62 | 0.58 | 0.02 | -0.05 | 0.01 | 1.28 | 1.27 | 1.22 | -0.05 | 0.04 | 0.05 | 0.990 | 0.633 | 112.35 | 9.2 |
| 18.0 | 0.90 | 0.87 | 0.85 | 0.14 | -0.11 | -0.12 | 1.54 | 1.73 | 1.75 | 0.21 | -0.23 | -0.27 | 1.176 | 0.712 | 129.89 | 10.3 |
| 18.5 | -0.01 | -0.01 | -0.06 | -0.19 | 0.21 | 0.22 | 1.62 | 1.62 | 1.62 | 0.02 | 0.09 | 0.04 | 0.893 | 0.908 | 170.24 | 19.5 |
| 19.0 | 0.00 | -0.06 | -0.07 | -0.04 | 0.02 | 0.07 | 1.19 | 1.23 | 1.23 | 0.01 | 0.00 | 0.00 | 0.766 | 0.795 | 153.13 | 18.3 |
| 19.5 | 0.08 | 0.05 | 0.04 | -0.15 | 0.12 | 0.17 | 1.32 | 1.35 | 1.38 | 0.00 | -0.02 | 0.00 | 0.838 | 0.804 | 158.91 | 17.0 |
| 20.0 | -0.20 | -0.23 | -0.25 | -0.05 | 0.05 | 0.04 | 1.07 | 1.05 | 1.02 | -0.10 | 0.08 | 0.14 | 0.648 | 0.806 | 163.30 | 23.6 |
| 20.5 | 0.03 | 0.02 | 0.06 | -0.01 | -0.02 | 0.00 | 0.60 | 0.56 | 0.57 | -0.02 | 0.03 | 0.03 | 0.555 | 0.520 | 108.03 | 17.4 |
| 21.0 | 0.27 | 0.29 | 0.26 | 0.03 | -0.01 | -0.04 | 0.63 | 0.62 | 0.63 | -0.03 | 0.02 | 0.03 | 0.693 | 0.452 | 96.17 | 9.7 |
| 21.5 | 0.38 | 0.37 | 0.41 | 0.02 | -0.02 | -0.03 | 0.60 | 0.63 | 0.58 | -0.04 | 0.01 | 0.03 | 0.743 | 0.405 | 88.30 | 7.2 |
| 22.0 | 0.56 | 0.54 | 0.56 | 0.01 | 0.01 | 0.01 | 0.55 | 0.55 | 0.55 | 0.02 | -0.01 | -0.03 | 0.816 | 0.337 | 75.09 | 4.3 |
| 22.5 | 0.80 | 0.77 | 0.76 | -0.02 | 0.06 | 0.04 | 0.75 | 0.75 | 0.72 | -0.01 | 0.01 | 0.02 | 0.961 | 0.384 | 87.51 | 3.8 |
| 23.0 | 0.94 | 0.92 | 0.93 | 0.02 | 0.07 | 0.01 | 1.03 | 1.08 | 1.05 | -0.03 | 0.08 | 0.09 | 1.081 | 0.487 | 113.57 | 5.4 |
| 23.5 | 0.87 | 0.86 | 0.90 | -0.03 | 0.05 | 0.11 | 1.50 | 1.43 | 1.40 | -0.01 | -0.08 | -0.06 | 1.133 | 0.638 | 151.98 | 8.6 |
| 24.0 | 0.59 | 0.57 | 0.55 | -0.03 | 0.09 | 0.12 | 1.90 | 1.84 | 1.76 | -0.20 | 0.28 | 0.25 | 1.117 | 0.821 | 199.60 | 13.4 |
| 24.5 | -0.47 | -0.34 | -0.31 | 0.23 | -0.15 | -0.21 | 1.75 | 1.88 | 1.83 | 0.16 | -0.22 | -0.24 | 0.862 | 1.057 | 262.56 | 25.9 |
| 25.0 | -0.81 | -0.82 | -0.85 | -0.12 | 0.17 | 0.16 | 0.92 | 0.92 | 0.91 | 0.03 | -0.01 | -0.04 | 0.452 | 1.014 | 257.03 | 42.0 |

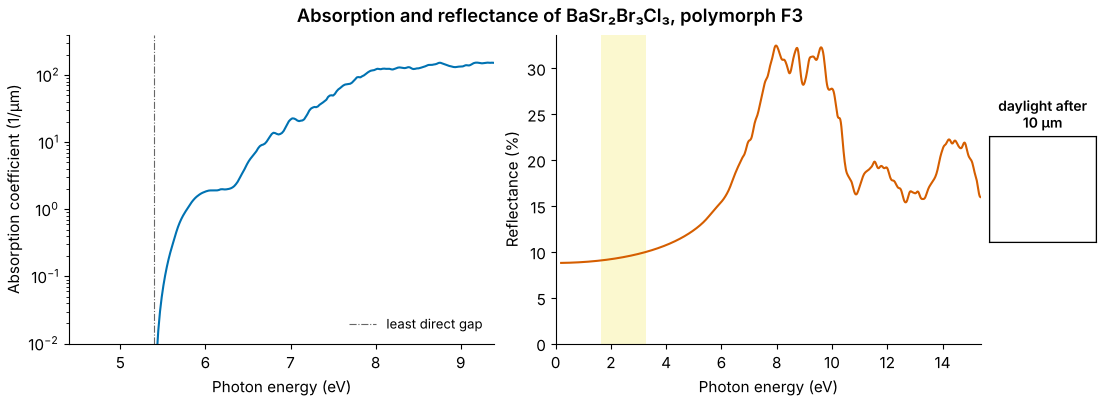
Ordering F3-11 (P1). The absorption coefficient of the mean permittivity (left), and the reflectance face on as a mean over polarisations, smoothed by 0.05 eV (middle), moved up by 0.71 eV to HSE06's gap. Yellow marks the visible range. The square is the colour of daylight after 10 µm of the crystal, with no loss to reflection.

Daylight that has passed 10 µm of the crystal has the CIELAB coordinates L* 100, a* 0, b* 0, which is colourless. With no shift it has L* 100, a* 0, b* 0, which is colourless. Daylight and the eye are the CIE's standards, D65 and the observer of 1931.

These are the most prominent peaks of the mean ε₂ between bands below 15 eV, after smoothing by 0.1 eV. The shares are those of the transitions within 0.25 eV of each, by the shells on which they start and end.

| Energy (eV) | ε₂ | Largest shares |
| --- | --- | --- |
| 8.00 | 7.88 | Br p → Sr d 33%, Cl p → Sr d 16% and Br p → Ba d 14% |

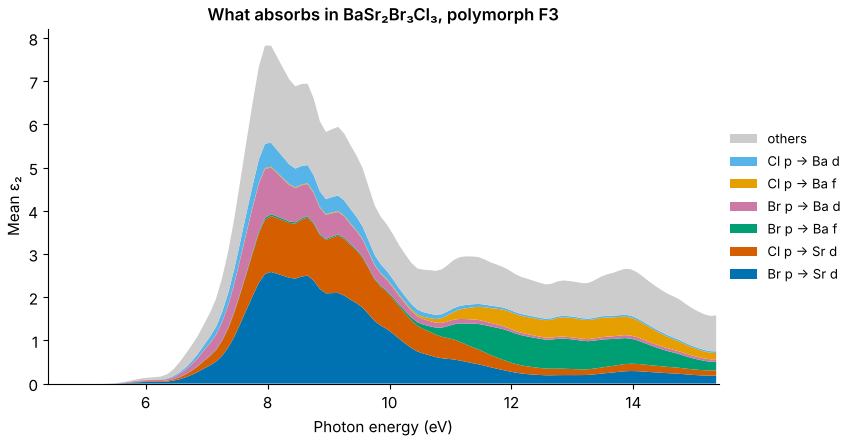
Ordering F3-11 (P1). The mean ε₂, moved up by 0.71 eV to HSE06's gap, smoothed by 0.1 eV and split by the shells on which its transitions start and end. The shares are those at the coarser mesh's points, by the states' weights in the atoms' spheres.

#### Energy loss and films

A fast electron loses energy in proportion to −Im(1/ε), which peaks at a plasmon, where ε₁ passes through zero. A peak at which ε₁ stays far from zero comes from transitions between bands, and the main plasmon can lie above the range shown. Local fields, which are left out, move such peaks, and transitions above 30 eV count here only by their static part.

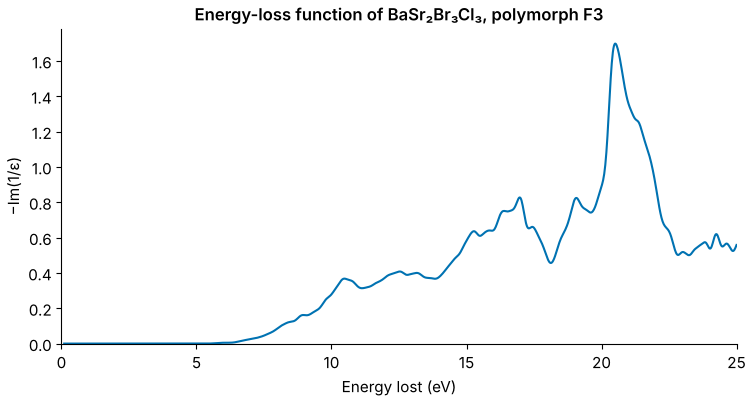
Ordering F3-11 (P1). The loss function of the mean permittivity, as fast electrons would see it at small angles, moved up by 0.71 eV to HSE06's gap, smoothed by 0.1 eV.

| Peak (eV) | −Im(1/ε) | ε₁ there | ε₂ there |
| --- | --- | --- | --- |
| 16.98 | 0.83 | 0.25 | 1.08 |
| 20.50 | 1.70 | 0.04 | 0.58 |

A free-standing film of thickness d passes the share |(1 − r²) e^(iδ) / (1 − r² e^(2iδ))|² of the light, with r = (√ε − 1)/(√ε + 1) and δ = 2π √ε d/λ. The table gives it in %, for the mean permittivity.

| Wavelength (nm) | 50 nm | 200 nm | 1000 nm |
| --- | --- | --- | --- |
| 193 | 52.3 | 39.7 | 2.5 |
| 248 | 87.1 | 65.4 | 82.7 |
| 355 | 66.9 | 87.0 | 96.7 |
| 405 | 67.6 | 94.7 | 68.1 |
| 486 | 71.0 | 69.0 | 83.8 |
| 589 | 75.9 | 79.6 | 73.0 |
| 656 | 78.8 | 92.7 | 77.0 |
| 1064 | 89.6 | 77.7 | 70.0 |
| 1550 | 94.6 | 70.2 | 72.9 |
| 2500 | 97.8 | 78.7 | 70.4 |

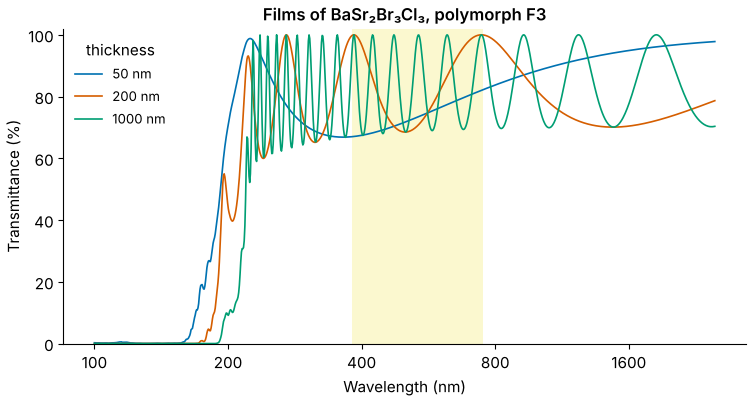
Ordering F3-11 (P1). The transmittance of free-standing films of fine grains, with their interference fringes, moved up by 0.71 eV to HSE06's gap. Yellow marks the visible range.

#### Refractive index

Under the gap the principal indices are the roots of the tensor's eigenvalues, and the birefringence is the greatest less the least. The lattice's part, which lowers the index in the infrared, is left out.

| Wavelength (nm) | Least | Middle | Greatest | Mean | Birefringence |
| --- | --- | --- | --- | --- | --- |
| 248 | 2.071 | 2.090 | 2.091 | 2.084 | 0.019 |
| 355 | 1.931 | 1.941 | 1.941 | 1.938 | 0.010 |
| 405 | 1.907 | 1.916 | 1.916 | 1.913 | 0.009 |
| 486 | 1.884 | 1.892 | 1.892 | 1.890 | 0.008 |
| 589 | 1.869 | 1.876 | 1.876 | 1.874 | 0.008 |
| 656 | 1.863 | 1.870 | 1.870 | 1.867 | 0.007 |
| 1064 | 1.847 | 1.854 | 1.854 | 1.852 | 0.007 |
| 1550 | 1.842 | 1.849 | 1.849 | 1.847 | 0.007 |
| 2500 | 1.840 | 1.846 | 1.847 | 1.844 | 0.007 |
| 5000 | 1.839 | 1.845 | 1.845 | 1.843 | 0.007 |

The Abbe number is (n₅₈₉ − 1)/(n₄₈₆ − n₆₅₆) = 0.8737/0.02209 = 40. Infrared phonons and excitons, which are missing, would both lower it.

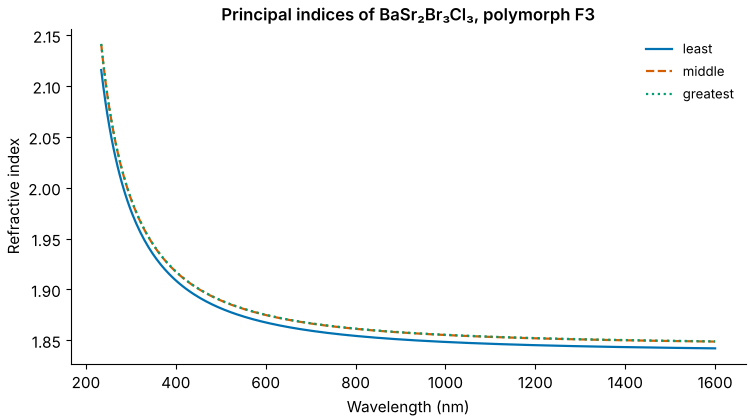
Ordering F3-11 (P1). The three principal refractive indices where the crystal doesn't absorb by direct transitions, moved up by 0.71 eV to HSE06's gap. The lattice's part is left out.

Up to 4.05 eV the mean permittivity fits Sellmeier's form n² = 1.6229 + 1.7724 λ²/(λ² − 0.02123), with λ in µm, and misses by 1.1e-04 as a root mean square. From it come the group index, n − λ dn/dλ, and the dispersion of the group velocity, λ³/(2πc²) d²n/dλ². The lattice's part, which turns the dispersion negative in the infrared, is left out.

| Wavelength (nm) | Index | Group index | Dispersion (fs²/mm) |
| --- | --- | --- | --- |
| 355 | 1.938 | 2.160 | 518 |
| 405 | 1.913 | 2.071 | 398 |
| 486 | 1.890 | 1.991 | 293 |
| 589 | 1.874 | 1.939 | 221 |
| 656 | 1.867 | 1.919 | 191 |
| 1064 | 1.852 | 1.870 | 108 |
| 1550 | 1.847 | 1.856 | 72 |
| 2500 | 1.844 | 1.848 | 44 |

#### Excitons

The band structure's run gave the edges' curvatures along x, y and z, as inverse masses in units of the free electron's: 0.955, 0.882, 0.808 for holes and 1.827, 1.837, 1.827 for electrons. Their means are 0.882 and 1.830, so the reduced mass is μ = 1/(0.882 + 1.830) = 0.369. With the electronic permittivity ε = 3.40, the hydrogen model binds an exciton by 13.606 eV × μ/ε² = 435 meV, at a radius of 0.529 Å × ε/μ = 4.9 Å. That radius is under 8 Å, the least at which the model is trusted here, so the number only says that the exciton is tightly bound.

#### Error bars

Each value was found again from the coarser mesh's spectrum, and with the gap raised by its own error bar. Its error bar is the root of the sum of the two changes' squares. That covers the sampling of the Brillouin zone alone. The last column has each value with r²SCAN+rVV10's own gap, and so shows how much it hangs on the functional. Neither covers excitons, local fields or the lattice's motion.

|  | Finer mesh | Coarser mesh | Gap raised by its error bar | ± | With no shift |
| --- | --- | --- | --- | --- | --- |
| Mean electronic permittivity after the shift | 3.395 | 3.393 | 3.391 | 0.004 | 3.573 |
| Least principal permittivity | 3.379 | 3.377 | 3.375 | 0.004 | 3.554 |
| Greatest principal permittivity | 3.404 | 3.401 | 3.400 | 0.004 | 3.582 |
| Mean index at 589 nm | 1.8737 | 1.8732 | 1.8726 | 0.0013 | 1.9296 |
| Birefringence at 589 nm without local fields | 0.0076 | 0.0073 | 0.0076 | 0.0003 | 0.0087 |
| Abbe number | 39.5 | 39.6 | 39.7 | 0.2 | 32.7 |
| Energy at which absorption first reaches 1 per µm (eV) | 5.783 | 5.928 | 5.798 | 0.147 | 5.105 |
| Absorption 0.5 eV above the least direct gap (1/µm) | 1.54 | 0.89 | 1.55 | 0.65 | 1.35 |
| Absorption 1 eV above the least direct gap (1/µm) | 2.81 | 3.69 | 2.82 | 0.87 | 2.48 |
| Reflectance at 589 nm (%) | 9.24 | 9.24 | 9.23 | 0.02 | 10.07 |

The error bar of HSE06's gaps is the 0.0159 eV between its two meshes, and covers the mesh alone.

### Ordering F3-1 (P-6)

#### Set-up

The cell has 9 atoms, and these vectors in Å, which fix the axes x, y and z and all fractional coordinates: a₁ = (0.0000, 0.0000, 4.5934); a₂ = (7.9754, 0.0000, 0.0000); a₃ = (-3.9877, 6.9069, 0.0000). The ground state is that of r²SCAN+rVV10 in VASP, at 600 eV on a 5×4×4 mesh, with 72 valence electrons.

```
       N       E                     dE             d eps       ncg     rms          rms(c)
DAV:   1    -0.147503691492E+03   -0.14750E+03   -0.21381E+00  1304   0.833E+00    0.146E+01
DAV:   2    -0.147490290614E+03    0.13401E-01   -0.13873E-01  2032   0.287E+00    0.828E+00
DAV:   3    -0.147480703365E+03    0.95872E-02   -0.10865E-01  1688   0.140E+00    0.163E+00
DAV:   4    -0.147478983308E+03    0.17201E-02   -0.17156E-02  1780   0.768E-01    0.581E-01
DAV:   5    -0.147479139129E+03   -0.15582E-03   -0.14863E-03  1796   0.197E-01    0.101E+00
DAV:   6    -0.147478885028E+03    0.25410E-03   -0.99371E-04  1856   0.153E-01    0.817E-02
DAV:   7    -0.147478883431E+03    0.15970E-05   -0.89785E-05  1724   0.458E-02    0.671E-02
DAV:   8    -0.147478880634E+03    0.27975E-05   -0.23216E-05  1720   0.209E-02    0.286E-02
DAV:   9    -0.147478881374E+03   -0.74014E-06   -0.34803E-06  1112   0.104E-02
   1 F= -.14747888E+03 E0= -.14747888E+03  d E =-.118980E-23
```

Its density was then held while many empty bands were found on other meshes. ε₂ is the sum of the squared dipoles of all the vertical transitions at each energy, integrated by tetrahedra, and ε₁ follows from it by the Kramers–Kronig relation. This treats electrons and holes as independent, so it has no excitons, no local fields and no transitions that need a phonon. These are the optical run's main settings.

```
ENCUT = 600
NBANDS = 122
ISMEAR = -5
SIGMA = 0.03
METAGGA = R2SCAN
LUSE_VDW = True
BPARAM = 11.95
CPARAM = 0.0093
ICHARG = 11
LOPTICS = True
OMEGAMAX = 120
NEDOS = 12001
CSHIFT = 1e-06
```

#### Convergence

On the 4×3×3 mesh VASP's real part begins with the static tensor:

```
  frequency dependent      REAL DIELECTRIC FUNCTION (independent particle, no local field effects) density-density
     E(ev)        X           Y           Z          XY          YZ          ZX
    0.000000    3.580948    3.580948    3.546766    0.000000   -0.000000   -0.000000
```

On the 6×4×4 mesh VASP's real part begins with the static tensor:

```
  frequency dependent      REAL DIELECTRIC FUNCTION (independent particle, no local field effects) density-density
     E(ev)        X           Y           Z          XY          YZ          ZX
    0.000000    3.582740    3.582740    3.551056    0.000000   -0.000000    0.000000
```

| Mesh | Distinct points | Bands | Complete to (eV) | Least direct gap (eV) | ε₁(0) along x | Along y | Along z | Mean |
| --- | --- | --- | --- | --- | --- | --- | --- | --- |
| 4×3×3 | 9 | 124 | 24.8 | 4.673 | 3.581 | 3.581 | 3.547 | 3.570 |
| 6×4×4 | 16 | 124 | 24.85 | 4.673 | 3.583 | 3.583 | 3.551 | 3.572 |

A run is complete up to its top band's lowest level, measured from the valence top. VASP rounds the number of bands up to suit its processors, so two meshes can have unlike numbers. The finer mesh is the one used from here on. As a check, the static limit was also summed directly from the dipoles at the mesh's points, as ε = 1 + (8π e²/V) Σ w r²/ΔE, where r² is the squared dipole as a mean over x, y and z, with e² = 14.400 eV Å, V = 253.03 Å³ and w each point's weight with its spins. That gives 3.574, against 3.572 from VASP. Up to 22 eV, where both runs are complete, this sum is 3.435 on the coarser mesh and 3.435 on the finer. The table shows how this sum and the oscillator strengths build up with the transitions' energy.

| Up to (eV) | ε₁(0) so far | Electrons' worth of strength |
| --- | --- | --- |
| 5 | 1.001 | 0.00 |
| 6 | 1.032 | 0.19 |
| 7 | 1.279 | 2.20 |
| 8 | 1.908 | 8.67 |
| 9 | 2.323 | 14.16 |
| 10 | 2.538 | 17.68 |
| 11 | 2.710 | 21.17 |
| 12 | 2.844 | 24.41 |
| 14 | 3.084 | 31.83 |
| 16 | 3.215 | 37.19 |
| 18 | 3.326 | 43.12 |
| 20 | 3.398 | 47.83 |
| 22 | 3.435 | 50.85 |
| 24 | 3.515 | 58.72 |
| 26 | 3.547 | 62.27 |
| 28 | 3.557 | 63.59 |
| 30 | 3.563 | 64.52 |
| all | 3.574 | 66.71 |

A complete set of bands would give about the cell's 72 electrons, so 5 are missing, all in transitions above 24.85 eV. One electron's strength at the energy ΔE adds (4π e² ħ²/mV)/ΔE² = 5.45 eV²/ΔE² to the static permittivity. So the permittivity here is too low, by at most 5 × 5.45/24.85² = 0.05, and by less as far as those transitions lie higher.

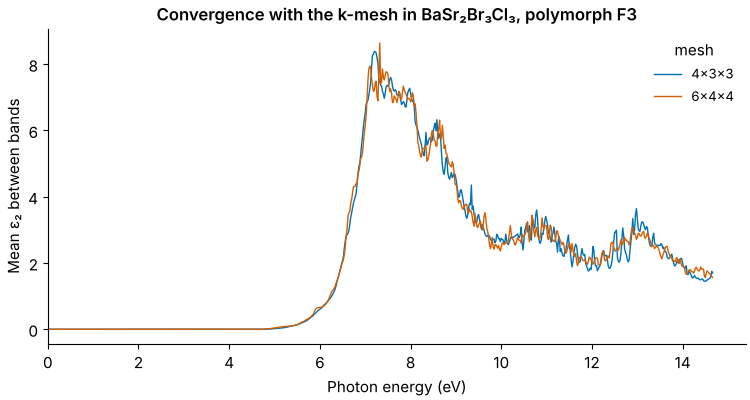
Ordering F3-1 (P-6). The mean ε₂ of transitions between bands on each k-mesh, as calculated, with no shift and no further smoothing.

#### The gap

The band edges were sought on the finer mesh and in a further run at the held density, at Γ and at the band edges' own points. These are VASP's levels in eV round the gap, where the edges and the least direct gap lie.

```
 k-point     1 :       0.0000    0.0000    0.0000
  band No.  band energies     occupation
     35       1.4913      2.00000
     36       1.4913      2.00000
     37       6.1645      0.00000
     38       7.3059      0.00000
```

So r²SCAN+rVV10 has the valence top at Γ and the conduction bottom at Γ, and its gap is 6.1645 − 1.4913 = 4.673 eV. The least direct gap is 4.673 eV, at Γ.

A semilocal functional tends to make gaps too narrow, so the levels were calculated again in the hybrid HSE06. A gap needs fewer k-points than a spectrum does. It was run at 500 eV on a 3×2×2 mesh, with the band edges' own points added at no weight where the mesh lacks them. r²SCAN was run first with the same settings and no rVV10, to give the starting orbitals and a gap to compare with.

```
 k-point     1 :       0.0000    0.0000    0.0000
  band No.  band energies     occupation
     35       1.5010      2.00000
     36       1.5010      2.00000
     37       6.2328      0.00000
     38       7.3640      0.00000
```

Its gap is 6.2328 − 1.5010 = 4.732 eV, and its least direct gap among these few points 4.732 eV. The hybrid then took these settings and cycles.

```
ENCUT = 500
NBANDS = 48
GGA = PE
LHFCALC = True
HFSCREEN = 0.20787
PRECFOCK = Fast
```

```
       N       E                     dE             d eps       ncg     rms          rms(c)
DAV:   1    -0.547764858705E+02   -0.54776E+02   -0.13622E+00   472   0.759E+00    0.322E+00
DAV:   2    -0.547876133947E+02   -0.11128E-01   -0.71142E-02   608   0.191E+00    0.541E+00
DAV:   3    -0.547875902135E+02    0.23181E-04   -0.20200E-03   540   0.280E-01    0.462E+00
DAV:   4    -0.547873695268E+02    0.22069E-03   -0.10654E-03   444   0.162E-01    0.356E+00
DAV:   5    -0.547873976911E+02   -0.28164E-04   -0.33771E-04   328   0.143E-01    0.270E+00
DAV:   6    -0.547874562543E+02   -0.58563E-04   -0.22028E-04   292   0.201E-01    0.203E+00
DAV:   7    -0.547875127242E+02   -0.56470E-04   -0.24370E-04   252   0.173E-01
   1 F= -.54787513E+02 E0= -.54787513E+02  d E =-.108128E-13
```

These are its levels at every point that was run.

```
 k-point     1 :       0.0000    0.0000    0.0000
  band No.  band energies     occupation
     35       1.0016      2.00000
     36       1.0016      2.00000
     37       6.3848      0.00000
     38       7.5038      0.00000
 k-point     2 :       0.3333    0.0000    0.0000
  band No.  band energies     occupation
     35       0.7115      2.00000
     36       0.7115      2.00000
     37       7.8338      0.00000
     38       8.0839      0.00000
 k-point     3 :       0.0000    0.5000    0.0000
  band No.  band energies     occupation
     35       0.7608      2.00000
     36       0.8807      2.00000
     37       7.2242      0.00000
     38       7.4474      0.00000
 k-point     4 :       0.3333    0.5000    0.0000
  band No.  band energies     occupation
     35       0.8067      2.00000
     36       0.8934      2.00000
     37       7.9393      0.00000
     38       8.3800      0.00000
```

The valence top lies at Γ and the conduction bottom at Γ, so the gap is 6.3848 − 1.0016 = 5.383 eV. Among these points the least direct gap is 5.383 eV, at Γ. At the same settings the hybrid thus changes the gap by +0.651 eV. Those settings, with no rVV10, a lower cutoff and fewer points, take the gap from r²SCAN+rVV10's 4.673 to 4.732 eV, which no error bar here covers. Against the gap of the spectrum's own bands, HSE06's lies 5.3832 − 4.6732 = 0.7100 eV higher. Moving all their empty levels up by that puts their least direct gap at 4.673 + 0.710 = 5.38 eV.

For an error bar both were run again on a 2×2×2 mesh. First r²SCAN, then HSE06:

```
 k-point     1 :       0.0000    0.0000    0.0000
  band No.  band energies     occupation
     35       1.5031      2.00000
     36       1.5031      2.00000
     37       6.2349      0.00000
     38       7.3633      0.00000
```

```
 k-point     1 :       0.0000    0.0000    0.0000
  band No.  band energies     occupation
     35       1.0029      2.00000
     36       1.0029      2.00000
     37       6.3862      0.00000
     38       7.5110      0.00000
```

Here the gaps are 6.2349 − 1.5031 = 4.732 eV and 6.3862 − 1.0029 = 5.383 eV, so the hybrid's change is +0.652 eV. HSE06's gaps on the two meshes differ by |5.3832 − 5.3833| = 0.0001 eV.

Heavy atoms' orbitals make up part of the band edges, so r²SCAN was also run with spinors and spin–orbit coupling, self-consistently on a 3×2×2 mesh with the band edges' own points added. Without the coupling it gave edges that are already printed above. These are the edges with it, where each level holds one electron.

```
 k-point     1 :       0.0000    0.0000    0.0000
  band No.  band energies     occupation
     69       1.5769      1.00000
     70       1.5769      1.00000
     71       1.6309      1.00000
     72       1.6309      1.00000
     73       6.2313      0.00000
     74       6.2313      0.00000
     75       7.3389      0.00000
     76       7.3389      0.00000
```

The gap goes from 6.2328 − 1.5010 = 4.732 eV to 6.2313 − 1.6309 = 4.600 eV, a change of -0.131 eV. Added to HSE06's gap, that gives 5.25 eV. The spectrum below leaves the coupling out.

#### Which transitions are allowed

A transition's oscillator strength along an axis is f = ΔE |r|² / (ħ²/2m), with r the dipole between its two states, read from VASP's file WAVEDER. It is added up over degenerate levels, for one spin. ħ²/2m is 3.810 eV Å². Here and below, physical constants are CODATA's. V1 is the highest filled band and C1 the lowest empty one. Here a transition counts as allowed if f reaches 0.05 along some axis, as forbidden if it stays under 0.001, and as weak in between. These are the lowest at the points of the further run, among those from at most the 11 highest filled bands to at most the 7 lowest empty ones, with r²SCAN+rVV10's own energies.

At Γ:

| ΔE (eV) | From | To | r² along x, y, z (Å²) | f along x | f along y | f along z | Kind |
| --- | --- | --- | --- | --- | --- | --- | --- |
| 4.673 | V1+2 (Br p 67% and Cl p 30%) | C1 (Sr d 43% and Ba d 29%) | 0.2536, 0.2536, 0.0000 | 0.3110 | 0.3110 | 0.0000 | allowed |
| 4.769 | V3 (Br p 67% and Cl p 30%) | C1 (Sr d 43% and Ba d 29%) | 0.0000, 0.0000, 0.0135 | 0.0000 | 0.0000 | 0.0169 | weak |
| 5.292 | V4 (Br p 78% and Cl p 17%) | C1 (Sr d 43% and Ba d 29%) | 0.0000, 0.0000, 0.0000 | 0.0000 | 0.0000 | 0.0000 | forbidden |
| 5.535 | V5 (Cl p 58% and Br p 36%) | C1 (Sr d 43% and Ba d 29%) | 0.0000, 0.0000, 0.0000 | 0.0000 | 0.0000 | 0.0000 | forbidden |
| 5.622 | V6+7 (Br p 79% and Cl p 17%) | C1 (Sr d 43% and Ba d 29%) | 0.5124, 0.5124, 0.0000 | 0.7561 | 0.7561 | 0.0000 | allowed |
| 5.792 | V8+9 (Br p 89%) | C1 (Sr d 43% and Ba d 29%) | 0.0000, 0.0000, 0.0000 | 0.0000 | 0.0000 | 0.0000 | forbidden |
| 5.815 | V1+2 (Br p 67% and Cl p 30%) | C2+3 (Sr d 49% and Ba d 31%) | 0.0218, 0.0219, 0.0000 | 0.0333 | 0.0335 | 0.0000 | weak |
| 5.910 | V3 (Br p 67% and Cl p 30%) | C2+3 (Sr d 49% and Ba d 31%) | 0.0000, 0.0000, 0.0000 | 0.0000 | 0.0000 | 0.0000 | forbidden |
| 5.973 | V1+2 (Br p 67% and Cl p 30%) | C4 (Sr s 41%, Br s 25% and Cl s 18%) | 1.0088, 1.0088, 0.0000 | 1.5816 | 1.5815 | 0.0000 | allowed |
| 6.068 | V3 (Br p 67% and Cl p 30%) | C4 (Sr s 41%, Br s 25% and Cl s 18%) | 0.0000, 0.0000, 1.4067 | 0.0000 | 0.0000 | 2.2405 | allowed |
| 6.087 | V10+11 (Cl p 62% and Br p 30%) | C1 (Sr d 43% and Ba d 29%) | 0.0314, 0.0314, 0.0000 | 0.0502 | 0.0502 | 0.0000 | allowed |
| 6.433 | V4 (Br p 78% and Cl p 17%) | C2+3 (Sr d 49% and Ba d 31%) | 0.0782, 0.0782, 0.0000 | 0.1321 | 0.1321 | 0.0000 | allowed |

The lowest transition, at Γ, goes from Br p 67% and Cl p 30% to Sr d 43% and Ba d 29%. It is allowed, with f = 0.311 along y.

#### The spectrum

These are rows of VASP's imaginary part, every 0.1 eV and then every 0.5, on the 6×4×4 mesh, from just under the gap, before any shift.

```
  frequency dependent IMAGINARY DIELECTRIC FUNCTION (independent particle, no local field effects) density-density
     E(ev)      X         Y         Z        XY        YZ        ZX
    4.400000    0.000000    0.000000    0.000000    0.000000    0.000000    0.000000
    4.500000    0.000000    0.000000    0.000000    0.000000    0.000000    0.000000
    4.600000    0.000000    0.000000    0.000000    0.000000    0.000000    0.000000
    4.700000    0.000403    0.000403    0.000005   -0.000000   -0.000000    0.000000
    4.800000    0.009008    0.009008    0.000125    0.000000   -0.000000    0.000000
    4.900000    0.029099    0.029099    0.000496    0.000000    0.000000   -0.000000
    5.000000    0.060776    0.060776    0.001149    0.000000   -0.000000    0.000000
    5.100000    0.090486    0.090486    0.002449    0.000000   -0.000000    0.000000
    5.200000    0.119167    0.119167    0.004277    0.000000    0.000000    0.000000
    5.300000    0.134009    0.134009    0.005884    0.000000    0.000000    0.000000
    5.400000    0.155553    0.155553    0.007866   -0.000000    0.000000    0.000000
    5.500000    0.205916    0.205916    0.011651    0.000000   -0.000000    0.000000
    5.600000    0.318277    0.318277    0.017988    0.000000   -0.000000    0.000000
    5.700000    0.423162    0.423162    0.029082    0.000000    0.000000    0.000000
    5.800000    0.536266    0.536266    0.050490   -0.000000    0.000000   -0.000000
    5.900000    0.825798    0.825798    0.130385    0.000000    0.000000   -0.000000
    6.000000    0.907370    0.907370    0.186811    0.000000   -0.000000    0.000000
    6.100000    0.957962    0.957962    0.271776    0.000000    0.000000    0.000000
    6.200000    1.149055    1.149055    0.480793    0.000000    0.000000   -0.000000
    6.300000    1.435230    1.435230    0.718132   -0.000000    0.000000   -0.000000
    6.400000    1.873859    1.873859    0.891365   -0.000000    0.000000   -0.000000
    6.500000    2.407125    2.407125    1.228797    0.000000    0.000000    0.000000
    6.600000    3.151068    3.151068    2.775733    0.000000    0.000000    0.000000
    6.700000    3.609304    3.609304    4.546962    0.000000    0.000000    0.000000
    6.800000    4.093149    4.093149    4.965245    0.000000   -0.000000    0.000000
    6.900000    5.022698    5.022698    5.304714    0.000000    0.000000    0.000000
    7.000000    6.142508    6.142508    6.106172    0.000000   -0.000000    0.000000
    7.100000    7.333656    7.333656    9.095871    0.000000    0.000000    0.000000
    7.200000    6.808429    6.808429    7.871997   -0.000000    0.000000    0.000000
    7.300000    7.232408    7.232408    8.595261   -0.000000    0.000000   -0.000000
    7.400000    7.107448    7.107448    8.262322    0.000000    0.000000    0.000000
    7.500000    7.217278    7.217278    8.645898   -0.000000    0.000000   -0.000000
    7.600000    6.794770    6.794770    6.931623    0.000000    0.000000   -0.000000
    7.700000    6.912474    6.912474    6.673556    0.000000   -0.000000    0.000000
    7.800000    6.942157    6.942157    6.885286   -0.000000    0.000000    0.000000
    7.900000    6.899471    6.899471    7.472656   -0.000000    0.000000    0.000000
    8.000000    6.906424    6.906424    6.652189   -0.000000   -0.000000    0.000000
    8.100000    7.231437    7.231437    6.126787   -0.000000    0.000000    0.000000
    8.200000    5.391172    5.391172    5.288946    0.000000    0.000000    0.000000
    8.300000    5.221337    5.221337    5.945538    0.000000    0.000000   -0.000000
    8.400000    4.981422    4.981422    5.720449   -0.000000    0.000000    0.000000
    8.500000    5.946044    5.946044    6.232034    0.000000   -0.000000   -0.000000
    8.600000    5.960747    5.960747    5.875901    0.000000    0.000000   -0.000000
    8.700000    6.970356    6.970356    5.211123   -0.000000    0.000000   -0.000000
    8.800000    5.462113    5.462113    5.103021    0.000000   -0.000000   -0.000000
    8.900000    4.747593    4.747593    5.084107    0.000000    0.000000    0.000000
    9.000000    4.301226    4.301226    4.468855   -0.000000   -0.000000   -0.000000
    9.100000    3.895101    3.895101    3.818273   -0.000000    0.000000    0.000000
    9.200000    3.972189    3.972189    3.224888    0.000000    0.000000   -0.000000
    9.300000    3.425924    3.425924    3.974380   -0.000000   -0.000000   -0.000000
    9.400000    3.112557    3.112557    2.914738    0.000000   -0.000000   -0.000000
    9.500000    3.120296    3.120296    3.320561   -0.000000    0.000000   -0.000000
    9.600000    3.254280    3.254280    2.839931   -0.000000   -0.000000    0.000000
    9.700000    3.022585    3.022585    2.843023   -0.000000    0.000000    0.000000
    9.800000    3.037050    3.037050    2.307463    0.000000    0.000000    0.000000
    9.900000    2.713814    2.713814    2.070322   -0.000000   -0.000000    0.000000
   10.000000    2.736569    2.736569    2.012263    0.000000    0.000000    0.000000
   10.100000    2.834721    2.834721    2.246625   -0.000000    0.000000   -0.000000
   10.200000    3.636942    3.636942    2.331170    0.000000    0.000000    0.000000
   10.300000    2.699366    2.699366    2.205695   -0.000000    0.000000    0.000000
   10.400000    2.989799    2.989799    1.874377   -0.000000   -0.000000   -0.000000
   10.500000    3.129723    3.129723    2.191358    0.000000    0.000000    0.000000
   10.600000    2.934641    2.934641    2.520109   -0.000000    0.000000    0.000000
   10.700000    3.283319    3.283319    3.207385    0.000000    0.000000    0.000000
   10.800000    2.830193    2.830193    2.815699    0.000000    0.000000    0.000000
   10.900000    3.416662    3.416662    3.637701   -0.000000    0.000000   -0.000000
   11.000000    3.256822    3.256822    2.966680    0.000000    0.000000   -0.000000
   11.100000    3.117721    3.117721    3.038629   -0.000000   -0.000000   -0.000000
   11.200000    2.725825    2.725825    2.775378   -0.000000   -0.000000    0.000000
   11.300000    2.691317    2.691317    2.583302    0.000000   -0.000000    0.000000
   11.400000    2.585793    2.585793    1.968479   -0.000000    0.000000    0.000000
   11.500000    2.766757    2.766757    2.328124    0.000000    0.000000    0.000000
   11.600000    2.379359    2.379359    1.775891   -0.000000    0.000000    0.000000
   11.700000    2.077689    2.077689    1.811619   -0.000000   -0.000000    0.000000
   11.800000    2.017080    2.017080    2.166414    0.000000    0.000000    0.000000
   11.900000    1.911800    1.911800    2.024196    0.000000    0.000000   -0.000000
   12.000000    2.024576    2.024576    1.991238    0.000000   -0.000000    0.000000
   12.100000    2.120757    2.120757    2.049934   -0.000000    0.000000   -0.000000
   12.200000    2.362239    2.362239    1.681582   -0.000000    0.000000    0.000000
   12.300000    2.041496    2.041496    2.095889    0.000000    0.000000    0.000000
   12.400000    2.475676    2.475676    2.189403    0.000000    0.000000   -0.000000
   12.500000    2.441731    2.441731    2.230624    0.000000    0.000000    0.000000
   12.600000    2.585932    2.585932    2.342436   -0.000000   -0.000000   -0.000000
   12.700000    2.551339    2.551339    2.762283    0.000000    0.000000    0.000000
   12.800000    2.326710    2.326710    3.462122   -0.000000    0.000000    0.000000
   12.900000    2.752734    2.752734    3.773791   -0.000000    0.000000    0.000000
   13.000000    2.305789    2.305789    3.382291    0.000000   -0.000000    0.000000
   13.100000    2.724529    2.724529    3.057120   -0.000000   -0.000000    0.000000
   13.200000    2.565595    2.565595    3.104392   -0.000000   -0.000000    0.000000
   13.300000    2.576562    2.576562    2.700318    0.000000    0.000000   -0.000000
   13.400000    2.416326    2.416326    2.508076    0.000000    0.000000    0.000000
   13.500000    2.198086    2.198086    2.351091   -0.000000    0.000000   -0.000000
   13.600000    2.469935    2.469935    2.266609    0.000000   -0.000000    0.000000
   13.700000    2.296874    2.296874    2.218993    0.000000    0.000000   -0.000000
   13.800000    2.137456    2.137456    1.945050   -0.000000    0.000000   -0.000000
   13.900000    1.960089    1.960089    2.184466   -0.000000    0.000000    0.000000
   14.000000    2.097327    2.097327    1.504587   -0.000000   -0.000000   -0.000000
   14.100000    1.841796    1.841796    1.345243   -0.000000   -0.000000    0.000000
   14.200000    1.815018    1.815018    1.562956   -0.000000    0.000000    0.000000
   14.300000    1.963753    1.963753    1.743615   -0.000000   -0.000000   -0.000000
   14.400000    1.961003    1.961003    1.762812    0.000000   -0.000000    0.000000
   14.500000    1.589990    1.589990    1.449329   -0.000000   -0.000000    0.000000
   14.600000    1.772569    1.772569    1.475025    0.000000   -0.000000    0.000000
   15.000000    1.470249    1.470249    1.562009    0.000000    0.000000    0.000000
   15.500000    1.368582    1.368582    1.313837    0.000000    0.000000   -0.000000
   16.000000    1.059990    1.059990    1.457032    0.000000    0.000000    0.000000
   16.500000    0.854357    0.854357    1.521114    0.000000    0.000000    0.000000
   17.000000    1.533719    1.533719    1.416706   -0.000000    0.000000   -0.000000
   17.500000    1.709196    1.709196    2.637711   -0.000000   -0.000000    0.000000
   18.000000    1.876854    1.876854    1.420100    0.000000    0.000000    0.000000
   18.500000    1.032708    1.032708    1.229965   -0.000000   -0.000000    0.000000
   19.000000    1.595824    1.595824    0.859410   -0.000000   -0.000000    0.000000
   19.500000    0.898522    0.898522    0.595629   -0.000000   -0.000000   -0.000000
   20.000000    0.638103    0.638103    0.510249    0.000000    0.000000    0.000000
   20.500000    0.639925    0.639925    0.519139    0.000000    0.000000    0.000000
   21.000000    0.665164    0.665164    0.535488   -0.000000   -0.000000    0.000000
   21.500000    0.480423    0.480423    0.712537   -0.000000   -0.000000   -0.000000
   22.000000    0.663284    0.663284    0.799780    0.000000    0.000000   -0.000000
   22.500000    1.282845    1.282845    1.050006   -0.000000    0.000000    0.000000
   23.000000    1.574259    1.574259    1.440351   -0.000000    0.000000    0.000000
   23.500000    1.736797    1.736797    1.272089   -0.000000    0.000000   -0.000000
   24.000000    1.162299    1.162299    2.252573   -0.000000    0.000000    0.000000
```

Every transition under 30 eV was moved up by the 0.710 eV that brings the gap to HSE06's, with its dipole kept, and ε₁ was found again. That takes the mean static permittivity from 3.57 to 3.39, with principal values from 3.38 to 3.40.

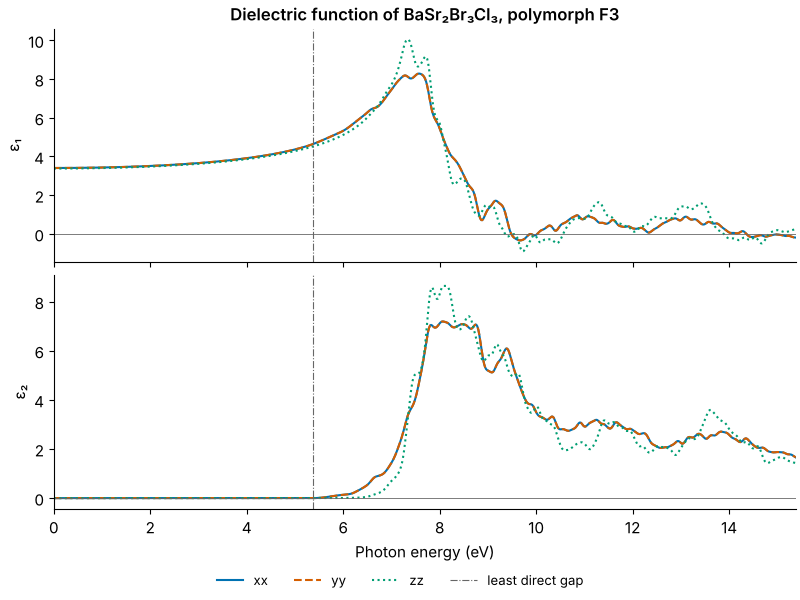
Ordering F3-1 (P-6). The real (top) and imaginary (bottom) diagonal parts of the dielectric tensor from independent transitions in r²SCAN+rVV10, moved up by 0.71 eV to HSE06's gap, smoothed by 0.05 eV.

The table gives the tensor that results, in the axes above, each value as a mean over 0.02 eV. The complex index is n + ik = √ε, the absorption coefficient is α = 4πk/λ, and the reflectance face on is |(√ε − 1)/(√ε + 1)|². In the table n, k and α are those of the mean of the tensor's diagonal, and R is the mean over its three principal polarisations.

| Energy (eV) | ε₁ xx | ε₁ yy | ε₁ zz | ε₂ xx | ε₂ yy | ε₂ zz | n | k | α (1/µm) | R (%) |
| --- | --- | --- | --- | --- | --- | --- | --- | --- | --- | --- |
| 0.0 | 3.40 | 3.40 | 3.38 | 0.00 | 0.00 | 0.00 | 1.842 | 0.000 | 0.00 | 8.8 |
| 0.5 | 3.41 | 3.41 | 3.38 | 0.00 | 0.00 | 0.00 | 1.844 | 0.000 | 0.00 | 8.8 |
| 1.0 | 3.43 | 3.43 | 3.40 | 0.00 | 0.00 | 0.00 | 1.849 | 0.000 | 0.00 | 8.9 |
| 1.5 | 3.46 | 3.46 | 3.43 | 0.00 | 0.00 | 0.00 | 1.858 | 0.000 | 0.00 | 9.0 |
| 2.0 | 3.51 | 3.51 | 3.48 | 0.00 | 0.00 | 0.00 | 1.870 | 0.000 | 0.00 | 9.2 |
| 2.5 | 3.57 | 3.57 | 3.54 | 0.00 | 0.00 | 0.00 | 1.887 | 0.000 | 0.00 | 9.4 |
| 3.0 | 3.66 | 3.66 | 3.62 | 0.00 | 0.00 | 0.00 | 1.909 | 0.000 | 0.00 | 9.8 |
| 3.5 | 3.77 | 3.77 | 3.73 | 0.00 | 0.00 | 0.00 | 1.937 | 0.000 | 0.00 | 10.2 |
| 4.0 | 3.91 | 3.91 | 3.86 | 0.00 | 0.00 | 0.00 | 1.973 | 0.000 | 0.00 | 10.7 |
| 4.4 | 4.06 | 4.06 | 4.00 | 0.00 | 0.00 | 0.00 | 2.010 | 0.000 | 0.00 | 11.3 |
| 4.5 | 4.10 | 4.10 | 4.04 | 0.00 | 0.00 | 0.00 | 2.020 | 0.000 | 0.00 | 11.4 |
| 4.6 | 4.15 | 4.15 | 4.08 | 0.00 | 0.00 | 0.00 | 2.031 | 0.000 | 0.00 | 11.6 |
| 4.7 | 4.19 | 4.19 | 4.13 | 0.00 | 0.00 | 0.00 | 2.042 | 0.000 | 0.00 | 11.7 |
| 4.8 | 4.25 | 4.25 | 4.17 | 0.00 | 0.00 | 0.00 | 2.055 | 0.000 | 0.00 | 11.9 |
| 4.9 | 4.30 | 4.30 | 4.22 | 0.00 | 0.00 | 0.00 | 2.068 | 0.000 | 0.00 | 12.1 |
| 5.0 | 4.36 | 4.36 | 4.28 | 0.00 | 0.00 | 0.00 | 2.082 | 0.000 | 0.00 | 12.3 |
| 5.1 | 4.43 | 4.43 | 4.34 | 0.00 | 0.00 | 0.00 | 2.097 | 0.000 | 0.00 | 12.5 |
| 5.2 | 4.50 | 4.50 | 4.40 | 0.00 | 0.00 | 0.00 | 2.113 | 0.000 | 0.00 | 12.8 |
| 5.3 | 4.58 | 4.58 | 4.46 | 0.00 | 0.00 | 0.00 | 2.130 | 0.000 | 0.00 | 13.0 |
| 5.4 | 4.66 | 4.66 | 4.53 | 0.00 | 0.00 | 0.00 | 2.150 | 0.000 | 0.00 | 13.3 |
| 5.5 | 4.76 | 4.76 | 4.61 | 0.01 | 0.01 | 0.00 | 2.171 | 0.001 | 0.07 | 13.6 |
| 5.6 | 4.87 | 4.87 | 4.70 | 0.03 | 0.03 | 0.00 | 2.194 | 0.004 | 0.23 | 14.0 |
| 5.7 | 4.98 | 4.98 | 4.79 | 0.06 | 0.06 | 0.00 | 2.218 | 0.009 | 0.50 | 14.3 |
| 5.8 | 5.09 | 5.09 | 4.89 | 0.09 | 0.09 | 0.00 | 2.241 | 0.013 | 0.78 | 14.7 |
| 5.9 | 5.20 | 5.20 | 4.99 | 0.12 | 0.12 | 0.00 | 2.265 | 0.017 | 1.04 | 15.0 |
| 6.0 | 5.32 | 5.32 | 5.11 | 0.13 | 0.13 | 0.01 | 2.292 | 0.020 | 1.20 | 15.4 |
| 6.1 | 5.48 | 5.48 | 5.25 | 0.15 | 0.15 | 0.01 | 2.325 | 0.022 | 1.38 | 15.9 |
| 6.2 | 5.68 | 5.68 | 5.40 | 0.19 | 0.19 | 0.01 | 2.364 | 0.028 | 1.75 | 16.4 |
| 6.3 | 5.87 | 5.87 | 5.57 | 0.31 | 0.31 | 0.02 | 2.403 | 0.044 | 2.80 | 17.0 |
| 6.4 | 6.06 | 6.06 | 5.77 | 0.41 | 0.41 | 0.03 | 2.443 | 0.058 | 3.76 | 17.6 |
| 6.5 | 6.27 | 6.27 | 6.01 | 0.52 | 0.52 | 0.05 | 2.488 | 0.073 | 4.81 | 18.3 |
| 6.6 | 6.50 | 6.50 | 6.28 | 0.79 | 0.79 | 0.12 | 2.538 | 0.112 | 7.47 | 19.0 |
| 6.7 | 6.53 | 6.53 | 6.55 | 0.90 | 0.90 | 0.18 | 2.559 | 0.129 | 8.77 | 19.3 |
| 6.8 | 6.77 | 6.77 | 6.91 | 0.94 | 0.94 | 0.26 | 2.614 | 0.137 | 9.44 | 20.1 |
| 6.9 | 7.13 | 7.13 | 7.36 | 1.12 | 1.12 | 0.45 | 2.690 | 0.166 | 11.61 | 21.2 |
| 7.0 | 7.42 | 7.42 | 7.68 | 1.42 | 1.42 | 0.71 | 2.748 | 0.215 | 15.27 | 22.0 |
| 7.1 | 7.80 | 7.80 | 8.19 | 1.83 | 1.83 | 0.87 | 2.829 | 0.267 | 19.23 | 23.2 |
| 7.2 | 8.04 | 8.04 | 8.98 | 2.38 | 2.38 | 1.20 | 2.910 | 0.341 | 24.90 | 24.5 |
| 7.3 | 8.30 | 8.30 | 10.18 | 3.08 | 3.08 | 2.63 | 3.026 | 0.485 | 35.87 | 26.4 |
| 7.4 | 7.96 | 7.96 | 10.05 | 3.58 | 3.58 | 4.43 | 3.012 | 0.641 | 48.10 | 26.9 |
| 7.5 | 8.20 | 8.20 | 8.50 | 4.02 | 4.02 | 5.05 | 2.973 | 0.734 | 55.81 | 27.2 |
| 7.6 | 8.25 | 8.25 | 8.75 | 5.00 | 5.00 | 5.14 | 3.020 | 0.835 | 64.34 | 28.3 |
| 7.7 | 8.11 | 8.11 | 9.26 | 6.05 | 6.05 | 6.02 | 3.075 | 0.982 | 76.67 | 30.0 |
| 7.8 | 6.75 | 6.75 | 8.30 | 7.35 | 7.35 | 9.01 | 3.001 | 1.317 | 104.12 | 32.3 |
| 7.9 | 5.97 | 5.97 | 6.06 | 6.80 | 6.80 | 7.98 | 2.772 | 1.297 | 103.86 | 30.3 |
| 8.0 | 5.71 | 5.71 | 6.73 | 7.03 | 7.03 | 7.87 | 2.787 | 1.311 | 106.30 | 30.6 |
| 8.1 | 4.75 | 4.75 | 4.50 | 7.29 | 7.29 | 8.61 | 2.617 | 1.477 | 121.25 | 31.4 |
| 8.2 | 4.13 | 4.13 | 3.16 | 7.24 | 7.24 | 8.73 | 2.493 | 1.552 | 128.99 | 31.8 |
| 8.3 | 3.80 | 3.80 | 2.34 | 6.93 | 6.93 | 7.12 | 2.351 | 1.487 | 125.10 | 30.2 |
| 8.4 | 3.52 | 3.52 | 2.80 | 6.97 | 6.97 | 6.72 | 2.335 | 1.475 | 125.54 | 29.8 |
| 8.5 | 3.00 | 3.00 | 2.90 | 6.98 | 6.98 | 6.86 | 2.293 | 1.513 | 130.37 | 30.2 |
| 8.6 | 2.42 | 2.42 | 2.15 | 6.95 | 6.95 | 7.47 | 2.217 | 1.607 | 140.11 | 31.4 |
| 8.7 | 2.34 | 2.34 | 1.05 | 6.91 | 6.91 | 6.90 | 2.130 | 1.621 | 142.93 | 31.6 |
| 8.8 | 1.12 | 1.12 | 0.89 | 7.08 | 7.08 | 6.18 | 1.987 | 1.706 | 152.15 | 32.8 |
| 8.9 | 0.62 | 0.62 | 1.30 | 5.51 | 5.51 | 5.32 | 1.784 | 1.526 | 137.70 | 29.3 |
| 9.0 | 1.40 | 1.40 | 1.44 | 5.20 | 5.20 | 5.96 | 1.877 | 1.452 | 132.48 | 27.7 |
| 9.1 | 1.62 | 1.62 | 1.59 | 4.97 | 4.97 | 5.58 | 1.874 | 1.379 | 127.23 | 26.2 |
| 9.2 | 1.69 | 1.69 | 0.48 | 5.68 | 5.68 | 6.53 | 1.922 | 1.552 | 144.75 | 29.8 |
| 9.3 | 1.68 | 1.68 | 0.52 | 5.71 | 5.71 | 5.73 | 1.892 | 1.511 | 142.46 | 29.1 |
| 9.4 | 0.90 | 0.90 | -0.28 | 6.33 | 6.33 | 5.20 | 1.800 | 1.654 | 157.59 | 32.2 |
| 9.5 | -0.12 | -0.12 | -0.06 | 5.44 | 5.44 | 5.01 | 1.613 | 1.643 | 158.16 | 32.3 |
| 9.6 | -0.29 | -0.29 | 0.19 | 4.87 | 4.87 | 5.02 | 1.548 | 1.589 | 154.63 | 31.4 |
| 9.7 | -0.26 | -0.26 | -1.18 | 4.25 | 4.25 | 4.61 | 1.386 | 1.577 | 155.08 | 32.2 |
| 9.8 | -0.16 | -0.16 | -0.55 | 3.92 | 3.92 | 3.81 | 1.341 | 1.447 | 143.69 | 29.2 |
| 9.9 | 0.15 | 0.15 | -0.31 | 3.93 | 3.93 | 3.32 | 1.364 | 1.365 | 136.95 | 26.9 |
| 10.0 | -0.07 | -0.07 | 0.09 | 3.43 | 3.43 | 3.86 | 1.333 | 1.340 | 135.79 | 26.4 |
| 10.1 | 0.29 | 0.29 | -0.57 | 3.18 | 3.18 | 3.15 | 1.259 | 1.258 | 128.73 | 24.9 |
| 10.2 | 0.34 | 0.34 | -0.17 | 3.07 | 3.07 | 3.21 | 1.284 | 1.215 | 125.59 | 23.3 |
| 10.3 | 0.60 | 0.60 | -0.20 | 3.17 | 3.17 | 2.83 | 1.306 | 1.171 | 122.27 | 22.3 |
| 10.4 | 0.00 | 0.00 | -0.62 | 3.06 | 3.06 | 2.89 | 1.184 | 1.267 | 133.58 | 25.9 |
| 10.5 | 0.59 | 0.59 | -0.36 | 2.87 | 2.87 | 2.27 | 1.217 | 1.097 | 116.73 | 21.3 |
| 10.6 | 0.50 | 0.50 | 0.33 | 2.79 | 2.79 | 2.00 | 1.226 | 1.030 | 110.65 | 18.5 |
| 10.7 | 0.84 | 0.84 | 0.64 | 2.67 | 2.67 | 1.94 | 1.287 | 0.942 | 102.14 | 15.8 |
| 10.8 | 0.88 | 0.88 | 0.84 | 2.81 | 2.81 | 2.18 | 1.342 | 0.968 | 105.96 | 16.4 |
| 10.9 | 0.99 | 0.99 | 0.85 | 3.39 | 3.39 | 2.28 | 1.433 | 1.054 | 116.47 | 18.3 |
| 11.0 | 0.76 | 0.76 | 0.71 | 2.75 | 2.75 | 2.29 | 1.311 | 0.989 | 110.24 | 17.0 |
| 11.1 | 0.87 | 0.87 | 0.93 | 3.07 | 3.07 | 1.94 | 1.366 | 0.986 | 110.93 | 16.6 |
| 11.2 | 0.81 | 0.81 | 1.45 | 3.13 | 3.13 | 2.15 | 1.416 | 0.990 | 112.44 | 17.0 |
| 11.3 | 0.29 | 0.29 | 1.64 | 3.31 | 3.31 | 2.56 | 1.393 | 1.097 | 125.61 | 20.1 |
| 11.4 | 0.52 | 0.52 | 1.15 | 3.39 | 3.39 | 3.32 | 1.446 | 1.165 | 134.63 | 21.3 |
| 11.5 | 0.45 | 0.45 | 0.84 | 2.99 | 2.99 | 2.89 | 1.339 | 1.103 | 128.57 | 20.0 |
| 11.6 | 0.94 | 0.94 | 0.81 | 3.11 | 3.11 | 3.36 | 1.452 | 1.100 | 129.38 | 19.6 |
| 11.7 | 0.36 | 0.36 | 0.46 | 3.20 | 3.20 | 2.98 | 1.331 | 1.174 | 139.25 | 21.8 |
| 11.8 | 0.35 | 0.35 | 0.39 | 3.12 | 3.12 | 3.11 | 1.323 | 1.177 | 140.81 | 22.0 |
| 11.9 | 0.47 | 0.47 | 0.64 | 2.72 | 2.72 | 2.66 | 1.279 | 1.055 | 127.22 | 18.9 |
| 12.0 | 0.24 | 0.24 | 0.08 | 2.74 | 2.74 | 2.63 | 1.204 | 1.124 | 136.67 | 21.3 |
| 12.1 | 0.18 | 0.18 | 0.07 | 2.62 | 2.62 | 2.13 | 1.142 | 1.076 | 131.97 | 20.5 |
| 12.2 | 0.33 | 0.33 | 0.51 | 2.73 | 2.73 | 2.27 | 1.224 | 1.053 | 130.25 | 19.1 |
| 12.3 | -0.04 | -0.04 | 0.46 | 2.58 | 2.58 | 1.81 | 1.108 | 1.048 | 130.71 | 19.8 |
| 12.4 | 0.21 | 0.21 | 0.86 | 2.05 | 2.05 | 1.76 | 1.103 | 0.888 | 111.55 | 15.6 |
| 12.5 | 0.26 | 0.26 | 0.85 | 2.06 | 2.06 | 2.19 | 1.143 | 0.921 | 116.72 | 16.3 |
| 12.6 | 0.50 | 0.50 | 0.83 | 1.97 | 1.97 | 2.00 | 1.157 | 0.855 | 109.20 | 14.1 |
| 12.7 | 0.55 | 0.55 | 0.72 | 2.07 | 2.07 | 2.05 | 1.175 | 0.878 | 113.03 | 14.6 |
| 12.8 | 0.76 | 0.76 | 0.79 | 2.20 | 2.20 | 2.06 | 1.237 | 0.871 | 112.97 | 14.1 |
| 12.9 | 0.94 | 0.94 | 1.21 | 2.26 | 2.26 | 1.59 | 1.288 | 0.790 | 103.26 | 12.1 |
| 13.0 | 0.56 | 0.56 | 1.48 | 2.09 | 2.09 | 2.02 | 1.247 | 0.830 | 109.35 | 13.7 |
| 13.1 | 1.03 | 1.03 | 1.53 | 2.31 | 2.31 | 2.11 | 1.368 | 0.821 | 108.99 | 13.0 |
| 13.2 | 0.64 | 0.64 | 1.13 | 2.49 | 2.49 | 2.28 | 1.295 | 0.935 | 125.08 | 15.8 |
| 13.3 | 0.87 | 0.87 | 1.30 | 2.48 | 2.48 | 2.35 | 1.351 | 0.901 | 121.48 | 14.9 |
| 13.4 | 0.59 | 0.59 | 1.63 | 2.57 | 2.57 | 2.77 | 1.366 | 0.964 | 130.86 | 16.8 |
| 13.5 | 0.39 | 0.39 | 1.50 | 2.36 | 2.36 | 3.21 | 1.326 | 0.998 | 136.52 | 17.9 |
| 13.6 | 0.69 | 0.69 | 0.86 | 2.67 | 2.67 | 3.83 | 1.396 | 1.096 | 151.07 | 19.4 |
| 13.7 | 0.53 | 0.53 | 0.49 | 2.40 | 2.40 | 3.42 | 1.285 | 1.066 | 148.07 | 19.0 |
| 13.8 | 0.49 | 0.49 | 0.24 | 2.75 | 2.75 | 3.02 | 1.280 | 1.110 | 155.19 | 20.4 |
| 13.9 | 0.32 | 0.32 | 0.01 | 2.59 | 2.59 | 3.16 | 1.226 | 1.133 | 159.56 | 21.3 |
| 14.0 | -0.01 | -0.01 | -0.27 | 2.60 | 2.60 | 2.74 | 1.130 | 1.171 | 166.11 | 23.5 |
| 14.1 | 0.11 | 0.11 | -0.26 | 2.40 | 2.40 | 2.57 | 1.105 | 1.110 | 158.65 | 22.0 |
| 14.2 | -0.03 | -0.03 | -0.46 | 2.26 | 2.26 | 2.49 | 1.041 | 1.121 | 161.35 | 23.2 |
| 14.3 | 0.26 | 0.26 | -0.11 | 2.41 | 2.41 | 2.23 | 1.114 | 1.053 | 152.65 | 20.3 |
| 14.4 | -0.18 | -0.18 | -0.38 | 2.34 | 2.34 | 2.28 | 1.021 | 1.135 | 165.62 | 24.0 |
| 14.5 | -0.19 | -0.19 | -0.17 | 2.14 | 2.14 | 1.89 | 0.971 | 1.059 | 155.68 | 22.4 |
| 14.6 | -0.13 | -0.13 | -0.36 | 2.01 | 2.01 | 2.25 | 0.973 | 1.073 | 158.78 | 22.8 |
| 14.7 | -0.07 | -0.07 | -0.57 | 2.10 | 2.10 | 1.52 | 0.918 | 1.038 | 154.73 | 23.7 |
| 14.8 | -0.12 | -0.12 | -0.05 | 1.83 | 1.83 | 1.34 | 0.888 | 0.939 | 140.89 | 20.2 |
| 14.9 | -0.08 | -0.08 | 0.09 | 1.84 | 1.84 | 1.58 | 0.929 | 0.943 | 142.41 | 19.4 |
| 15.0 | -0.02 | -0.02 | 0.24 | 1.94 | 1.94 | 1.69 | 0.981 | 0.947 | 143.94 | 18.6 |
| 15.1 | -0.01 | -0.01 | 0.15 | 1.89 | 1.89 | 1.72 | 0.969 | 0.948 | 145.04 | 18.8 |
| 15.2 | -0.14 | -0.14 | 0.09 | 1.64 | 1.64 | 1.47 | 0.872 | 0.906 | 139.65 | 19.4 |
| 15.3 | -0.17 | -0.17 | 0.17 | 1.79 | 1.79 | 1.47 | 0.901 | 0.933 | 144.70 | 19.6 |
| 15.5 | -0.07 | -0.07 | 0.53 | 1.48 | 1.48 | 1.54 | 0.902 | 0.828 | 130.16 | 16.8 |
| 16.0 | -0.07 | -0.07 | -0.04 | 1.60 | 1.60 | 1.52 | 0.870 | 0.905 | 146.77 | 19.4 |
| 16.5 | 0.12 | 0.12 | 0.36 | 1.13 | 1.13 | 1.54 | 0.862 | 0.736 | 123.13 | 14.3 |
| 17.0 | 0.34 | 0.34 | 0.56 | 1.01 | 1.01 | 1.65 | 0.923 | 0.663 | 114.23 | 11.0 |
| 17.5 | 0.62 | 0.62 | 0.47 | 1.36 | 1.36 | 1.24 | 1.004 | 0.659 | 116.95 | 9.8 |
| 18.0 | 0.75 | 0.75 | 0.85 | 1.44 | 1.44 | 1.95 | 1.133 | 0.709 | 129.33 | 10.3 |
| 18.5 | 0.42 | 0.42 | -0.45 | 1.97 | 1.97 | 1.73 | 1.006 | 0.941 | 176.44 | 19.0 |
| 19.0 | -0.16 | -0.16 | 0.00 | 1.10 | 1.10 | 1.03 | 0.697 | 0.771 | 148.55 | 19.7 |
| 19.5 | 0.31 | 0.31 | 0.00 | 1.23 | 1.23 | 1.51 | 0.880 | 0.753 | 148.92 | 14.2 |
| 20.0 | -0.24 | -0.24 | -0.47 | 1.28 | 1.28 | 0.75 | 0.645 | 0.858 | 173.82 | 26.7 |
| 20.5 | 0.04 | 0.04 | 0.09 | 0.70 | 0.70 | 0.55 | 0.596 | 0.548 | 113.96 | 16.3 |
| 21.0 | 0.22 | 0.22 | 0.26 | 0.67 | 0.67 | 0.60 | 0.678 | 0.477 | 101.60 | 10.9 |
| 21.5 | 0.32 | 0.32 | 0.53 | 0.70 | 0.70 | 0.54 | 0.755 | 0.426 | 92.80 | 7.5 |
| 22.0 | 0.46 | 0.46 | 0.69 | 0.46 | 0.46 | 0.74 | 0.810 | 0.343 | 76.41 | 4.8 |
| 22.5 | 0.74 | 0.74 | 0.70 | 0.69 | 0.69 | 0.60 | 0.923 | 0.357 | 81.41 | 3.5 |
| 23.0 | 1.05 | 1.05 | 0.87 | 1.05 | 1.05 | 1.07 | 1.106 | 0.479 | 111.61 | 5.2 |
| 23.5 | 0.67 | 0.67 | 0.75 | 1.70 | 1.70 | 1.44 | 1.107 | 0.728 | 173.50 | 10.9 |
| 24.0 | 0.43 | 0.43 | 0.36 | 1.89 | 1.89 | 1.74 | 1.069 | 0.859 | 208.90 | 14.8 |
| 24.5 | -0.65 | -0.65 | 0.18 | 2.08 | 2.08 | 2.58 | 0.975 | 1.151 | 285.93 | 26.3 |
| 25.0 | -0.52 | -0.52 | -1.08 | 0.82 | 0.82 | 0.77 | 0.427 | 0.941 | 238.54 | 41.1 |

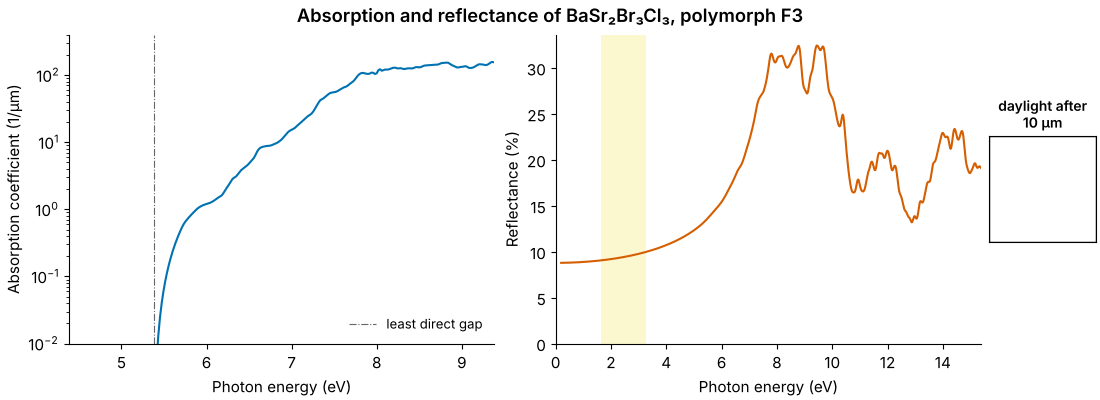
Ordering F3-1 (P-6). The absorption coefficient of the mean permittivity (left), and the reflectance face on as a mean over polarisations, smoothed by 0.05 eV (middle), moved up by 0.71 eV to HSE06's gap. Yellow marks the visible range. The square is the colour of daylight after 10 µm of the crystal, with no loss to reflection.

Daylight that has passed 10 µm of the crystal has the CIELAB coordinates L* 100, a* 0, b* 0, which is colourless. With no shift it has L* 100, a* 0, b* 0, which is colourless. Daylight and the eye are the CIE's standards, D65 and the observer of 1931.

These are the most prominent peaks of the mean ε₂ between bands below 15 eV, after smoothing by 0.1 eV. The shares are those of the transitions within 0.25 eV of each, by the shells on which they start and end.

| Energy (eV) | ε₂ | Largest shares |
| --- | --- | --- |
| 8.08 | 7.58 | Br p → Sr d 31%, Br p → Ba d 16% and Cl p → Sr d 15% |
| 13.72 | 2.85 | Br p → Ba f 22%, Cl p → Ba f 16% and Br p → Sr d 11% |

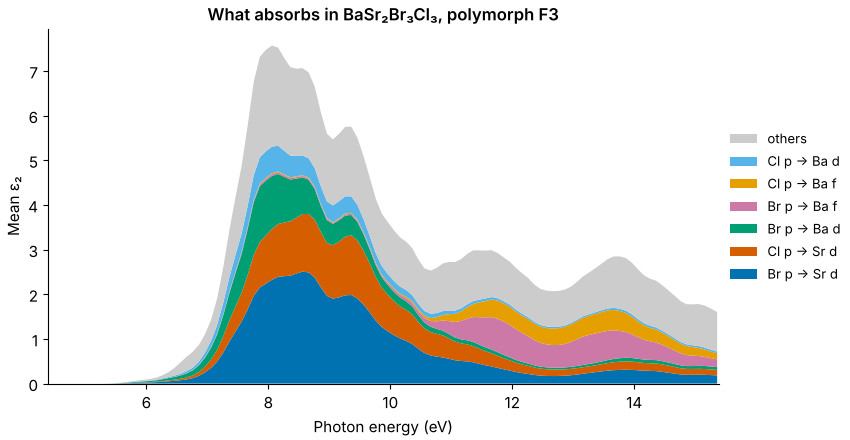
Ordering F3-1 (P-6). The mean ε₂, moved up by 0.71 eV to HSE06's gap, smoothed by 0.1 eV and split by the shells on which its transitions start and end. The shares are those at the coarser mesh's points, by the states' weights in the atoms' spheres.

#### Energy loss and films

A fast electron loses energy in proportion to −Im(1/ε), which peaks at a plasmon, where ε₁ passes through zero. A peak at which ε₁ stays far from zero comes from transitions between bands, and the main plasmon can lie above the range shown. Local fields, which are left out, move such peaks, and transitions above 30 eV count here only by their static part.

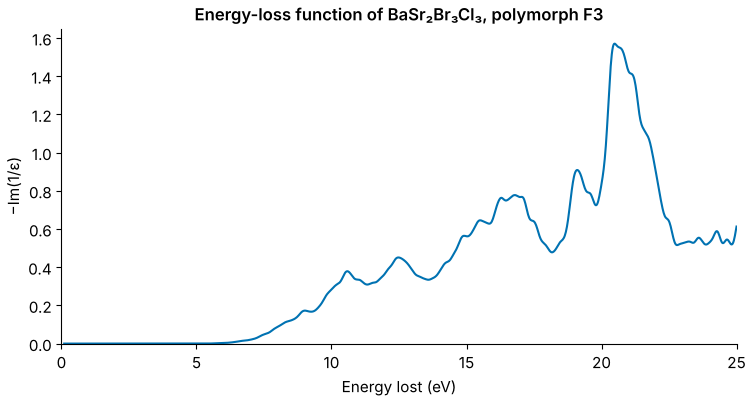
Ordering F3-1 (P-6). The loss function of the mean permittivity, as fast electrons would see it at small angles, moved up by 0.71 eV to HSE06's gap, smoothed by 0.1 eV.

| Peak (eV) | −Im(1/ε) | ε₁ there | ε₂ there |
| --- | --- | --- | --- |
| 16.78 | 0.78 | 0.23 | 1.25 |
| 19.10 | 0.91 | 0.03 | 1.11 |
| 20.48 | 1.57 | 0.05 | 0.63 |

A free-standing film of thickness d passes the share |(1 − r²) e^(iδ) / (1 − r² e^(2iδ))|² of the light, with r = (√ε − 1)/(√ε + 1) and δ = 2π √ε d/λ. The table gives it in %, for the mean permittivity.

| Wavelength (nm) | 50 nm | 200 nm | 1000 nm |
| --- | --- | --- | --- |
| 193 | 51.7 | 34.9 | 1.2 |
| 248 | 87.0 | 65.7 | 80.3 |
| 355 | 66.9 | 87.1 | 96.3 |
| 405 | 67.6 | 94.6 | 68.2 |
| 486 | 71.0 | 69.0 | 83.6 |
| 589 | 75.9 | 79.6 | 73.1 |
| 656 | 78.8 | 92.7 | 76.9 |
| 1064 | 89.6 | 77.7 | 70.0 |
| 1550 | 94.6 | 70.2 | 73.0 |
| 2500 | 97.8 | 78.7 | 70.4 |

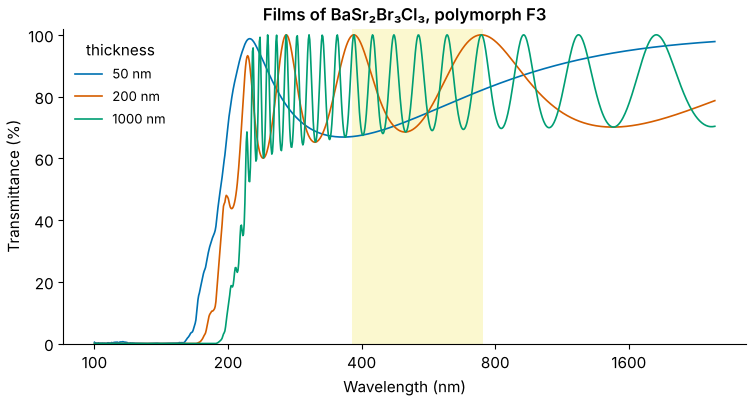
Ordering F3-1 (P-6). The transmittance of free-standing films of fine grains, with their interference fringes, moved up by 0.71 eV to HSE06's gap. Yellow marks the visible range.

#### Refractive index

Under the gap the principal indices are the roots of the tensor's eigenvalues, and the birefringence is the greatest less the least. The lattice's part, which lowers the index in the infrared, is left out.

| Wavelength (nm) | Least | Middle | Greatest | Mean | Birefringence |
| --- | --- | --- | --- | --- | --- |
| 248 | 2.068 | 2.088 | 2.088 | 2.082 | 0.020 |
| 355 | 1.930 | 1.940 | 1.940 | 1.937 | 0.011 |
| 405 | 1.906 | 1.915 | 1.915 | 1.912 | 0.010 |
| 486 | 1.883 | 1.892 | 1.892 | 1.889 | 0.009 |
| 589 | 1.868 | 1.876 | 1.876 | 1.873 | 0.008 |
| 656 | 1.862 | 1.870 | 1.870 | 1.867 | 0.008 |
| 1064 | 1.846 | 1.854 | 1.854 | 1.852 | 0.008 |
| 1550 | 1.842 | 1.849 | 1.849 | 1.847 | 0.008 |
| 2500 | 1.839 | 1.847 | 1.847 | 1.844 | 0.008 |
| 5000 | 1.838 | 1.845 | 1.845 | 1.843 | 0.008 |

The Abbe number is (n₅₈₉ − 1)/(n₄₈₆ − n₆₅₆) = 0.8734/0.02197 = 40. Infrared phonons and excitons, which are missing, would both lower it.

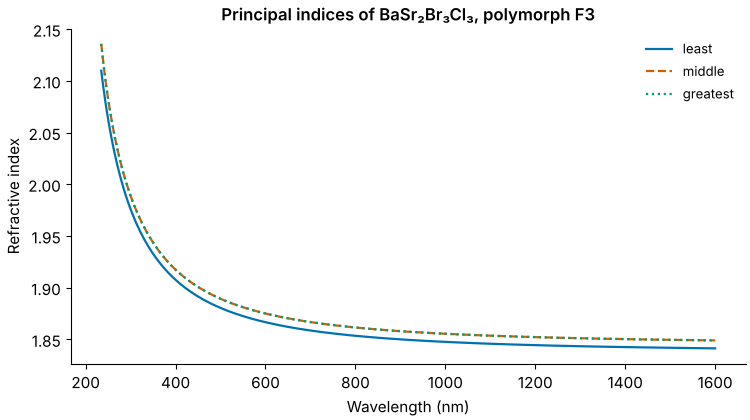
Ordering F3-1 (P-6). The three principal refractive indices where the crystal doesn't absorb by direct transitions, moved up by 0.71 eV to HSE06's gap. The lattice's part is left out.

Up to 4.04 eV the mean permittivity fits Sellmeier's form n² = 1.6176 + 1.7769 λ²/(λ² − 0.02107), with λ in µm, and misses by 1.0e-04 as a root mean square. From it come the group index, n − λ dn/dλ, and the dispersion of the group velocity, λ³/(2πc²) d²n/dλ². The lattice's part, which turns the dispersion negative in the infrared, is left out.

| Wavelength (nm) | Index | Group index | Dispersion (fs²/mm) |
| --- | --- | --- | --- |
| 355 | 1.937 | 2.158 | 513 |
| 405 | 1.912 | 2.069 | 395 |
| 486 | 1.889 | 1.990 | 291 |
| 589 | 1.873 | 1.939 | 220 |
| 656 | 1.867 | 1.919 | 190 |
| 1064 | 1.852 | 1.870 | 107 |
| 1550 | 1.847 | 1.855 | 71 |
| 2500 | 1.844 | 1.847 | 44 |

#### Excitons

The band structure's run gave the edges' curvatures along x, y and z, as inverse masses in units of the free electron's: 1.160, 1.160, 0.556 for holes and 1.774, 1.774, 1.942 for electrons. Their means are 0.959 and 1.830, so the reduced mass is μ = 1/(0.959 + 1.830) = 0.359. With the electronic permittivity ε = 3.39, the hydrogen model binds an exciton by 13.606 eV × μ/ε² = 423 meV, at a radius of 0.529 Å × ε/μ = 5.0 Å. That radius is under 8 Å, the least at which the model is trusted here, so the number only says that the exciton is tightly bound.

#### Error bars

Each value was found again from the coarser mesh's spectrum, and with the gap raised by its own error bar. Its error bar is the root of the sum of the two changes' squares. That covers the sampling of the Brillouin zone alone. The last column has each value with r²SCAN+rVV10's own gap, and so shows how much it hangs on the functional. Neither covers excitons, local fields or the lattice's motion.

|  | Finer mesh | Coarser mesh | Gap raised by its error bar | ± | With no shift |
| --- | --- | --- | --- | --- | --- |
| Mean electronic permittivity after the shift | 3.394 | 3.392 | 3.394 | 0.002 | 3.572 |
| Least principal permittivity | 3.376 | 3.373 | 3.376 | 0.003 | 3.551 |
| Greatest principal permittivity | 3.404 | 3.402 | 3.404 | 0.001 | 3.583 |
| Mean index at 589 nm | 1.8734 | 1.8727 | 1.8734 | 0.0006 | 1.9293 |
| Birefringence at 589 nm without local fields | 0.0085 | 0.0090 | 0.0085 | 0.0005 | 0.0097 |
| Abbe number | 39.8 | 39.9 | 39.8 | 0.1 | 32.8 |
| Energy at which absorption first reaches 1 per µm (eV) | 5.884 | 6.014 | 5.884 | 0.130 | 5.243 |
| Absorption 0.5 eV above the least direct gap (1/µm) | 1.00 | 0.56 | 1.00 | 0.44 | 0.87 |
| Absorption 1 eV above the least direct gap (1/µm) | 3.54 | 3.12 | 3.54 | 0.43 | 3.14 |
| Reflectance at 589 nm (%) | 9.24 | 9.23 | 9.24 | 0.01 | 10.06 |

The error bar of HSE06's gaps is the 0.0001 eV between its two meshes, and covers the mesh alone.

### Means over the orderings

The weights are scaled to add to one: 0.846 and 0.154. The spread is the weighted standard deviation, and the error bar is the weighted mean of the orderings' own.

|  | F3-11 (P1) | F3-1 (P-6) | Weighted mean | Spread |
| --- | --- | --- | --- | --- |
| Gap in r²SCAN+rVV10 (eV) | 4.69 | 4.67 | 4.69 | 0.01 |
| Least direct gap in r²SCAN+rVV10 (eV) | 4.69 | 4.67 | 4.69 | 0.01 |
| Gap in HSE06 (eV) | 5.40 | 5.38 | 5.39 ± 0.01 | 0.00 |
| Least direct gap after the shift (eV) | 5.40 | 5.38 | 5.39 ± 0.01 | 0.00 |
| Change of the gap by spin–orbit coupling (eV) | -0.13 | -0.13 | -0.13 | 0.00 |
| Gap in HSE06 with r²SCAN's spin–orbit change (eV) | 5.27 | 5.25 | 5.27 ± 0.01 | 0.01 |
| Mean electronic permittivity after the shift | 3.40 | 3.39 | 3.40 ± 0.01 | 0.00 |
| Most that the missing bands could add to it, by the sum rule | 0.05 | 0.05 | 0.05 | 0.00 |
| Least principal permittivity | 3.38 | 3.38 | 3.38 ± 0.01 | 0.00 |
| Greatest principal permittivity | 3.40 | 3.40 | 3.40 ± 0.01 | 0.00 |
| Mean permittivity with no shift | 3.57 | 3.57 | 3.57 | 0.00 |
| Mean index at 589 nm | 1.874 | 1.873 | 1.874 ± 0.001 | 0.000 |
| Birefringence at 589 nm without local fields | 0.008 | 0.008 | 0.008 ± 0.001 | 0.000 |
| Abbe number | 40 | 40 | 40 ± 1 | 0 |
| Energy at which absorption first reaches 1 per µm (eV) | 5.78 | 5.88 | 5.80 ± 0.14 | 0.04 |
| Absorption 0.5 eV above the least direct gap (1/µm) | 1.5 | 1.0 | 1.5 ± 0.6 | 0.2 |
| Absorption 1 eV above the least direct gap (1/µm) | 2.8 | 3.5 | 2.9 ± 0.8 | 0.3 |
| Exciton's radius in the hydrogen model (Å) | 4.9 | 5.0 | 4.9 | 0.0 |
| Reflectance at 589 nm (%) | 9.2 | 9.2 | 9.2 ± 0.1 | 0.0 |

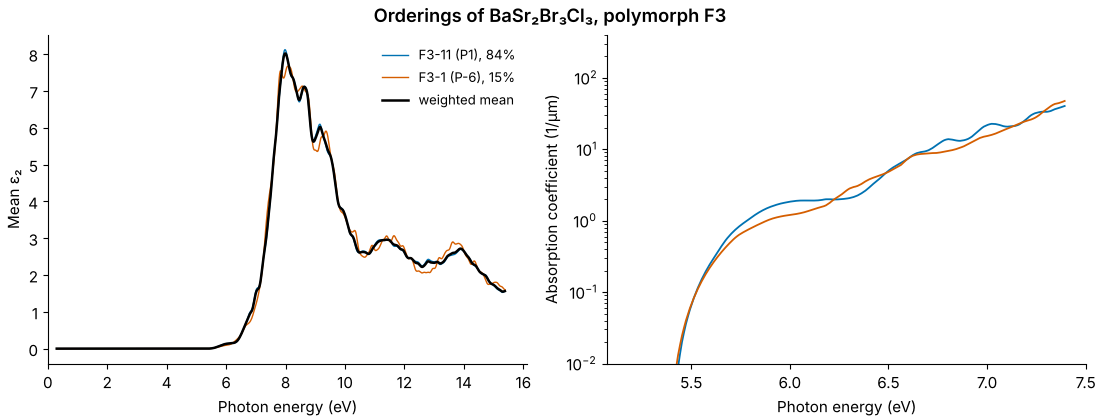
The mean ε₂ of each ordering, with the weight that it stands for at 300 K, and their weighted mean, smoothed by 0.05 eV (left), and each one's absorption near its edge (right). Any shift is each ordering's own.

### Limits

The shift rests on HSE06. Another hybrid can give another gap, which the error bars don't cover.

The exciton's radius is too small for the hydrogen model, so its binding is only a rough size.

Local fields differ between the axes, so they can change the birefringence by far more than its error bar here. A self-consistent response to a field includes them, and this spectrum doesn't.



## Carrier masses

The bands are VASP's, in r²SCAN, with a Hubbard U where the polymorph has one.

### Carrier masses of BaSr2Br3Cl3 (F3)

The values are means over the orderings F3-1 (15%) and F3-11 (84%), by the shares that they stand for at 300 K. The other 1% of the polymorph is left out, and may differ. Each is treated as a perfect crystal, so the scattering by disorder among them is left out.

### Ordering F3-1

#### The bands

The cell, in Å, is the one relaxed in r²SCAN+rVV10, with 9 atoms. Tensors below are in its Cartesian frame, directions in square brackets are the nearest short multiples of its vectors, within 8°, and k-points are fractions of its reciprocal vectors.

```
    0.0000     0.0000     4.5934
    7.9754     0.0000     0.0000
   -3.9877     6.9069     0.0000
```

The density was found in r²SCAN with spin–orbit coupling, in VASP, with plane waves to 500 eV on a 6×4×4 mesh. rVV10, which serves the forces, is left out.

VASP printed these iterations, with the energy, its change and the residuals:

```
       N       E                     dE             d eps       ncg     rms          rms(c)
DAV:   1    -0.149882852285E+03   -0.14988E+03   -0.20519E+00  5560   0.784E+00    0.116E+01
DAV:   2    -0.149890730996E+03   -0.78787E-02   -0.18894E-01  8448   0.336E+00    0.927E+00
DAV:   3    -0.149865643547E+03    0.25087E-01   -0.19696E-01  6376   0.196E+00    0.206E+00
DAV:   4    -0.149864554965E+03    0.10886E-02   -0.32350E-02  7136   0.950E-01    0.880E-01
DAV:   5    -0.149864359195E+03    0.19577E-03   -0.14917E-03  7424   0.209E-01    0.441E-01
DAV:   6    -0.149863584658E+03    0.77454E-03   -0.15174E-03  6584   0.171E-01    0.377E-01
DAV:   7    -0.149863635305E+03   -0.50647E-04   -0.55488E-04  7152   0.115E-01    0.142E-01
DAV:   8    -0.149863611560E+03    0.23745E-04   -0.57187E-05  5232   0.450E-02    0.371E-02
DAV:   9    -0.149863613142E+03   -0.15821E-05   -0.28208E-05  4312   0.492E-02    0.257E-02
DAV:  10    -0.149863615162E+03   -0.20200E-05   -0.14142E-05  3632   0.521E-02    0.799E-03
DAV:  11    -0.149863616170E+03   -0.10083E-05   -0.75490E-06  3552   0.336E-02
   1 F= -.14986362E+03 E0= -.14986362E+03  d E =-.280968E-25  mag=    -0.0000    -0.0000    -0.0000
```

Transport needs the bands' slopes within a few kT of each edge, which a uniform mesh smooths over where a valley is narrow. So the levels were found on a 10×6×6 mesh, and its spacing was then halved, up to three times, wherever a band bends sharply near an edge. That gave 63 distinct k-points, 48 of them on the uniform mesh. 18 valence and 6 conduction bands come within 1.2 eV of the edges, and BoltzTraP2 fitted each by a Fourier series that reaches 85 Å in real space. The density, the levels and the fit took 484 s on 60 CPUs (AMD EPYC).

These are the levels in eV that VASP returned at those k-points, beginning with the nearest to either edge. V1 is the highest valence level and C1 the lowest conduction level.

| k | V3 | V2 | V1 | C1 | C2 | C3 |
| --- | --- | --- | --- | --- | --- | --- |
| (0, 0, 0) | 1.5761 | 1.6301 | 1.6301 | 6.2313 | 6.2313 | 7.3390 |
| (0.05, 0, 0) | 1.5525 | 1.6192 | 1.6196 | 6.2656 | 6.2656 | 7.3590 |
| (0, 0, 0.083) | 1.5535 | 1.6076 | 1.6077 | 6.2691 | 6.2692 | 7.3511 |
| (0.05, 0, 0.083) | 1.5273 | 1.6054 | 1.6059 | 6.3029 | 6.3030 | 7.3724 |
| (0.1, 0, 0) | 1.4904 | 1.5877 | 1.5885 | 6.3677 | 6.3677 | 7.4312 |
| (0.1, 0, 0.083) | 1.4686 | 1.5860 | 1.5871 | 6.4036 | 6.4039 | 7.4456 |
| (0.05, 0.083, 0.083) | 1.4783 | 1.5845 | 1.5850 | 6.3745 | 6.3749 | 7.3824 |
| (0, 0.083, 0.083) | 1.4966 | 1.5824 | 1.5830 | 6.3417 | 6.3418 | 7.3585 |
| (0.05, 0, 0.167) | 1.4551 | 1.5749 | 1.5764 | 6.4089 | 6.4096 | 7.3829 |
| (0, 0, 0.167) | 1.4684 | 1.5732 | 1.5738 | 6.3764 | 6.3769 | 7.3584 |
| (0.1, 0, 0.167) | 1.4211 | 1.5697 | 1.5732 | 6.5060 | 6.5070 | 7.4588 |
| (0.05, 0.083, −0.25) | 1.3959 | 1.5512 | 1.5534 | 6.5065 | 6.5076 | 7.3930 |
| (0.05, 0.083, 0.167) | 1.3965 | 1.5519 | 1.5523 | 6.5068 | 6.5077 | 7.3889 |
| (0, 0.083, 0.167) | 1.3936 | 1.5508 | 1.5522 | 6.4757 | 6.4758 | 7.3631 |
| (0, 0.083, −0.25) | 1.3920 | 1.5515 | 1.5520 | 6.4752 | 6.4760 | 7.3675 |
| (0.15, 0, 0.083) | 1.3989 | 1.5447 | 1.5462 | 6.5694 | 6.5698 | 7.5671 |
| (0.15, 0, 0) | 1.4103 | 1.5378 | 1.5388 | 6.5354 | 6.5354 | 7.5529 |
| (0.05, 0, 0.25) | 1.3619 | 1.5356 | 1.5379 | 6.5683 | 6.5699 | 7.3847 |
| (0, 0, 0.25) | 1.3518 | 1.5364 | 1.5374 | 6.5377 | 6.5390 | 7.3587 |
| (0, 0.167, 0.167) | 1.3003 | 1.5208 | 1.5230 | 6.6233 | 6.6242 | 7.3803 |
| (0.1, 0.167, 0.167) | 1.3405 | 1.5147 | 1.5168 | 6.7410 | 6.7439 | 7.4802 |
| (0.2, 0, 0.167) | 1.3245 | 1.5060 | 1.5101 | 6.8862 | 6.8883 | 7.7365 |
| (0.2, 0.167, 0.167) | 1.2968 | 1.5006 | 1.5063 | 7.0860 | 7.0925 | 7.7330 |
| (0, 0, 0.333) | 1.2487 | 1.4938 | 1.4951 | 6.7313 | 6.7337 | 7.3468 |
| (0.2, 0, 0.333) | 1.2803 | 1.4859 | 1.4909 | 7.1617 | 7.1733 | 7.7189 |
| (0.1, 0, 0.333) | 1.3054 | 1.4843 | 1.4888 | 6.8420 | 6.8467 | 7.4495 |
| (0.2, 0, 0) | 1.3336 | 1.4736 | 1.4744 | 6.7654 | 6.7654 | 7.7144 |
| (0.3, 0, 0.333) | 1.2462 | 1.4510 | 1.4623 | 7.6238 | 7.6519 | 8.0374 |
| (0, 0.167, 0.5) | 1.3052 | 1.4537 | 1.4584 | 6.9702 | 6.9745 | 7.3736 |
| (0, 0.167, 0.333) | 1.3082 | 1.4504 | 1.4562 | 6.9792 | 6.9804 | 7.3434 |
| (0.4, 0, 0.5) | 1.3294 | 1.4348 | 1.4540 | 7.9777 | 8.0044 | 8.2942 |
| (0.3, 0.167, 0.167) | 1.2477 | 1.4443 | 1.4517 | 7.6155 | 7.6291 | 7.9842 |
| (0, 0.333, 0.333) | 1.3349 | 1.4421 | 1.4509 | 7.1362 | 7.1422 | 7.4099 |
| (0.5, 0, 0.5) | 1.3101 | 1.4505 | 1.4505 | 8.1484 | 8.1484 | 8.3947 |
| (0.3, 0, 0.5) | 1.3520 | 1.4227 | 1.4447 | 7.6530 | 7.6942 | 8.0565 |
| (0.3, 0.167, 0.5) | 1.2928 | 1.4247 | 1.4399 | 7.7264 | 7.7588 | 7.9704 |
| (0.3, 0.167, 0.333) | 1.2965 | 1.4290 | 1.4353 | 7.7225 | 7.7587 | 7.9630 |
| (0.4, 0.167, 0.333) | 1.3018 | 1.4194 | 1.4339 | 8.0499 | 8.0784 | 8.1708 |
| (0.4, 0.167, 0.5) | 1.3047 | 1.4219 | 1.4333 | 8.0457 | 8.0616 | 8.1951 |
| (0.5, 0.167, 0.333) | 1.2736 | 1.4217 | 1.4323 | 8.1947 | 8.2035 | 8.2916 |
| (0.4, 0, 0.333) | 1.2477 | 1.4052 | 1.4290 | 7.9306 | 7.9508 | 8.1546 |
| (0.1, 0.167, 0.5) | 1.2874 | 1.4255 | 1.4287 | 7.0660 | 7.0727 | 7.4692 |
| (0.1, 0.167, 0.333) | 1.2933 | 1.4206 | 1.4281 | 7.0728 | 7.0803 | 7.4362 |
| (0, 0, 0.5) | 1.3170 | 1.4278 | 1.4278 | 7.0307 | 7.0307 | 7.2700 |
| (0.5, 0.167, 0.5) | 1.2824 | 1.4268 | 1.4269 | 8.1637 | 8.1640 | 8.3474 |
| (0.5, 0, 0.333) | 1.2249 | 1.4051 | 1.4236 | 7.9915 | 8.0002 | 8.1797 |
| (0.2, 0.167, 0.5) | 1.2643 | 1.4083 | 1.4176 | 7.3394 | 7.3546 | 7.7145 |
| (0.5, 0.333, 0.333) | 1.2823 | 1.4107 | 1.4167 | 8.2695 | 8.2810 | 8.3831 |
| (0.2, 0.167, 0.333) | 1.2707 | 1.4093 | 1.4151 | 7.3433 | 7.3625 | 7.6720 |
| (0.4, 0.333, 0.333) | 1.3216 | 1.4058 | 1.4127 | 8.1197 | 8.1221 | 8.1639 |
| (0.1, 0, 0.5) | 1.3092 | 1.3890 | 1.4056 | 7.1118 | 7.1219 | 7.3714 |
| (0.1, 0.333, 0.333) | 1.3041 | 1.4003 | 1.4049 | 7.2280 | 7.2357 | 7.4991 |
| (0.3, 0, 0.167) | 1.2647 | 1.3872 | 1.4004 | 7.4800 | 7.4851 | 7.9729 |
| (0.4, 0.167, 0.167) | 1.2472 | 1.3898 | 1.3982 | 7.9427 | 7.9549 | 8.0595 |
| (0.2, 0, 0.5) | 1.3313 | 1.3818 | 1.3976 | 7.3398 | 7.3673 | 7.6580 |
| (0.5, 0.167, 0.167) | 1.2320 | 1.3812 | 1.3930 | 7.9584 | 7.9631 | 8.0688 |
| (0.3, 0.333, 0.333) | 1.3381 | 1.3588 | 1.3684 | 7.8779 | 7.8972 | 7.9174 |
| (0.4, 0, 0.167) | 1.2604 | 1.3070 | 1.3394 | 7.8361 | 7.8463 | 7.9014 |
| (0.2, 0.333, 0.333) | 1.2850 | 1.3083 | 1.3381 | 7.5059 | 7.5170 | 7.6933 |
| (0.5, 0, 0.167) | 1.2410 | 1.3120 | 1.3350 | 7.7969 | 7.8042 | 7.8583 |
| (0.3, 0, 0) | 1.2545 | 1.3249 | 1.3300 | 7.3896 | 7.3896 | 7.9363 |
| (0.5, 0, 0) | 1.2040 | 1.2750 | 1.2750 | 7.7119 | 7.7119 | 7.7384 |
| (0.4, 0, 0) | 1.2360 | 1.2658 | 1.2658 | 7.7805 | 7.7805 | 7.8019 |

BoltzTraP2 returned 1.6301 eV for the valence band's top and 6.2313 eV for the conduction band's bottom. Their difference is a gap of 4.601 eV, against 4.673 eV in the run that relaxed the cell, which had rVV10 and other settings, and no spin–orbit coupling. A semilocal gap is too narrow, and a hybrid functional widens it by mixing in exact exchange. In separate runs in our DFT code, the dielectric-dependent hybrid of r²SCAN made this state's gap 2.034 eV wider than r²SCAN did, so for transport the two sides were moved that much further apart. That matters only for carriers that heat excites across it, and leaves the masses as they are.

A series can swing between its points, so 20 further k-points beside the edges were calculated and kept out of the fit:

| k | V1 calculated | V1 fitted | C1 calculated | C1 fitted |
| --- | --- | --- | --- | --- |
| (0.004, 0.012, −0.005) | 1.6296 | 1.6295 | 6.2321 | 6.2321 |
| (−0.011, 0.009, 0.026) | 1.6259 | 1.6255 | 6.2385 | 6.2385 |
| (0.028, −0.032, 0.016) | 1.6243 | 1.6240 | 6.2465 | 6.2465 |
| (−0.023, −0.059, 0.068) | 1.6151 | 1.6147 | 6.2608 | 6.2608 |
| (0.004, 0.012, 0.162) | 1.5733 | 1.5733 | 6.3790 | 6.3790 |
| (−0.011, 0.009, 0.193) | 1.5613 | 1.5611 | 6.4321 | 6.4325 |
| (0.028, −0.032, 0.183) | 1.5740 | 1.5740 | 6.3910 | 6.3910 |
| (−0.023, −0.059, 0.235) | 1.5560 | 1.5559 | 6.4642 | 6.4645 |
| (0.004, 0.178, 0.162) | 1.5202 | 1.5202 | 6.6376 | 6.6378 |
| (−0.011, 0.175, 0.193) | 1.5092 | 1.5087 | 6.6957 | 6.6976 |
| (0.028, 0.135, 0.183) | 1.5275 | 1.5273 | 6.6047 | 6.6050 |
| (−0.023, 0.108, 0.235) | 1.5135 | 1.5130 | 6.6653 | 6.6667 |
| (0.104, 0.012, −0.005) | 1.5849 | 1.5849 | 6.3801 | 6.3802 |
| (0.089, 0.009, 0.026) | 1.5968 | 1.5970 | 6.3440 | 6.3438 |
| (0.128, −0.032, 0.016) | 1.5631 | 1.5631 | 6.4586 | 6.4591 |
| (0.077, −0.059, 0.068) | 1.6012 | 1.6014 | 6.3348 | 6.3346 |
| (0.104, 0.012, 0.162) | 1.5717 | 1.5716 | 6.5195 | 6.5194 |
| (0.089, 0.009, 0.193) | 1.5640 | 1.5638 | 6.5306 | 6.5304 |
| (0.128, −0.032, 0.183) | 1.5629 | 1.5626 | 6.5929 | 6.5914 |
| (0.077, −0.059, 0.235) | 1.5582 | 1.5580 | 6.5331 | 6.5327 |

Over all the bands, weighted by how near each level is to its edge, the root mean square miss is 0.8 meV. The series doesn't overshoot the calculated edges.

#### Valleys and band edges

A valley is a minimum of a band's distance from the gap. Minima with a barrier of under 15 meV between them count as one valley, which is placed at a point of symmetry if it holds one, and its depth is that of its lowest point. These lie within 0.3 eV of their edge. Copies are those that symmetry makes, less any that are joined in that way, and more copies or bands hold more carriers at the same energy. Each band here holds one electron to a cell, since the two spins are counted apart.

| Carriers | k | Depth (eV) | Copies | Bands |
| --- | --- | --- | --- | --- |
| holes | (0, 0, 0) | 0.000 | 1 | 2 |
| holes | (0, 0, 0) | 0.054 | 1 | 2 |
| holes | (0.5, 0.5, 0) | 0.180 | 3 | 1 |
| holes | (0.309, 0, 0.5) | 0.278 | 6 | 2 |
| holes | (0, −0.333, −0.333) | 0.295 | 2 | 2 |
| electrons | (0, 0, 0) | 0.000 | 1 | 2 |

The highest valence band is 0.36 eV wide among the calculated points, and the lowest conduction band 2.04 eV.

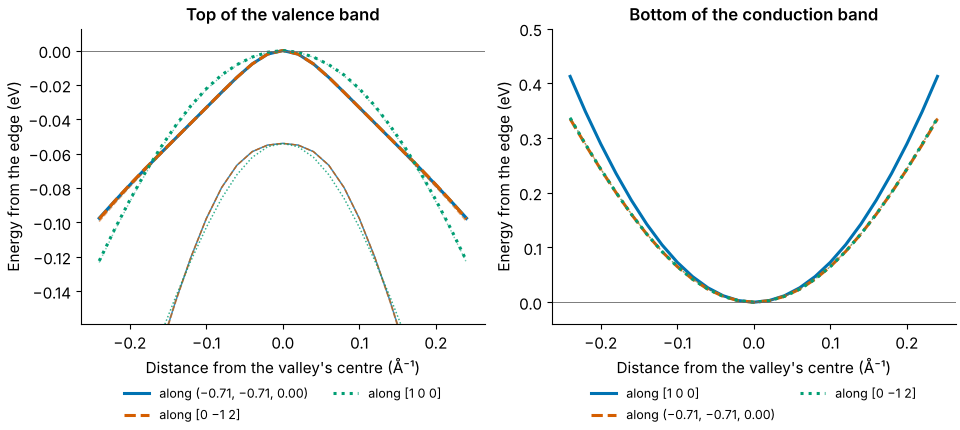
The interpolated bands of ordering F3-1 of BaSr2Br3Cl3 (F3) near each edge, in r²SCAN with spin–orbit coupling, along the three principal axes of that side's conductivity. Thick lines are the band at the edge, and thin ones any of the next three that come into view. The two panels have their own scales.

The band at the holes' edge, in eV from that edge, through k = (0, 0, 0):

| Distance (Å⁻¹) | Along (−0.71, −0.71, 0.00) | Along [0 −1 2] | Along [1 0 0] |
| --- | --- | --- | --- |
| −0.24 | −0.0975 | −0.0979 | −0.1224 |
| −0.22 | −0.0877 | −0.0877 | −0.1041 |
| −0.20 | −0.0782 | −0.0780 | −0.0870 |
| −0.18 | −0.0689 | −0.0687 | −0.0711 |
| −0.16 | −0.0599 | −0.0598 | −0.0566 |
| −0.14 | −0.0510 | −0.0510 | −0.0436 |
| −0.12 | −0.0421 | −0.0421 | −0.0320 |
| −0.10 | −0.0332 | −0.0332 | −0.0222 |
| −0.08 | −0.0243 | −0.0243 | −0.0142 |
| −0.06 | −0.0156 | −0.0156 | −0.0082 |
| −0.04 | −0.0078 | −0.0078 | −0.0038 |
| −0.02 | −0.0021 | −0.0021 | −0.0010 |
| 0.00 | 0.0000 | 0.0000 | 0.0000 |
| 0.02 | −0.0021 | −0.0021 | −0.0010 |
| 0.04 | −0.0078 | −0.0078 | −0.0038 |
| 0.06 | −0.0156 | −0.0156 | −0.0082 |
| 0.08 | −0.0243 | −0.0243 | −0.0142 |
| 0.10 | −0.0332 | −0.0332 | −0.0222 |
| 0.12 | −0.0421 | −0.0421 | −0.0320 |
| 0.14 | −0.0510 | −0.0510 | −0.0436 |
| 0.16 | −0.0599 | −0.0598 | −0.0566 |
| 0.18 | −0.0689 | −0.0687 | −0.0711 |
| 0.20 | −0.0782 | −0.0780 | −0.0870 |
| 0.22 | −0.0877 | −0.0877 | −0.1041 |
| 0.24 | −0.0975 | −0.0979 | −0.1224 |

Its rise is its mean move away from the gap at ±0.04 Å⁻¹, and a parabola has m/mₑ = 3.81 eV Å² × k² over that rise. These masses are the fitted series' at this one point, and the next section's average over all the warm carriers.

| Along | Rise (meV) | Mass (mₑ) |
| --- | --- | --- |
| (−0.71, −0.71, 0.00) | 7.80 | 0.78 |
| [0 −1 2] | 7.80 | 0.78 |
| [1 0 0] | 3.80 | 1.6 |

The band at the electrons' edge, in eV from that edge, through k = (0, 0, 0):

| Distance (Å⁻¹) | Along [1 0 0] | Along (−0.71, −0.71, 0.00) | Along [0 −1 2] |
| --- | --- | --- | --- |
| −0.24 | 0.4127 | 0.3351 | 0.3369 |
| −0.22 | 0.3483 | 0.2879 | 0.2889 |
| −0.20 | 0.2893 | 0.2428 | 0.2433 |
| −0.18 | 0.2353 | 0.2003 | 0.2005 |
| −0.16 | 0.1864 | 0.1607 | 0.1608 |
| −0.14 | 0.1429 | 0.1247 | 0.1247 |
| −0.12 | 0.1050 | 0.0927 | 0.0927 |
| −0.10 | 0.0730 | 0.0651 | 0.0651 |
| −0.08 | 0.0468 | 0.0420 | 0.0420 |
| −0.06 | 0.0264 | 0.0238 | 0.0238 |
| −0.04 | 0.0118 | 0.0107 | 0.0107 |
| −0.02 | 0.0030 | 0.0027 | 0.0027 |
| 0.00 | 0.0000 | 0.0000 | 0.0000 |
| 0.02 | 0.0030 | 0.0027 | 0.0027 |
| 0.04 | 0.0118 | 0.0107 | 0.0107 |
| 0.06 | 0.0264 | 0.0238 | 0.0238 |
| 0.08 | 0.0468 | 0.0420 | 0.0420 |
| 0.10 | 0.0730 | 0.0651 | 0.0651 |
| 0.12 | 0.1050 | 0.0927 | 0.0927 |
| 0.14 | 0.1429 | 0.1247 | 0.1247 |
| 0.16 | 0.1864 | 0.1607 | 0.1608 |
| 0.18 | 0.2353 | 0.2003 | 0.2005 |
| 0.20 | 0.2893 | 0.2428 | 0.2433 |
| 0.22 | 0.3483 | 0.2879 | 0.2889 |
| 0.24 | 0.4127 | 0.3351 | 0.3369 |

Its rises and masses are found in the same way.

| Along | Rise (meV) | Mass (mₑ) |
| --- | --- | --- |
| [1 0 0] | 11.80 | 0.52 |
| (−0.71, −0.71, 0.00) | 10.70 | 0.57 |
| [0 −1 2] | 10.70 | 0.57 |

#### Effective masses

The mass that counts for conduction averages over every valley and band that the carriers occupy. With one time τ between collisions, σ = ne²τ/m, so the calculated σ/τ and n give the tensor 1/m without any knowledge of τ.

For holes at 300 K, BoltzTraP2 returned these densities and conductivities, with σ/τ in 10¹⁶ S/(m s):

| Fermi level into the band (eV) | Holes per cm³ | xx | xy | xz | yy | yz | zz |
| --- | --- | --- | --- | --- | --- | --- | --- |
| −0.230 | 1.17×10¹⁶ | 0.0126 | 0.0000 | 0.0000 | 0.0126 | 0.0000 | 0.0115 |
| −0.210 | 2.53×10¹⁶ | 0.0274 | 0.0000 | 0.0000 | 0.0274 | 0.0000 | 0.0249 |
| −0.190 | 5.49×10¹⁶ | 0.0593 | 0.0000 | 0.0000 | 0.0593 | 0.0000 | 0.0539 |
| −0.170 | 1.19×10¹⁷ | 0.1286 | 0.0000 | 0.0000 | 0.1286 | 0.0000 | 0.1169 |
| −0.150 | 2.58×10¹⁷ | 0.2787 | 0.0000 | 0.0000 | 0.2787 | 0.0000 | 0.2532 |
| −0.130 | 5.58×10¹⁷ | 0.6035 | 0.0000 | 0.0000 | 0.6035 | 0.0000 | 0.5484 |
| −0.110 | 1.21×10¹⁸ | 1.3052 | 0.0000 | 0.0000 | 1.3052 | 0.0000 | 1.1867 |
| −0.090 | 2.61×10¹⁸ | 2.8157 | 0.0000 | 0.0000 | 2.8157 | 0.0000 | 2.5620 |
| −0.070 | 5.62×10¹⁸ | 6.0413 | 0.0000 | 0.0000 | 6.0413 | 0.0000 | 5.5067 |
| −0.050 | 1.20×10¹⁹ | 12.8200 | 0.0000 | 0.0000 | 12.8200 | 0.0000 | 11.7266 |
| −0.030 | 2.52×10¹⁹ | 26.6362 | 0.0000 | 0.0000 | 26.6362 | 0.0000 | 24.5239 |
| −0.010 | 5.15×10¹⁹ | 53.3726 | 0.0000 | 0.0000 | 53.3726 | 0.0000 | 49.6585 |

Between those rows, the 1.0×10¹⁷ holes per cm³ of a net doping of 10¹⁷ have this σ/τ, in the same unit:

```
    0.1081     0.0000     0.0000
    0.0000     0.1081     0.0000
    0.0000     0.0000     0.0982
```

Dividing by ne²/mₑ = 0.2818, also in that unit, gives 1/m in 1/mₑ:

```
    0.384     0.000     0.000
    0.000     0.384     0.000
    0.000     0.000     0.349
```

Its principal masses are 2.6 along (0.71, 0.71, 0.00), 2.6 along [0 1 −2] and 2.9 along [1 0 0]. The conductivity mass of grains side by side is their harmonic mean, 2.69 mₑ. The Fermi level lies 0.174 eV from the edge, inside the gap, where one parabolic band of free electrons would hold 2.94×10¹⁶ per cm³. The density-of-states mass is therefore (1.00×10¹⁷/2.94×10¹⁶)^(2/3) = 2.26 mₑ.

With four different tenths of the k-points left out of the fit, though never the two at the edges, the conductivity mass is 2.688, 2.691, 2.691 and 2.692. Its largest change, 0.0032 mₑ, is taken as the error from the sampling.

For electrons at 300 K, BoltzTraP2 returned these densities and conductivities, with σ/τ in 10¹⁶ S/(m s):

| Fermi level into the band (eV) | Electrons per cm³ | xx | xy | xz | yy | yz | zz |
| --- | --- | --- | --- | --- | --- | --- | --- |
| −0.180 | 1.00×10¹⁶ | 0.0473 | 0.0000 | 0.0000 | 0.0473 | 0.0000 | 0.0535 |
| −0.160 | 2.17×10¹⁶ | 0.1024 | 0.0000 | 0.0000 | 0.1024 | 0.0000 | 0.1160 |
| −0.140 | 4.70×10¹⁶ | 0.2219 | 0.0000 | 0.0000 | 0.2219 | 0.0000 | 0.2513 |
| −0.120 | 1.02×10¹⁷ | 0.4801 | 0.0000 | 0.0000 | 0.4801 | 0.0000 | 0.5437 |
| −0.100 | 2.20×10¹⁷ | 1.0366 | 0.0000 | 0.0000 | 1.0366 | 0.0000 | 1.1740 |
| −0.080 | 4.72×10¹⁷ | 2.2279 | 0.0000 | 0.0000 | 2.2279 | 0.0000 | 2.5236 |
| −0.060 | 1.01×10¹⁸ | 4.7434 | 0.0000 | 0.0000 | 4.7434 | 0.0000 | 5.3743 |
| −0.040 | 2.10×10¹⁸ | 9.9105 | 0.0000 | 0.0000 | 9.9105 | 0.0000 | 11.2344 |
| −0.020 | 4.25×10¹⁸ | 19.9985 | 0.0000 | 0.0000 | 19.9985 | 0.0000 | 22.6927 |
| 0.000 | 8.12×10¹⁸ | 38.1452 | 0.0000 | 0.0000 | 38.1452 | 0.0000 | 43.3624 |
| +0.020 | 1.44×10¹⁹ | 67.4198 | 0.0000 | 0.0000 | 67.4198 | 0.0000 | 76.8672 |
| +0.040 | 2.36×10¹⁹ | 109.4840 | 0.0000 | 0.0000 | 109.4840 | 0.0000 | 125.3630 |
| +0.060 | 3.56×10¹⁹ | 164.1880 | 0.0000 | 0.0000 | 164.1880 | 0.0000 | 189.0530 |
| +0.080 | 5.03×10¹⁹ | 230.2770 | 0.0000 | 0.0000 | 230.2770 | 0.0000 | 266.9240 |
| +0.100 | 6.76×10¹⁹ | 306.2030 | 0.0000 | 0.0000 | 306.2030 | 0.0000 | 357.6120 |
| +0.120 | 8.71×10¹⁹ | 390.5180 | 0.0000 | 0.0000 | 390.5180 | 0.0000 | 459.8230 |

Between those rows, the 1.0×10¹⁷ electrons per cm³ of a net doping of 10¹⁷ have this σ/τ, in the same unit:

```
    0.4721     0.0000     0.0000
    0.0000     0.4721     0.0000
    0.0000     0.0000     0.5347
```

Dividing by ne²/mₑ = 0.2818, also in that unit, gives 1/m in 1/mₑ:

```
    1.675     0.000     0.000
    0.000     1.675     0.000
    0.000     0.000     1.897
```

Its principal masses are 0.53 along [1 0 0], 0.60 along (0.71, 0.71, 0.00) and 0.60 along [0 1 −2]. The conductivity mass of grains side by side is their harmonic mean, 0.572 mₑ. The Fermi level lies 0.120 eV from the edge, inside the gap, where one parabolic band of free electrons would hold 2.37×10¹⁷ per cm³. The density-of-states mass is therefore (1.00×10¹⁷/2.37×10¹⁷)^(2/3) = 0.562 mₑ.

With four different tenths of the k-points left out of the fit, though never the two at the edges, the conductivity mass is 0.5712, 0.5711, 0.5712 and 0.5715. Its largest change, 5.3×10⁻⁴ mₑ, is taken as the error from the sampling. BoltzTraP2's four fits and sums, for both carriers, took 23 s on 4 CPUs (Intel Xeon).

Hotter carriers reach further from the edge, where a band is no longer a parabola and other valleys begin:

| Carriers | T (K) | Lightest | Middle | Heaviest | Conductivity mass | Density-of-states mass |
| --- | --- | --- | --- | --- | --- | --- |
| holes | 300 | 2.61 | 2.61 | 2.87 | 2.69 | 2.26 |
| holes | 600 | 3.77 | 3.77 | 4.23 | 3.91 | 3.38 |
| holes | 900 | 5.18 | 5.18 | 6.10 | 5.45 | 4.12 |
| electrons | 300 | 0.527 | 0.597 | 0.597 | 0.572 | 0.562 |
| electrons | 600 | 0.534 | 0.623 | 0.623 | 0.590 | 0.572 |
| electrons | 900 | 0.542 | 0.654 | 0.654 | 0.612 | 0.583 |

A semilocal gap is too narrow, and that can make light carriers too light. As a check, the levels 0.04 Å⁻¹ to either side of each edge were calculated in r²SCAN and in the hybrid HSE06, both without spin–orbit coupling, though on different meshes, of 6×4×4 and 4×3×3. Bands that meet at an edge are averaged. Between the two edges' k-points the gap is 4.73 eV in r²SCAN and 5.38 eV in HSE06. The two functionals together took 457 s on 60 CPUs (Intel Xeon).

VASP printed this for the hybrid's density:

```
       N       E                     dE             d eps       ncg     rms          rms(c)
DAV:   1    -0.547796025512E+02   -0.54780E+02   -0.17477E+00  1250   0.596E+00    0.375E+00
DAV:   2    -0.547985670632E+02   -0.18965E-01   -0.96466E-02  1290   0.163E+00    0.271E+00
DAV:   3    -0.547948854080E+02    0.36817E-02   -0.49137E-03  1370   0.420E-01    0.177E+00
DAV:   4    -0.547925408865E+02    0.23445E-02   -0.18148E-03  1310   0.198E-01    0.128E+00
DAV:   5    -0.547914493262E+02    0.10916E-02   -0.91423E-04  1270   0.123E-01    0.956E-01
DAV:   6    -0.547909242071E+02    0.52512E-03   -0.36984E-04  1310   0.829E-02    0.711E-01
DAV:   7    -0.547906628962E+02    0.26131E-03   -0.16086E-04  1280   0.535E-02    0.525E-01
DAV:   8    -0.547905249167E+02    0.13798E-03   -0.64830E-05  1130   0.382E-02    0.390E-01
DAV:   9    -0.547904540721E+02    0.70845E-04   -0.27906E-05   930   0.316E-02    0.288E-01
DAV:  10    -0.547904155736E+02    0.38499E-04   -0.19113E-05   850   0.410E-02    0.214E-01
DAV:  11    -0.547903964179E+02    0.19156E-04   -0.17365E-05   820   0.432E-02    0.158E-01
DAV:  12    -0.547903873182E+02    0.90998E-05   -0.17233E-05   760   0.469E-02    0.116E-01
DAV:  13    -0.547903842174E+02    0.31007E-05   -0.14357E-05   700   0.456E-02    0.847E-02
DAV:  14    -0.547903836545E+02    0.56297E-06   -0.12611E-05   710   0.420E-02
   1 F= -.54790384E+02 E0= -.54790384E+02  d E =-.613414E-19
```

The levels in eV are:

| Carriers | Functional | At the edge | +axis 1 | +axis 2 | +axis 3 | −axis 1 | −axis 2 | −axis 3 |
| --- | --- | --- | --- | --- | --- | --- | --- | --- |
| holes | r²SCAN | 1.50020 | 1.49320 | 1.49320 | 1.49680 | 1.49320 | 1.49320 | 1.49680 |
| holes | HSE06 | 1.00210 | 0.99470 | 0.99470 | 0.99860 | 0.99470 | 0.99470 | 0.99860 |
| electrons | r²SCAN | 6.23290 | 6.24460 | 6.24350 | 6.24350 | 6.24460 | 6.24350 | 6.24350 |
| electrons | HSE06 | 6.38570 | 6.39790 | 6.39710 | 6.39710 | 6.39790 | 6.39710 | 6.39710 |

A rise is the mean of the two sides' distances from the edge, and a mass is 3.81 eV Å² × (0.04 Å⁻¹)² over it.

| Carriers | Along | Rise in r²SCAN (meV) | Rise in HSE06 (meV) | Mass in r²SCAN | Mass in HSE06 |
| --- | --- | --- | --- | --- | --- |
| holes | (−0.71, −0.71, 0.00) | 7.00 | 7.40 | 0.87 | 0.82 |
| holes | [0 −1 2] | 7.00 | 7.40 | 0.87 | 0.82 |
| holes | [1 0 0] | 3.40 | 3.50 | 1.8 | 1.7 |
| electrons | [1 0 0] | 11.70 | 12.20 | 0.52 | 0.50 |
| electrons | (−0.71, −0.71, 0.00) | 10.60 | 11.40 | 0.58 | 0.53 |
| electrons | [0 −1 2] | 10.60 | 11.40 | 0.58 | 0.53 |

At the edges HSE06 makes the holes 0.95 times as heavy and the electrons 0.94 times as heavy as r²SCAN does. The mobilities rest on r²SCAN's masses, and where polar phonons rule they go about as the mass to the power −3/2.

#### The undoped crystal

A band holds carriers as N = 2(m kT/2πħ²)^(3/2) levels at its edge would, with m the density-of-states mass above. Heat then excites nᵢ = √(N_c N_v) exp(−E_g/2kT) of each kind. The gap is 4.601 + 2.034 = 6.635 eV, with the correction from the dielectric-dependent hybrid of r²SCAN, and is kept at its value for atoms at rest. Hybrids differ in how much exact exchange they mix in, and so in the gap. In the check of the masses above, HSE06 widens it by 5.384 − 4.733 = 0.651 eV. That would multiply nᵢ at 300 K by exp((2.034 − 0.651) eV/2kT), which is about 4.1×10¹¹, and shows how uncertain nᵢ is.

| T (K) | N_c (per cm³) | N_v (per cm³) | E_g/2kT | nᵢ (per cm³) | Fermi level above the valence top (eV) |
| --- | --- | --- | --- | --- | --- |
| 300 | 1.06×10¹⁹ | 8.54×10¹⁹ | 128.33 | 5.56×10⁻³⁷ | 3.345 |
| 600 | 3.07×10¹⁹ | 4.41×10²⁰ | 64.17 | 1.58×10⁻⁸ | 3.386 |
| 900 | 5.80×10¹⁹ | 1.09×10²¹ | 42.78 | 66.5 | 3.431 |

#### The Hall effect

With one kind of carrier alone, a Hall measurement gives n/r in place of the carriers' density n. With one time between collisions, the factor r is 1 for a single parabolic band, and departs from it where bands are warped or where light and heavy carriers conduct together. The sums were taken on a mesh of 105×75×75. For each carrier, S is the sum of v²(−∂f/∂E) along an axis, in 1/mₑ, and A is that of the slopes times the band's curvature in the plane of two axes, in 1/mₑ². For a field along axis 3, r₃ = A₁₂/(S₁S₂), and likewise for the others. None is given where the carriers would have to move along an axis with a mass over 3, since they would hop. A time that changes with energy would raise r. The fit and these sums took 28 s on 16 CPUs (AMD EPYC).

For holes, axes 1, 2 and 3 lie along [0 −1 0], [0 1 2] and [−1 0 0].

| T (K) | Per cm³ | S₁ | S₂ | S₃ | A₂₃ | A₁₃ | A₁₂ | r₁ | r₂ | r₃ |
| --- | --- | --- | --- | --- | --- | --- | --- | --- | --- | --- |
| 300 | 10¹⁷ | 0.3836 | 0.3836 | 0.3486 | 0.1179 | 0.1179 | 0.1836 | 0.88 | 0.88 | 1.25 |
| 300 | 10¹⁹ | 0.3800 | 0.3800 | 0.3473 | 0.1162 | 0.1162 | 0.1799 | 0.88 | 0.88 | 1.25 |
| 300 | 10²⁰ | 0.3580 | 0.3580 | 0.3374 | 0.1061 | 0.1061 | 0.1592 | 0.88 | 0.88 | 1.24 |
| 600 | 10¹⁷ | 0.2655 | 0.2655 | 0.2363 | 0.05433 | 0.05433 | 0.1004 | 0.87 | 0.87 | 1.42 |
| 600 | 10¹⁹ | 0.2650 | 0.2650 | 0.2358 | 0.05405 | 0.05405 | 0.1001 | 0.86 | 0.86 | 1.42 |
| 600 | 10²⁰ | 0.2606 | 0.2606 | 0.2315 | 0.05167 | 0.05167 | 0.09705 | 0.86 | 0.86 | 1.43 |
| 900 | 10¹⁷ | 0.1931 | 0.1931 | 0.1639 | 0.02669 | 0.02669 | 0.06092 | 0.84 | 0.84 | 1.63 |
| 900 | 10¹⁹ | 0.1928 | 0.1928 | 0.1637 | 0.02659 | 0.02659 | 0.06078 | 0.84 | 0.84 | 1.63 |
| 900 | 10²⁰ | 0.1908 | 0.1908 | 0.1616 | 0.02569 | 0.02569 | 0.05958 | 0.83 | 0.83 | 1.64 |

For electrons, axes 1, 2 and 3 lie along [1 0 0], [0 1 2] and [0 1 0].

| T (K) | Per cm³ | S₁ | S₂ | S₃ | A₂₃ | A₁₃ | A₁₂ | r₁ | r₂ | r₃ |
| --- | --- | --- | --- | --- | --- | --- | --- | --- | --- | --- |
| 300 | 10¹⁷ | 1.899 | 1.677 | 1.677 | 2.814 | 3.185 | 3.185 | 1.00 | 1.00 | 1.00 |
| 300 | 10¹⁹ | 1.894 | 1.665 | 1.665 | 2.775 | 3.155 | 3.155 | 1.00 | 1.00 | 1.00 |
| 300 | 10²⁰ | 1.870 | 1.580 | 1.580 | 2.500 | 2.957 | 2.957 | 1.00 | 1.00 | 1.00 |
| 600 | 10¹⁷ | 1.875 | 1.605 | 1.605 | 2.583 | 3.012 | 3.012 | 1.00 | 1.00 | 1.00 |
| 600 | 10¹⁹ | 1.872 | 1.597 | 1.597 | 2.558 | 2.993 | 2.993 | 1.00 | 1.00 | 1.00 |
| 600 | 10²⁰ | 1.849 | 1.530 | 1.530 | 2.350 | 2.834 | 2.834 | 1.00 | 1.00 | 1.00 |
| 900 | 10¹⁷ | 1.847 | 1.529 | 1.529 | 2.360 | 2.835 | 2.835 | 1.01 | 1.00 | 1.00 |
| 900 | 10¹⁹ | 1.844 | 1.523 | 1.523 | 2.341 | 2.820 | 2.820 | 1.01 | 1.00 | 1.00 |
| 900 | 10²⁰ | 1.823 | 1.467 | 1.467 | 2.176 | 2.688 | 2.688 | 1.01 | 1.00 | 1.00 |

### Ordering F3-11

#### The bands

The cell, in Å, is the one relaxed in r²SCAN+rVV10, with 36 atoms. Tensors below are in its Cartesian frame, directions in square brackets are the nearest short multiples of its vectors, within 8°, and k-points are fractions of its reciprocal vectors.

```
    9.2087    -0.0055     0.0043
   -1.1624     9.1351     0.0020
   -1.1417    -1.2937    12.0461
```

The density was found in r²SCAN without spin–orbit coupling, in VASP, with plane waves to 500 eV on a 3×3×2 mesh. rVV10, which serves the forces, is left out.

VASP printed these iterations, with the energy, its change and the residuals:

```
       N       E                     dE             d eps       ncg     rms          rms(c)
DAV:   1    -0.597679729909E+03   -0.59768E+03   -0.73104E+00  3708   0.843E+00    0.162E+01
DAV:   2    -0.597730147939E+03   -0.50418E-01   -0.51594E-01  6153   0.362E+00    0.971E+00
DAV:   3    -0.597723832599E+03    0.63153E-02   -0.11279E-01  5199   0.987E-01    0.637E-01
DAV:   4    -0.597724827752E+03   -0.99515E-03   -0.29939E-02  4650   0.454E-01    0.514E-01
DAV:   5    -0.597724538421E+03    0.28933E-03   -0.27825E-03  5001   0.170E-01    0.379E-01
DAV:   6    -0.597724511102E+03    0.27319E-04   -0.57637E-04  4137   0.715E-02    0.162E-01
DAV:   7    -0.597724428119E+03    0.82983E-04   -0.56506E-04  4362   0.726E-02    0.858E-02
DAV:   8    -0.597724433476E+03   -0.53567E-05   -0.11321E-04  2760   0.377E-02    0.498E-02
DAV:   9    -0.597724426217E+03    0.72590E-05   -0.22757E-05  2490   0.405E-02    0.180E-02
DAV:  10    -0.597724423787E+03    0.24300E-05   -0.42004E-05  2598   0.372E-02
   1 F= -.59772442E+03 E0= -.59772442E+03  d E =-.146855E-18
```

Transport needs the bands' slopes within a few kT of each edge, which a uniform mesh smooths over where a valley is narrow. So the levels were found on a 6×6×4 mesh, and its spacing was then halved, up to three times, wherever a band bends sharply near an edge. That gave 139 distinct k-points, 76 of them on the uniform mesh. 37 valence and 4 conduction bands come within 1.2 eV of the edges, and BoltzTraP2 fitted each by a Fourier series that reaches 101 Å in real space. The density, the levels and the fit took 2227 s on 60 CPUs (AMD EPYC).

These are the levels in eV that VASP returned at those k-points, beginning with the nearest to either edge. V1 is the highest valence level and C1 the lowest conduction level.

| k | V3 | V2 | V1 | C1 | C2 | C3 |
| --- | --- | --- | --- | --- | --- | --- |
| (0, 0, 0) | 1.4180 | 1.4907 | 1.4941 | 6.2427 | 7.3473 | 7.3515 |
| (0, 0.083, 0) | 1.4147 | 1.4717 | 1.4902 | 6.2654 | 7.3555 | 7.3679 |
| (0, 0, 0.125) | 1.4132 | 1.4738 | 1.4872 | 6.2717 | 7.3241 | 7.3640 |
| (0, 0.083, 0.125) | 1.4187 | 1.4310 | 1.4869 | 6.2982 | 7.3451 | 7.3672 |
| (0.083, 0, 0) | 1.4140 | 1.4745 | 1.4869 | 6.2654 | 7.3515 | 7.3718 |
| (0.083, −0.083, 0) | 1.4093 | 1.4482 | 1.4869 | 6.2812 | 7.3492 | 7.3860 |
| (0.083, 0, 0.125) | 1.4178 | 1.4338 | 1.4845 | 6.2982 | 7.3417 | 7.3692 |
| (0.083, −0.083, −0.125) | 1.4064 | 1.4433 | 1.4833 | 6.3096 | 7.3361 | 7.3650 |
| (0.083, 0.083, 0) | 1.4143 | 1.4649 | 1.4825 | 6.2946 | 7.3658 | 7.3944 |
| (0.083, 0.083, 0.125) | 1.4029 | 1.4199 | 1.4817 | 6.3306 | 7.3494 | 7.4053 |
| (0.083, 0, −0.125) | 1.4102 | 1.4743 | 1.4814 | 6.2900 | 7.3170 | 7.3794 |
| (0.083, −0.083, 0.125) | 1.4061 | 1.4467 | 1.4802 | 6.3096 | 7.3355 | 7.3640 |
| (0.083, −0.167, 0) | 1.4034 | 1.4111 | 1.4795 | 6.3404 | 7.3546 | 7.4344 |
| (0, 0.083, −0.125) | 1.4112 | 1.4770 | 1.4793 | 6.2900 | 7.3176 | 7.3768 |
| (0, 0.167, 0) | 1.4125 | 1.4429 | 1.4791 | 6.3320 | 7.3670 | 7.4254 |
| (0, 0.167, 0.125) | 1.3913 | 1.4207 | 1.4786 | 6.3669 | 7.3506 | 7.4163 |
| (0.083, −0.167, −0.125) | 1.3868 | 1.4142 | 1.4782 | 6.3713 | 7.3517 | 7.3855 |
| (0.167, −0.083, 0) | 1.3978 | 1.4127 | 1.4774 | 6.3403 | 7.3522 | 7.4402 |
| (0.167, 0, 0) | 1.4106 | 1.4437 | 1.4758 | 6.3318 | 7.3639 | 7.4287 |
| (0.167, 0, 0.125) | 1.3940 | 1.4200 | 1.4755 | 6.3667 | 7.3475 | 7.4180 |
| (0.167, −0.083, 0.125) | 1.3923 | 1.4131 | 1.4745 | 6.3712 | 7.3475 | 7.3893 |
| (0.083, 0.083, −0.125) | 1.4111 | 1.4700 | 1.4728 | 6.3150 | 7.3200 | 7.4008 |
| (0.167, −0.167, 0) | 1.3698 | 1.3871 | 1.4721 | 6.3908 | 7.3490 | 7.4768 |
| (0, 0.083, 0.25) | 1.4154 | 1.4306 | 1.4719 | 6.3845 | 7.1413 | 7.3706 |
| (0.083, 0, 0.25) | 1.4165 | 1.4303 | 1.4702 | 6.3845 | 7.1416 | 7.3695 |
| (0, 0, 0.25) | 1.4152 | 1.4545 | 1.4698 | 6.3563 | 7.1174 | 7.3901 |
| (0.083, 0.167, 0) | 1.4073 | 1.4503 | 1.4694 | 6.3670 | 7.3868 | 7.4549 |
| (0.167, 0.083, 0) | 1.4070 | 1.4502 | 1.4676 | 6.3668 | 7.3861 | 7.4516 |
| (0, 0.167, −0.125) | 1.4075 | 1.4631 | 1.4675 | 6.3526 | 7.3261 | 7.4045 |
| (0.083, −0.083, −0.25) | 1.4123 | 1.4404 | 1.4669 | 6.3923 | 7.1375 | 7.3931 |
| (0, 0.167, 0.25) | 1.3851 | 1.4274 | 1.4666 | 6.4523 | 7.1936 | 7.3573 |
| (0.083, −0.25, −0.125) | 1.3738 | 1.4175 | 1.4663 | 6.4698 | 7.3551 | 7.4453 |
| (0.167, −0.167, 0.125) | 1.3848 | 1.3920 | 1.4663 | 6.4174 | 7.3530 | 7.3802 |
| (0.167, 0, −0.125) | 1.4050 | 1.4627 | 1.4662 | 6.3523 | 7.3253 | 7.4015 |
| (0.083, −0.25, 0) | 1.3921 | 1.4084 | 1.4649 | 6.4385 | 7.3652 | 7.4307 |
| (0, 0.083, −0.25) | 1.4046 | 1.4596 | 1.4639 | 6.3708 | 7.1209 | 7.4175 |
| (0.083, −0.083, 0.25) | 1.4099 | 1.4427 | 1.4638 | 6.3924 | 7.1379 | 7.3904 |
| (0.167, 0, 0.25) | 1.3898 | 1.4278 | 1.4637 | 6.4523 | 7.1940 | 7.3573 |
| (0.083, 0, −0.25) | 1.4041 | 1.4604 | 1.4632 | 6.3707 | 7.1207 | 7.4214 |
| (0.25, −0.083, 0.125) | 1.3785 | 1.4187 | 1.4622 | 6.4695 | 7.3528 | 7.4480 |
| (0.25, −0.083, 0) | 1.3907 | 1.4093 | 1.4617 | 6.4380 | 7.3620 | 7.4358 |
| (0, 0.25, 0) | 1.4067 | 1.4261 | 1.4612 | 6.4377 | 7.3723 | 7.4299 |
| (0.167, −0.083, 0.25) | 1.3950 | 1.4251 | 1.4606 | 6.4538 | 7.1821 | 7.3719 |
| (0.167, 0.083, −0.125) | 1.4058 | 1.4551 | 1.4601 | 6.3839 | 7.3389 | 7.4293 |
| (0.083, 0.167, −0.125) | 1.4067 | 1.4566 | 1.4599 | 6.3841 | 7.3385 | 7.4376 |
| (0, 0.167, −0.25) | 1.4028 | 1.4458 | 1.4580 | 6.4284 | 7.1484 | 7.4579 |
| (0.25, 0, 0) | 1.4058 | 1.4255 | 1.4579 | 6.4372 | 7.3717 | 7.4275 |
| (0.25, −0.167, 0.125) | 1.3716 | 1.4013 | 1.4571 | 6.5064 | 7.3565 | 7.4290 |
| (0.167, 0, −0.25) | 1.4002 | 1.4464 | 1.4566 | 6.4281 | 7.1483 | 7.4604 |
| (0, 0.083, −0.375) | 1.3977 | 1.4327 | 1.4542 | 6.4999 | 6.9161 | 7.4699 |
| (0.167, −0.167, −0.25) | 1.3967 | 1.4053 | 1.4541 | 6.4951 | 7.1932 | 7.3993 |
| (0, 0.25, −0.125) | 1.4040 | 1.4474 | 1.4538 | 6.4555 | 7.3244 | 7.4372 |
| (0.083, 0, −0.375) | 1.4005 | 1.4339 | 1.4535 | 6.4998 | 6.9162 | 7.4723 |
| (0.25, 0, −0.125) | 1.4014 | 1.4453 | 1.4534 | 6.4549 | 7.3253 | 7.4308 |
| (0.083, −0.25, 0.125) | 1.3979 | 1.4333 | 1.4526 | 6.4592 | 7.3302 | 7.4082 |
| (0.167, 0.167, 0) | 1.3956 | 1.4469 | 1.4522 | 6.4435 | 7.4172 | 7.4997 |
| (0.083, −0.167, 0.25) | 1.3948 | 1.4487 | 1.4516 | 6.4423 | 7.1584 | 7.4237 |
| (0.25, −0.083, −0.125) | 1.3960 | 1.4326 | 1.4513 | 6.4586 | 7.3295 | 7.4074 |
| (0.167, −0.167, 0.25) | 1.3973 | 1.4065 | 1.4508 | 6.4952 | 7.1936 | 7.3997 |
| (0, 0.333, −0.25) | 1.3964 | 1.4098 | 1.4504 | 6.6597 | 7.2143 | 7.3754 |
| (0.167, 0.167, 0.25) | 1.3598 | 1.3877 | 1.4504 | 6.5638 | 7.2974 | 7.3733 |
| (0.333, 0, −0.25) | 1.3867 | 1.4117 | 1.4501 | 6.6579 | 7.2177 | 7.3781 |
| (0, 0.083, 0.375) | 1.4106 | 1.4366 | 1.4494 | 6.5144 | 6.9183 | 7.4103 |
| (0.083, −0.167, 0.375) | 1.3921 | 1.4249 | 1.4482 | 6.5665 | 6.9665 | 7.4806 |
| (0, 0.083, 0.5) | 1.4037 | 1.4180 | 1.4481 | 6.6250 | 6.7698 | 7.4645 |
| (0.083, 0, 0.5) | 1.4019 | 1.4189 | 1.4476 | 6.6248 | 6.7701 | 7.4640 |
| (0.083, 0, 0.375) | 1.4110 | 1.4375 | 1.4474 | 6.5144 | 6.9185 | 7.4095 |
| (0, 0, 0.375) | 1.4244 | 1.4423 | 1.4473 | 6.4873 | 6.9012 | 7.4383 |
| (0.25, −0.167, 0.25) | 1.3884 | 1.4123 | 1.4452 | 6.5817 | 7.2534 | 7.3885 |
| (0.25, −0.25, 0.125) | 1.3497 | 1.3850 | 1.4443 | 6.5803 | 7.3606 | 7.4162 |
| (0, 0, 0.5) | 1.4154 | 1.4331 | 1.4429 | 6.6069 | 6.7518 | 7.4786 |
| (0.167, 0, 0.5) | 1.3938 | 1.4119 | 1.4426 | 6.6780 | 6.8237 | 7.4313 |
| (0.167, −0.333, 0) | 1.3553 | 1.3940 | 1.4424 | 6.5991 | 7.3457 | 7.3997 |
| (0, 0.167, 0.5) | 1.3891 | 1.4152 | 1.4422 | 6.6788 | 6.8227 | 7.4306 |
| (0.083, −0.083, −0.375) | 1.4205 | 1.4367 | 1.4422 | 6.5207 | 6.9278 | 7.4409 |
| (0.083, −0.083, 0.375) | 1.4195 | 1.4363 | 1.4411 | 6.5208 | 6.9279 | 7.4386 |
| (0.167, −0.333, −0.25) | 1.4018 | 1.4172 | 1.4407 | 6.6954 | 7.3370 | 7.3793 |
| (0.5, 0, 0.5) | 1.3950 | 1.4046 | 1.4405 | 7.0580 | 7.2494 | 7.2737 |
| (0.5, 0, 0.25) | 1.3764 | 1.4011 | 1.4403 | 6.9307 | 7.0711 | 7.3679 |
| (0.333, −0.167, 0) | 1.3528 | 1.3974 | 1.4394 | 6.5982 | 7.3430 | 7.4077 |
| (0, 0.5, 0.25) | 1.3766 | 1.4033 | 1.4386 | 6.9447 | 7.0539 | 7.3653 |
| (0, 0.333, 0) | 1.3963 | 1.4112 | 1.4377 | 6.5754 | 7.2671 | 7.4388 |
| (0.333, 0, 0.5) | 1.3889 | 1.4024 | 1.4370 | 6.8750 | 7.0210 | 7.3443 |
| (0.333, −0.167, 0.25) | 1.3979 | 1.4167 | 1.4370 | 6.6946 | 7.3290 | 7.3937 |
| (0, 0.333, 0.25) | 1.3971 | 1.4029 | 1.4369 | 6.6832 | 7.3307 | 7.3582 |
| (0.083, −0.083, 0.5) | 1.4118 | 1.4295 | 1.4366 | 6.6373 | 6.7825 | 7.4830 |
| (0.167, 0.5, −0.25) | 1.3853 | 1.4039 | 1.4348 | 6.9637 | 7.1609 | 7.4035 |
| (0.333, 0, 0) | 1.3953 | 1.4113 | 1.4348 | 6.5742 | 7.2697 | 7.4375 |
| (0.167, −0.25, 0.25) | 1.3878 | 1.4112 | 1.4345 | 6.5747 | 7.2219 | 7.4320 |
| (0, 0.5, 0.5) | 1.3934 | 1.4178 | 1.4344 | 7.0773 | 7.2216 | 7.2601 |
| (0.333, 0, 0.25) | 1.3839 | 1.4145 | 1.4335 | 6.6825 | 7.3202 | 7.3812 |
| (0.25, −0.25, 0.25) | 1.3580 | 1.3956 | 1.4324 | 6.6501 | 7.2719 | 7.4147 |
| (0.167, 0.333, 0) | 1.3774 | 1.4036 | 1.4322 | 6.7007 | 7.2404 | 7.5083 |
| (0, 0.333, 0.5) | 1.3936 | 1.4125 | 1.4320 | 6.8797 | 7.0160 | 7.3391 |
| (0.333, 0.167, 0) | 1.3748 | 1.4053 | 1.4302 | 6.6996 | 7.2423 | 7.5036 |
| (0.5, 0.167, −0.25) | 1.3844 | 1.4064 | 1.4302 | 6.9563 | 7.1709 | 7.4062 |
| (0.167, −0.333, 0.5) | 1.3807 | 1.3984 | 1.4290 | 6.8907 | 7.0297 | 7.4092 |
| (0.167, −0.167, 0.375) | 1.4043 | 1.4127 | 1.4272 | 6.6159 | 7.0023 | 7.4488 |
| (0.333, −0.167, 0.5) | 1.3769 | 1.3963 | 1.4265 | 6.8875 | 7.0328 | 7.4170 |
| (0.167, 0.333, −0.25) | 1.3685 | 1.3931 | 1.4261 | 6.7816 | 7.2542 | 7.3688 |
| (0.167, 0.167, −0.25) | 1.3915 | 1.4159 | 1.4257 | 6.5271 | 7.2011 | 7.4941 |
| (0.5, 0.167, 0.5) | 1.3543 | 1.3912 | 1.4237 | 7.0893 | 7.2604 | 7.3076 |
| (0.167, −0.25, 0.375) | 1.3855 | 1.4122 | 1.4227 | 6.6894 | 7.0565 | 7.4979 |
| (0.333, 0.333, 0) | 1.3306 | 1.3637 | 1.4226 | 6.9445 | 7.2388 | 7.3617 |
| (0.167, 0.5, 0.5) | 1.3532 | 1.3990 | 1.4214 | 7.1044 | 7.2448 | 7.2960 |
| (0.333, 0.167, −0.25) | 1.3656 | 1.4049 | 1.4194 | 6.7798 | 7.2591 | 7.3682 |
| (0.167, −0.167, 0.5) | 1.4020 | 1.4117 | 1.4182 | 6.7236 | 6.8688 | 7.4975 |
| (0.333, −0.333, 0) | 1.3512 | 1.3745 | 1.4167 | 6.7586 | 7.3391 | 7.5125 |
| (0.333, −0.333, 0.25) | 1.3159 | 1.3846 | 1.4165 | 6.8381 | 7.3553 | 7.4256 |
| (0.167, −0.333, 0.25) | 1.3858 | 1.4088 | 1.4160 | 6.6876 | 7.2489 | 7.4525 |
| (0.333, −0.167, −0.25) | 1.3946 | 1.4048 | 1.4149 | 6.6863 | 7.2506 | 7.4484 |
| (0.25, −0.25, 0.375) | 1.3691 | 1.3878 | 1.4131 | 6.7585 | 7.1105 | 7.4697 |
| (0.167, 0.167, 0.5) | 1.3737 | 1.3961 | 1.4130 | 6.7701 | 6.9111 | 7.4190 |
| (0.5, 0.333, −0.25) | 1.3252 | 1.3698 | 1.4124 | 7.0570 | 7.3620 | 7.4342 |
| (0.333, 0.5, −0.25) | 1.3169 | 1.3777 | 1.4112 | 7.0595 | 7.3692 | 7.4202 |
| (0.167, 0.333, 0.25) | 1.3383 | 1.3834 | 1.4107 | 6.7985 | 7.2999 | 7.4150 |
| (0.333, −0.333, −0.25) | 1.3149 | 1.3982 | 1.4107 | 6.8380 | 7.3608 | 7.4189 |
| (0.5, 0.167, 0) | 1.3738 | 1.3896 | 1.4102 | 6.8811 | 7.0789 | 7.4640 |
| (0.333, 0.167, 0.5) | 1.3769 | 1.3838 | 1.4101 | 6.9774 | 7.1236 | 7.3631 |
| (0.333, 0.167, 0.25) | 1.3376 | 1.3877 | 1.4087 | 6.7977 | 7.3003 | 7.4150 |
| (0.5, 0, 0) | 1.3665 | 1.3759 | 1.4084 | 6.8523 | 6.9904 | 7.5044 |
| (0.167, 0.5, 0) | 1.3731 | 1.3973 | 1.4074 | 6.8883 | 7.0698 | 7.4607 |
| (0.333, 0.333, −0.25) | 1.3451 | 1.3544 | 1.4071 | 7.0353 | 7.3149 | 7.3683 |
| (0.5, 0.167, 0.25) | 1.3466 | 1.3800 | 1.4060 | 6.9565 | 7.1355 | 7.4150 |
| (0.167, 0.333, 0.5) | 1.3731 | 1.3932 | 1.4048 | 6.9816 | 7.1197 | 7.3600 |
| (0.167, 0.5, 0.25) | 1.3451 | 1.3849 | 1.4026 | 6.9658 | 7.1227 | 7.4169 |
| (0.5, 0.333, 0) | 1.3474 | 1.3663 | 1.4015 | 6.9921 | 7.2750 | 7.3577 |
| (0, 0.5, 0) | 1.3709 | 1.3834 | 1.4012 | 6.8645 | 6.9762 | 7.5062 |
| (0.5, 0.5, 0.25) | 1.3027 | 1.3294 | 1.4010 | 7.1593 | 7.3118 | 7.5120 |
| (0.333, 0.5, 0) | 1.3393 | 1.3761 | 1.4002 | 6.9949 | 7.2742 | 7.3507 |
| (0.333, 0.5, 0.25) | 1.2875 | 1.3318 | 1.3975 | 7.0599 | 7.2912 | 7.4169 |
| (0.5, 0.333, 0.25) | 1.2882 | 1.3381 | 1.3957 | 7.0561 | 7.2982 | 7.4188 |
| (0.333, 0.333, 0.25) | 1.2801 | 1.3547 | 1.3891 | 7.0079 | 7.2757 | 7.4541 |
| (0.5, 0.5, 0) | 1.3251 | 1.3693 | 1.3817 | 7.1024 | 7.2494 | 7.5113 |
| (0.333, 0.333, 0.5) | 1.3275 | 1.3597 | 1.3810 | 7.1654 | 7.3376 | 7.3988 |
| (0.333, −0.333, 0.5) | 1.3377 | 1.3566 | 1.3798 | 7.0073 | 7.1441 | 7.5267 |
| (0.5, 0.333, 0.5) | 1.3088 | 1.3393 | 1.3722 | 7.1849 | 7.3163 | 7.4423 |
| (0.333, 0.5, 0.5) | 1.3144 | 1.3429 | 1.3717 | 7.1907 | 7.3180 | 7.4248 |
| (0.5, 0.5, 0.5) | 1.2889 | 1.3197 | 1.3504 | 7.2790 | 7.3921 | 7.4557 |

BoltzTraP2 returned 1.4941 eV for the valence band's top and 6.2427 eV for the conduction band's bottom. Their difference is a gap of 4.749 eV, against 4.689 eV in the run that relaxed the cell, which had rVV10 and other settings. A semilocal gap is too narrow, and a hybrid functional widens it by mixing in exact exchange. In separate runs in our DFT code, the dielectric-dependent hybrid of r²SCAN made this state's gap 2.035 eV wider than r²SCAN did, so for transport the two sides were moved that much further apart. That matters only for carriers that heat excites across it, and leaves the masses as they are.

A series can swing between its points, so 20 further k-points beside the edges were calculated and kept out of the fit:

| k | V1 calculated | V1 fitted | C1 calculated | C1 fitted |
| --- | --- | --- | --- | --- |
| (−0.012, −0.007, 0.007) | 1.4937 | 1.4938 | 6.2434 | 6.2435 |
| (−0.009, 0.019, −0.039) | 1.4914 | 1.4928 | 6.2466 | 6.2465 |
| (0.032, −0.047, −0.024) | 1.4921 | 1.4924 | 6.2531 | 6.2532 |
| (0.059, 0.038, −0.102) | 1.4840 | 1.4834 | 6.2762 | 6.2760 |
| (−0.012, −0.007, 0.257) | 1.4674 | 1.4675 | 6.3617 | 6.3611 |
| (−0.009, 0.019, 0.211) | 1.4771 | 1.4770 | 6.3261 | 6.3281 |
| (0.032, −0.047, 0.226) | 1.4710 | 1.4712 | 6.3433 | 6.3448 |
| (0.059, 0.038, 0.148) | 1.4843 | 1.4846 | 6.3065 | 6.3073 |
| (−0.012, 0.159, 0.007) | 1.4812 | 1.4812 | 6.3238 | 6.3236 |
| (−0.009, 0.185, −0.039) | 1.4736 | 1.4732 | 6.3517 | 6.3527 |
| (0.032, 0.12, −0.024) | 1.4831 | 1.4831 | 6.2957 | 6.2956 |
| (0.059, 0.205, −0.102) | 1.4590 | 1.4588 | 6.4073 | 6.4071 |
| (0.155, −0.007, 0.007) | 1.4784 | 1.4782 | 6.3195 | 6.3191 |
| (0.158, 0.019, −0.039) | 1.4738 | 1.4742 | 6.3272 | 6.3275 |
| (0.199, −0.047, −0.024) | 1.4708 | 1.4706 | 6.3655 | 6.3668 |
| (0.226, 0.038, −0.102) | 1.4564 | 1.4564 | 6.4248 | 6.4246 |
| (0.155, −0.174, 0.007) | 1.4726 | 1.4727 | 6.3876 | 6.3878 |
| (0.158, −0.148, −0.039) | 1.4748 | 1.4744 | 6.3711 | 6.3709 |
| (0.199, −0.214, −0.024) | 1.4621 | 1.4615 | 6.4649 | 6.4573 |
| (0.226, −0.129, −0.102) | 1.4599 | 1.4569 | 6.4396 | 6.4353 |

Over all the bands, weighted by how near each level is to its edge, the root mean square miss is 3.3 meV. The series doesn't overshoot the calculated edges.

#### Valleys and band edges

A valley is a minimum of a band's distance from the gap. Minima with a barrier of under 15 meV between them count as one valley, which is placed at a point of symmetry if it holds one, and its depth is that of its lowest point. These lie within 0.3 eV of their edge. Copies are those that symmetry makes, less any that are joined in that way, and more copies or bands hold more carriers at the same energy.

| Carriers | k | Depth (eV) | Copies | Bands |
| --- | --- | --- | --- | --- |
| holes | (0, 0, 0) | 0.000 | 1 | 2 |
| holes | (0, 0.5, 0) | 0.143 | 1 | 1 |
| holes | (0.5, 0, 0) | 0.152 | 1 | 2 |
| holes | (0, 0.5, 0) | 0.159 | 1 | 1 |
| holes | (0.5, 0.5, 0) | 0.184 | 1 | 1 |
| holes | (0.292, 0.292, −0.25) | 0.224 | 2 | 1 |
| electrons | (0, 0, 0) | 0.000 | 1 | 1 |

The highest valence band is 0.14 eV wide among the calculated points, and the lowest conduction band 1.04 eV.

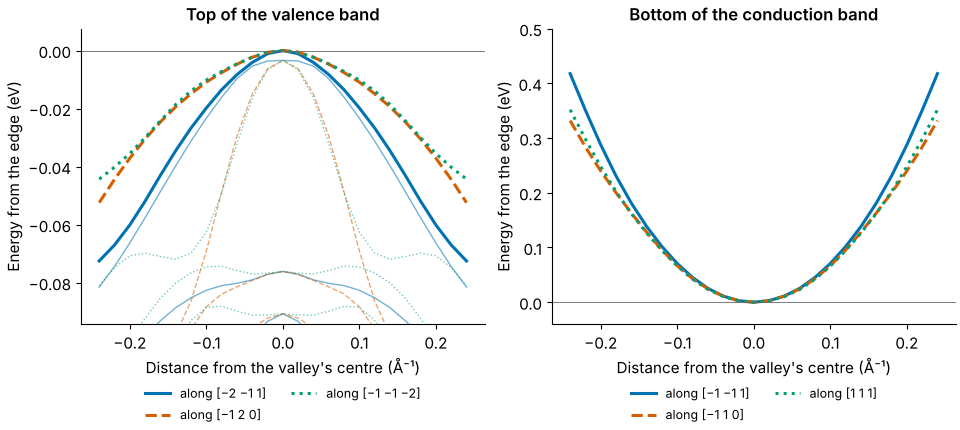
The interpolated bands of ordering F3-11 of BaSr2Br3Cl3 (F3) near each edge, in r²SCAN, along the three principal axes of that side's conductivity. Thick lines are the band at the edge, and thin ones any of the next three that come into view. The two panels have their own scales.

The band at the holes' edge, in eV from that edge, through k = (0, 0, 0):

| Distance (Å⁻¹) | Along [−2 −1 1] | Along [−1 2 0] | Along [−1 −1 −2] |
| --- | --- | --- | --- |
| −0.24 | −0.0725 | −0.0524 | −0.0443 |
| −0.22 | −0.0670 | −0.0444 | −0.0402 |
| −0.20 | −0.0601 | −0.0371 | −0.0355 |
| −0.18 | −0.0519 | −0.0305 | −0.0300 |
| −0.16 | −0.0430 | −0.0246 | −0.0242 |
| −0.14 | −0.0345 | −0.0194 | −0.0186 |
| −0.12 | −0.0267 | −0.0149 | −0.0139 |
| −0.10 | −0.0198 | −0.0109 | −0.0102 |
| −0.08 | −0.0135 | −0.0076 | −0.0072 |
| −0.06 | −0.0083 | −0.0047 | −0.0046 |
| −0.04 | −0.0041 | −0.0023 | −0.0023 |
| −0.02 | −0.0011 | −0.0006 | −0.0006 |
| 0.00 | 0.0000 | 0.0000 | 0.0000 |
| 0.02 | −0.0011 | −0.0006 | −0.0006 |
| 0.04 | −0.0041 | −0.0023 | −0.0023 |
| 0.06 | −0.0083 | −0.0047 | −0.0046 |
| 0.08 | −0.0135 | −0.0076 | −0.0072 |
| 0.10 | −0.0198 | −0.0109 | −0.0102 |
| 0.12 | −0.0267 | −0.0149 | −0.0139 |
| 0.14 | −0.0345 | −0.0194 | −0.0186 |
| 0.16 | −0.0430 | −0.0246 | −0.0242 |
| 0.18 | −0.0519 | −0.0305 | −0.0300 |
| 0.20 | −0.0601 | −0.0371 | −0.0355 |
| 0.22 | −0.0670 | −0.0444 | −0.0402 |
| 0.24 | −0.0725 | −0.0524 | −0.0443 |

Its rise is its mean move away from the gap at ±0.04 Å⁻¹, and a parabola has m/mₑ = 3.81 eV Å² × k² over that rise. These masses are the fitted series' at this one point, and the next section's average over all the warm carriers. A rise that is smaller than the fit's miss of 3.3 meV gives only a rough one.

| Along | Rise (meV) | Mass (mₑ) |
| --- | --- | --- |
| [−2 −1 1] | 4.10 | 1.5 |
| [−1 2 0] | 2.30 | 2.7 |
| [−1 −1 −2] | 2.30 | 2.7 |

The band at the electrons' edge, in eV from that edge, through k = (0, 0, 0):

| Distance (Å⁻¹) | Along [−1 −1 1] | Along [−1 1 0] | Along [1 1 1] |
| --- | --- | --- | --- |
| −0.24 | 0.4178 | 0.3319 | 0.3519 |
| −0.22 | 0.3507 | 0.2835 | 0.2981 |
| −0.20 | 0.2876 | 0.2398 | 0.2478 |
| −0.18 | 0.2307 | 0.2000 | 0.2022 |
| −0.16 | 0.1810 | 0.1630 | 0.1619 |
| −0.14 | 0.1383 | 0.1279 | 0.1263 |
| −0.12 | 0.1017 | 0.0954 | 0.0945 |
| −0.10 | 0.0707 | 0.0667 | 0.0661 |
| −0.08 | 0.0453 | 0.0429 | 0.0421 |
| −0.06 | 0.0254 | 0.0244 | 0.0233 |
| −0.04 | 0.0113 | 0.0110 | 0.0103 |
| −0.02 | 0.0028 | 0.0028 | 0.0026 |
| 0.00 | 0.0000 | 0.0000 | 0.0000 |
| 0.02 | 0.0028 | 0.0028 | 0.0026 |
| 0.04 | 0.0113 | 0.0110 | 0.0103 |
| 0.06 | 0.0254 | 0.0244 | 0.0233 |
| 0.08 | 0.0453 | 0.0429 | 0.0421 |
| 0.10 | 0.0707 | 0.0667 | 0.0661 |
| 0.12 | 0.1017 | 0.0954 | 0.0945 |
| 0.14 | 0.1383 | 0.1279 | 0.1263 |
| 0.16 | 0.1810 | 0.1630 | 0.1619 |
| 0.18 | 0.2307 | 0.2000 | 0.2022 |
| 0.20 | 0.2876 | 0.2398 | 0.2478 |
| 0.22 | 0.3507 | 0.2835 | 0.2981 |
| 0.24 | 0.4178 | 0.3319 | 0.3519 |

Its rises and masses are found in the same way.

| Along | Rise (meV) | Mass (mₑ) |
| --- | --- | --- |
| [−1 −1 1] | 11.30 | 0.54 |
| [−1 1 0] | 11.00 | 0.55 |
| [1 1 1] | 10.30 | 0.59 |

#### Effective masses

The mass that counts for conduction averages over every valley and band that the carriers occupy. With one time τ between collisions, σ = ne²τ/m, so the calculated σ/τ and n give the tensor 1/m without any knowledge of τ.

For holes at 300 K, BoltzTraP2 returned these densities and conductivities, with σ/τ in 10¹⁶ S/(m s):

| Fermi level into the band (eV) | Holes per cm³ | xx | xy | xz | yy | yz | zz |
| --- | --- | --- | --- | --- | --- | --- | --- |
| −0.260 | 1.47×10¹⁶ | 0.0091 | 0.0003 | −0.0010 | 0.0088 | −0.0008 | 0.0070 |
| −0.240 | 3.19×10¹⁶ | 0.0197 | 0.0006 | −0.0021 | 0.0191 | −0.0017 | 0.0151 |
| −0.220 | 6.92×10¹⁶ | 0.0428 | 0.0012 | −0.0045 | 0.0415 | −0.0037 | 0.0327 |
| −0.200 | 1.50×10¹⁷ | 0.0928 | 0.0026 | −0.0098 | 0.0900 | −0.0081 | 0.0709 |
| −0.180 | 3.25×10¹⁷ | 0.2010 | 0.0057 | −0.0213 | 0.1950 | −0.0175 | 0.1538 |
| −0.160 | 7.05×10¹⁷ | 0.4357 | 0.0124 | −0.0461 | 0.4225 | −0.0379 | 0.3332 |
| −0.140 | 1.53×10¹⁸ | 0.9436 | 0.0269 | −0.0998 | 0.9152 | −0.0820 | 0.7216 |
| −0.120 | 3.31×10¹⁸ | 2.0418 | 0.0579 | −0.2159 | 1.9803 | −0.1774 | 1.5608 |
| −0.100 | 7.15×10¹⁸ | 4.4092 | 0.1242 | −0.4661 | 4.2765 | −0.3826 | 3.3682 |
| −0.080 | 1.54×10¹⁹ | 9.4806 | 0.2632 | −1.0018 | 9.1954 | −0.8206 | 7.2312 |
| −0.060 | 3.31×10¹⁹ | 20.2024 | 0.5435 | −2.1327 | 19.5950 | −1.7395 | 15.3594 |
| −0.040 | 7.02×10¹⁹ | 42.2776 | 1.0625 | −4.4539 | 41.0075 | −3.6027 | 31.9299 |

Between those rows, the 1.0×10¹⁷ holes per cm³ of a net doping of 10¹⁷ have this σ/τ, in the same unit:

```
    0.061828     0.001765    -0.006541
    0.001765     0.059967    -0.005379
   -0.006541    -0.005379     0.047290
```

Dividing by ne²/mₑ = 0.2818, also in that unit, gives 1/m in 1/mₑ:

```
    0.21941     0.00626    -0.02321
    0.00626     0.21280    -0.01909
   -0.02321    -0.01909     0.16782
```

Its principal masses are 4.2 along [2 1 −1], 4.8 along [−1 2 0] and 6.5 along [1 1 2]. The conductivity mass of grains side by side is their harmonic mean, 5.00 mₑ. The Fermi level lies 0.210 eV from the edge, inside the gap, where one parabolic band of free electrons would hold 7.30×10¹⁵ per cm³. The density-of-states mass is therefore (1.00×10¹⁷/7.30×10¹⁵)^(2/3) = 5.72 mₑ.

With four different tenths of the k-points left out of the fit, though never the two at the edges, the conductivity mass is 5.094, 4.975, 5.054 and 5.129. Its largest change, 0.13 mₑ, is taken as the error from the sampling.

For electrons at 300 K, BoltzTraP2 returned these densities and conductivities, with σ/τ in 10¹⁶ S/(m s):

| Fermi level into the band (eV) | Electrons per cm³ | xx | xy | xz | yy | yz | zz |
| --- | --- | --- | --- | --- | --- | --- | --- |
| −0.180 | 1.00×10¹⁶ | 0.0493 | 0.0011 | −0.0014 | 0.0497 | −0.0016 | 0.0500 |
| −0.160 | 2.18×10¹⁶ | 0.1069 | 0.0023 | −0.0031 | 0.1077 | −0.0036 | 0.1085 |
| −0.140 | 4.72×10¹⁶ | 0.2316 | 0.0051 | −0.0067 | 0.2333 | −0.0077 | 0.2349 |
| −0.120 | 1.02×10¹⁷ | 0.5012 | 0.0109 | −0.0144 | 0.5048 | −0.0167 | 0.5083 |
| −0.100 | 2.20×10¹⁷ | 1.0820 | 0.0237 | −0.0312 | 1.0898 | −0.0361 | 1.0975 |
| −0.080 | 4.74×10¹⁷ | 2.3255 | 0.0509 | −0.0670 | 2.3423 | −0.0776 | 2.3589 |
| −0.060 | 1.01×10¹⁸ | 4.9508 | 0.1088 | −0.1427 | 4.9868 | −0.1656 | 5.0229 |
| −0.040 | 2.11×10¹⁸ | 10.3423 | 0.2290 | −0.2985 | 10.4188 | −0.3474 | 10.4960 |
| −0.020 | 4.26×10¹⁸ | 20.8635 | 0.4681 | −0.6039 | 21.0223 | −0.7070 | 21.1830 |
| 0.000 | 8.14×10¹⁸ | 39.7720 | 0.9111 | −1.1588 | 40.0897 | −1.3707 | 40.3953 |
| +0.020 | 1.44×10¹⁹ | 70.2276 | 1.6542 | −2.0756 | 70.8278 | −2.4950 | 71.3007 |
| +0.040 | 2.35×10¹⁹ | 113.8940 | 2.7695 | −3.4621 | 114.9430 | −4.2504 | 115.4150 |
| +0.060 | 3.56×10¹⁹ | 170.5380 | 4.2840 | −5.4379 | 172.2180 | −6.8281 | 172.2360 |
| +0.080 | 5.03×10¹⁹ | 238.8100 | 6.2061 | −8.1638 | 241.2750 | −10.4407 | 240.3390 |
| +0.100 | 6.77×10¹⁹ | 317.1760 | 8.5859 | −11.8453 | 320.4990 | −15.2868 | 318.6870 |
| +0.120 | 8.75×10¹⁹ | 404.4160 | 11.5527 | −16.6947 | 408.5730 | −21.5002 | 407.2280 |

Between those rows, the 1.0×10¹⁷ electrons per cm³ of a net doping of 10¹⁷ have this σ/τ, in the same unit:

```
    0.4912     0.0107    -0.0141
    0.0107     0.4947    -0.0164
   -0.0141    -0.0164     0.4982
```

Dividing by ne²/mₑ = 0.2818, also in that unit, gives 1/m in 1/mₑ:

```
    1.743     0.038    -0.050
    0.038     1.756    -0.058
   -0.050    -0.058     1.768
```

Its principal masses are 0.54 along [−1 −1 1], 0.58 along [1 −1 0] and 0.59 along [1 1 1]. The conductivity mass of grains side by side is their harmonic mean, 0.570 mₑ. The Fermi level lies 0.121 eV from the edge, inside the gap, where one parabolic band of free electrons would hold 2.36×10¹⁷ per cm³. The density-of-states mass is therefore (1.00×10¹⁷/2.36×10¹⁷)^(2/3) = 0.564 mₑ.

With four different tenths of the k-points left out of the fit, though never the two at the edges, the conductivity mass is 0.5711, 0.5689, 0.5697 and 0.5709. Its largest change, 0.0015 mₑ, is taken as the error from the sampling. BoltzTraP2's four fits and sums, for both carriers, took 17 s on 4 CPUs (Intel Xeon @ 2.80GHz).

Hotter carriers reach further from the edge, where a band is no longer a parabola and other valleys begin:

| Carriers | T (K) | Lightest | Middle | Heaviest | Conductivity mass | Density-of-states mass |
| --- | --- | --- | --- | --- | --- | --- |
| holes | 300 | 4.23 | 4.78 | 6.47 | 5.00 | 5.72 |
| holes | 600 | 7.28 | 7.75 | 11.8 | 8.54 | 7.21 |
| holes | 900 | 9.77 | 10.4 | 15.6 | 11.4 | 7.49 |
| electrons | 300 | 0.539 | 0.585 | 0.588 | 0.570 | 0.564 |
| electrons | 600 | 0.552 | 0.614 | 0.622 | 0.594 | 0.574 |
| electrons | 900 | 0.565 | 0.641 | 0.659 | 0.619 | 0.585 |

#### The undoped crystal

A band holds carriers as N = 2(m kT/2πħ²)^(3/2) levels at its edge would, with m the density-of-states mass above. Heat then excites nᵢ = √(N_c N_v) exp(−E_g/2kT) of each kind. The gap is 4.749 + 2.035 = 6.784 eV, with the correction from the dielectric-dependent hybrid of r²SCAN, and is kept at its value for atoms at rest. Hybrids differ in how much exact exchange they mix in, and so in the gap. In the calculation of this polymorph's optics, HSE06 widens it by 5.394 − 4.687 = 0.707 eV. That would multiply nᵢ at 300 K by exp((2.035 − 0.707) eV/2kT), which is about 1.4×10¹¹, and shows how uncertain nᵢ is.

| T (K) | N_c (per cm³) | N_v (per cm³) | E_g/2kT | nᵢ (per cm³) | Fermi level above the valence top (eV) |
| --- | --- | --- | --- | --- | --- |
| 300 | 1.06×10¹⁹ | 3.44×10²⁰ | 131.20 | 6.33×10⁻³⁸ | 3.437 |
| 600 | 3.09×10¹⁹ | 1.37×10²¹ | 65.60 | 6.66×10⁻⁹ | 3.490 |
| 900 | 5.83×10¹⁹ | 2.67×10²¹ | 43.73 | 40.1 | 3.540 |

#### The Hall effect

With one kind of carrier alone, a Hall measurement gives n/r in place of the carriers' density n. With one time between collisions, the factor r is 1 for a single parabolic band, and departs from it where bands are warped or where light and heavy carriers conduct together. The sums were taken on a mesh of 55×55×45. For each carrier, S is the sum of v²(−∂f/∂E) along an axis, in 1/mₑ, and A is that of the slopes times the band's curvature in the plane of two axes, in 1/mₑ². For a field along axis 3, r₃ = A₁₂/(S₁S₂), and likewise for the others. None is given where the carriers would have to move along an axis with a mass over 3, since they would hop. A time that changes with energy would raise r. The fit and these sums took 17 s on 16 CPUs (Intel Xeon @ 2.80GHz).

For electrons, axes 1, 2 and 3 lie along [−1 −1 1], [−1 1 0] and [1 1 1].

| T (K) | Per cm³ | S₁ | S₂ | S₃ | A₂₃ | A₁₃ | A₁₂ | r₁ | r₂ | r₃ |
| --- | --- | --- | --- | --- | --- | --- | --- | --- | --- | --- |
| 300 | 10¹⁷ | 1.855 | 1.710 | 1.700 | 2.909 | 3.154 | 3.174 | 1.00 | 1.00 | 1.00 |
| 300 | 10¹⁹ | 1.848 | 1.698 | 1.690 | 2.871 | 3.124 | 3.140 | 1.00 | 1.00 | 1.00 |
| 300 | 10²⁰ | 1.780 | 1.585 | 1.546 | 2.448 | 2.743 | 2.819 | 1.00 | 1.00 | 1.00 |
| 600 | 10¹⁷ | 1.813 | 1.628 | 1.607 | 2.622 | 2.911 | 2.954 | 1.00 | 1.00 | 1.00 |
| 600 | 10¹⁹ | 1.808 | 1.619 | 1.596 | 2.591 | 2.884 | 2.930 | 1.00 | 1.00 | 1.00 |
| 600 | 10²⁰ | 1.780 | 1.548 | 1.518 | 2.350 | 2.692 | 2.754 | 1.00 | 1.00 | 1.00 |
| 900 | 10¹⁷ | 1.767 | 1.560 | 1.519 | 2.387 | 2.690 | 2.769 | 1.01 | 1.00 | 1.00 |
| 900 | 10¹⁹ | 1.763 | 1.554 | 1.512 | 2.366 | 2.671 | 2.753 | 1.01 | 1.00 | 1.00 |
| 900 | 10²⁰ | 1.732 | 1.506 | 1.450 | 2.201 | 2.518 | 2.624 | 1.01 | 1.00 | 1.01 |

### The polymorph's means

Each ordering counts by the share that it stands for at 300 K, among those that have the value.

| Ordering | Share | Holes' mass | Electrons' mass |
| --- | --- | --- | --- |
| F3-1 | 0.152 | 2.69 | 0.572 |
| F3-11 | 0.837 | 5.00 | 0.570 |
| Mean | 0.989 | 4.64 | 0.570 |

#### Limits

A mass's error bar is its largest change when a tenth of the k-points is left out of the fit. That covers the sampling alone, and not the functional or the model. Spin–orbit coupling is left out of F3-11, though heavy elements make up much of a band edge in the run that relaxed the cell, so that side's mass is uncertain. No Boltzmann mobility of F3-1 is given. It would need the static permittivity and the elastic constants of this cell from DFT. Whether the crystal can be doped is a question for its defects.

## Thermoelectric transport

The bands are VASP's, in r²SCAN, with a Hubbard U where the polymorph has one.

### Thermoelectric transport in BaSr2Br3Cl3 (F3)

The values are means over the orderings F3-1 (15%) and F3-11 (84%), by the shares that they stand for at 300 K. The other 1% of the polymorph is left out, and may differ. Each is treated as a perfect crystal, so the scattering by disorder among them is left out. The bands, and any rates of scattering, are those of the calculation of the carriers.

### Ordering F3-1

#### From the bands alone

The Seebeck coefficient S is the mean entropy that a carrier takes with it, over its charge. It depends on how the time between collisions changes with energy, and not on its size, so with few carriers, all of one kind, the bands nearly settle it. Rigid bands are filled to each doping. Two simple models show how much it hangs on the scattering: one time for all carriers, and a rate in proportion to the density of states, as sound waves give. σ/τ is the conductivity for each second of that one time. A mean S is tr(σS)/tr σ, in which each direction counts by its conductivity, so off-diagonal terms can put it outside the three entries shown. The second model's rate can turn the sign of S, which is that model's doing and no prediction. Where heat excites about as many carriers as the doping gives, electrons and holes cancel in S, which then hangs on the gap and on the ratio of their times.

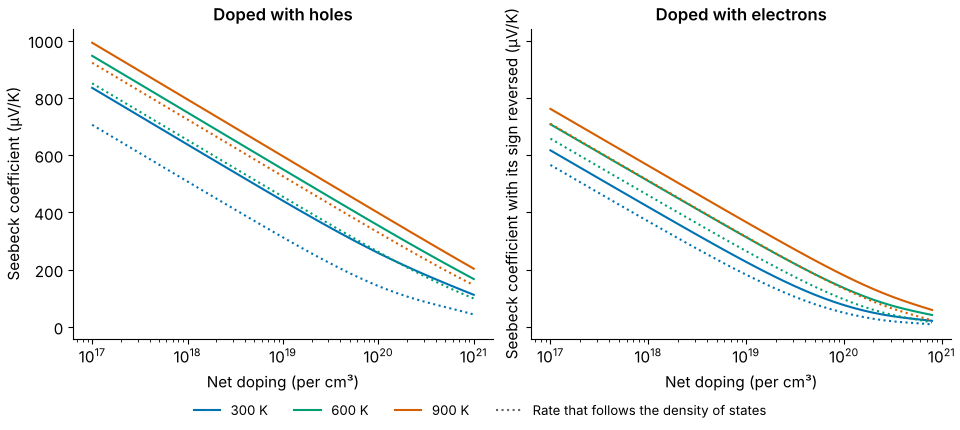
The Seebeck coefficient of ordering F3-1 of BaSr2Br3Cl3 (F3) from its bands alone, for grains side by side. Solid lines give every carrier the same time between collisions, and dotted ones a rate of scattering in proportion to the density of states.

With holes, BoltzTraP2's sums give the following, with S in μV/K:

| T (K) | Net doping per cm³ | Fermi level into the band (eV) | S xx | S yy | S zz | Mean S | Mean S in the second model | σ/τ (S/(m s)) |
| --- | --- | --- | --- | --- | --- | --- | --- | --- |
| 300 | 10¹⁷ | −0.174 | +832 | +832 | +840 | +835 | +706 | 1.05×10¹⁵ |
| 300 | 3×10¹⁷ | −0.146 | +738 | +738 | +746 | +740 | +611 | 3.14×10¹⁵ |
| 300 | 10¹⁸ | −0.115 | +634 | +634 | +642 | +637 | +508 | 1.05×10¹⁶ |
| 300 | 3×10¹⁸ | −0.086 | +540 | +540 | +548 | +543 | +414 | 3.14×10¹⁶ |
| 300 | 10¹⁹ | −0.055 | +438 | +438 | +445 | +441 | +313 | 1.04×10¹⁷ |
| 300 | 3×10¹⁹ | −0.025 | +349 | +349 | +353 | +350 | +225 | 3.08×10¹⁷ |
| 300 | 10²⁰ | +0.010 | +258 | +258 | +258 | +258 | +143 | 9.89×10¹⁷ |
| 300 | 3×10²⁰ | +0.048 | +187 | +187 | +179 | +184 | +89 | 2.80×10¹⁸ |
| 300 | 10²¹ | +0.102 | +116 | +116 | +105 | +112 | +43 | 8.39×10¹⁸ |
| 600 | 10¹⁷ | −0.434 | +949 | +949 | +941 | +947 | +851 | 7.21×10¹⁴ |
| 600 | 3×10¹⁷ | −0.377 | +855 | +855 | +846 | +852 | +756 | 2.16×10¹⁵ |
| 600 | 10¹⁸ | −0.315 | +751 | +751 | +743 | +749 | +652 | 7.21×10¹⁵ |
| 600 | 3×10¹⁸ | −0.258 | +657 | +657 | +648 | +654 | +558 | 2.16×10¹⁶ |
| 600 | 10¹⁹ | −0.196 | +553 | +553 | +544 | +550 | +455 | 7.19×10¹⁶ |
| 600 | 3×10¹⁹ | −0.138 | +459 | +459 | +450 | +456 | +361 | 2.15×10¹⁷ |
| 600 | 10²⁰ | −0.074 | +357 | +357 | +348 | +354 | +262 | 7.07×10¹⁷ |
| 600 | 3×10²⁰ | −0.013 | +266 | +266 | +256 | +263 | +178 | 2.05×10¹⁸ |
| 600 | 10²¹ | +0.062 | +171 | +171 | +160 | +167 | +99 | 6.13×10¹⁸ |
| 900 | 10¹⁷ | −0.721 | +996 | +996 | +984 | +992 | +923 | 5.17×10¹⁴ |
| 900 | 3×10¹⁷ | −0.636 | +901 | +901 | +890 | +898 | +828 | 1.55×10¹⁵ |
| 900 | 10¹⁸ | −0.542 | +798 | +798 | +786 | +794 | +724 | 5.17×10¹⁵ |
| 900 | 3×10¹⁸ | −0.457 | +703 | +703 | +692 | +700 | +630 | 1.55×10¹⁶ |
| 900 | 10¹⁹ | −0.364 | +599 | +599 | +588 | +596 | +526 | 5.16×10¹⁶ |
| 900 | 3×10¹⁹ | −0.278 | +505 | +505 | +493 | +501 | +432 | 1.54×10¹⁷ |
| 900 | 10²⁰ | −0.184 | +401 | +401 | +390 | +398 | +330 | 5.10×10¹⁷ |
| 900 | 3×10²⁰ | −0.096 | +308 | +308 | +296 | +304 | +239 | 1.49×10¹⁸ |
| 900 | 10²¹ | +0.007 | +207 | +207 | +195 | +204 | +146 | 4.58×10¹⁸ |

With four different tenths of the k-points left out of the fit, the mean S at 300 K and 10¹⁹ holes per cm³ is +440.5, +438.4, +440.2 and +439.5.

With electrons, BoltzTraP2's sums give the following, with S in μV/K:

| T (K) | Net doping per cm³ | Fermi level into the band (eV) | S xx | S yy | S zz | Mean S | Mean S in the second model | σ/τ (S/(m s)) |
| --- | --- | --- | --- | --- | --- | --- | --- | --- |
| 300 | 10¹⁷ | −0.120 | −616 | −616 | −618 | −617 | −566 | 4.93×10¹⁵ |
| 300 | 3×10¹⁷ | −0.092 | −521 | −521 | −524 | −522 | −471 | 1.48×10¹⁶ |
| 300 | 10¹⁸ | −0.060 | −418 | −418 | −421 | −419 | −369 | 4.93×10¹⁶ |
| 300 | 3×10¹⁸ | −0.030 | −325 | −325 | −327 | −326 | −277 | 1.48×10¹⁷ |
| 300 | 10¹⁹ | +0.007 | −226 | −226 | −229 | −227 | −183 | 4.90×10¹⁷ |
| 300 | 3×10¹⁹ | +0.051 | −145 | −145 | −148 | −146 | −108 | 1.46×10¹⁸ |
| 300 | 10²⁰ | +0.132 | −75 | −75 | −78 | −76 | −50 | 4.73×10¹⁸ |
| 300 | 3×10²⁰ | +0.272 | −37 | −37 | −41 | −39 | −20 | 1.32×10¹⁹ |
| 600 | 10¹⁷ | −0.296 | −706 | −706 | −711 | −708 | −658 | 4.77×10¹⁵ |
| 600 | 3×10¹⁷ | −0.239 | −611 | −611 | −617 | −613 | −563 | 1.43×10¹⁶ |
| 600 | 10¹⁸ | −0.176 | −508 | −508 | −513 | −510 | −460 | 4.77×10¹⁶ |
| 600 | 3×10¹⁸ | −0.119 | −413 | −413 | −419 | −415 | −366 | 1.43×10¹⁷ |
| 600 | 10¹⁹ | −0.052 | −311 | −311 | −317 | −314 | −265 | 4.76×10¹⁷ |
| 600 | 3×10¹⁹ | +0.016 | −222 | −222 | −228 | −224 | −178 | 1.42×10¹⁸ |
| 600 | 10²⁰ | +0.115 | −134 | −134 | −140 | −136 | −96 | 4.61×10¹⁸ |
| 600 | 3×10²⁰ | +0.263 | −73 | −73 | −80 | −76 | −44 | 1.30×10¹⁹ |
| 900 | 10¹⁷ | −0.493 | −758 | −758 | −767 | −761 | −709 | 4.61×10¹⁵ |
| 900 | 3×10¹⁷ | −0.408 | −663 | −663 | −673 | −667 | −615 | 1.38×10¹⁶ |
| 900 | 10¹⁸ | −0.314 | −560 | −560 | −569 | −563 | −511 | 4.61×10¹⁶ |
| 900 | 3×10¹⁸ | −0.228 | −465 | −465 | −475 | −469 | −417 | 1.38×10¹⁷ |
| 900 | 10¹⁹ | −0.132 | −363 | −363 | −372 | −366 | −315 | 4.59×10¹⁷ |
| 900 | 3×10¹⁹ | −0.038 | −271 | −271 | −280 | −274 | −224 | 1.37×10¹⁸ |
| 900 | 10²⁰ | +0.086 | −176 | −176 | −186 | −180 | −133 | 4.47×10¹⁸ |
| 900 | 3×10²⁰ | +0.247 | −103 | −103 | −116 | −108 | −66 | 1.27×10¹⁹ |

With four different tenths of the k-points left out of the fit, the mean S at 300 K and 10¹⁹ electrons per cm³ is −227.1, −226.8, −227.2 and −227.2.

### Ordering F3-11

#### From the bands alone

The Seebeck coefficient S is the mean entropy that a carrier takes with it, over its charge. It depends on how the time between collisions changes with energy, and not on its size, so with few carriers, all of one kind, the bands nearly settle it. Rigid bands are filled to each doping. Two simple models show how much it hangs on the scattering: one time for all carriers, and a rate in proportion to the density of states, as sound waves give. σ/τ is the conductivity for each second of that one time. A mean S is tr(σS)/tr σ, in which each direction counts by its conductivity, so off-diagonal terms can put it outside the three entries shown. The second model's rate can turn the sign of S, which is that model's doing and no prediction. Where heat excites about as many carriers as the doping gives, electrons and holes cancel in S, which then hangs on the gap and on the ratio of their times.

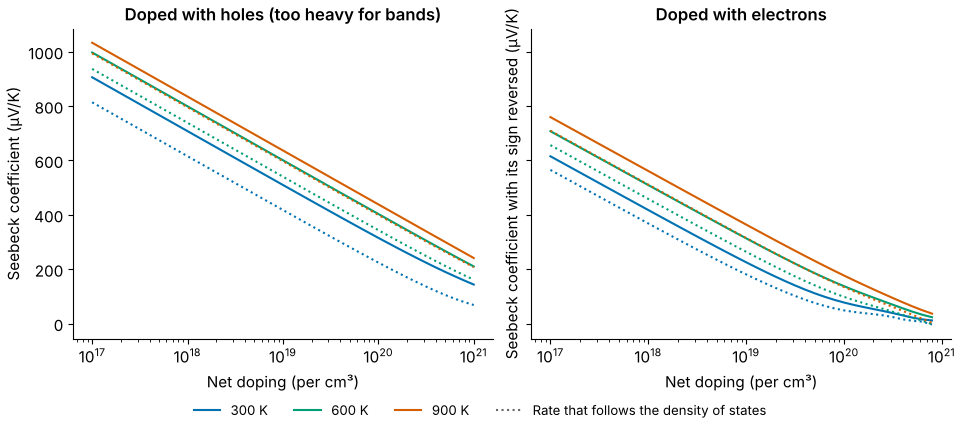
The Seebeck coefficient of ordering F3-11 of BaSr2Br3Cl3 (F3) from its bands alone, for grains side by side. Solid lines give every carrier the same time between collisions, and dotted ones a rate of scattering in proportion to the density of states. Where the carriers are too heavy for bands, the values are only formal.

With holes, which are too heavy for band transport, so that these are formal values, BoltzTraP2's sums give the following, with S in μV/K:

| T (K) | Net doping per cm³ | Fermi level into the band (eV) | S xx | S yy | S zz | Mean S | Mean S in the second model | σ/τ (S/(m s)) |
| --- | --- | --- | --- | --- | --- | --- | --- | --- |
| 300 | 10¹⁷ | −0.210 | +912 | +913 | +890 | +906 | +814 | 5.64×10¹⁴ |
| 300 | 3×10¹⁷ | −0.182 | +818 | +818 | +796 | +812 | +719 | 1.69×10¹⁵ |
| 300 | 10¹⁸ | −0.151 | +714 | +715 | +692 | +708 | +616 | 5.63×10¹⁵ |
| 300 | 3×10¹⁸ | −0.123 | +620 | +620 | +597 | +613 | +521 | 1.69×10¹⁶ |
| 300 | 10¹⁹ | −0.091 | +516 | +517 | +494 | +510 | +418 | 5.61×10¹⁶ |
| 300 | 3×10¹⁹ | −0.063 | +422 | +423 | +400 | +416 | +324 | 1.67×10¹⁷ |
| 300 | 10²⁰ | −0.030 | +321 | +322 | +299 | +315 | +224 | 5.41×10¹⁷ |
| 300 | 3×10²⁰ | +0.001 | +234 | +234 | +213 | +228 | +140 | 1.51×10¹⁸ |
| 300 | 10²¹ | +0.040 | +148 | +148 | +131 | +144 | +68 | 4.12×10¹⁸ |
| 600 | 10¹⁷ | −0.493 | +998 | +999 | +994 | +997 | +937 | 3.30×10¹⁴ |
| 600 | 3×10¹⁷ | −0.436 | +904 | +905 | +900 | +903 | +842 | 9.90×10¹⁴ |
| 600 | 10¹⁸ | −0.374 | +800 | +801 | +796 | +799 | +739 | 3.30×10¹⁵ |
| 600 | 3×10¹⁸ | −0.317 | +705 | +707 | +701 | +705 | +644 | 9.90×10¹⁵ |
| 600 | 10¹⁹ | −0.254 | +602 | +603 | +598 | +601 | +540 | 3.30×10¹⁶ |
| 600 | 3×10¹⁹ | −0.197 | +507 | +508 | +503 | +506 | +446 | 9.86×10¹⁶ |
| 600 | 10²⁰ | −0.135 | +404 | +405 | +400 | +403 | +344 | 3.26×10¹⁷ |
| 600 | 3×10²⁰ | −0.076 | +310 | +312 | +308 | +310 | +253 | 9.54×10¹⁷ |
| 600 | 10²¹ | −0.007 | +210 | +211 | +211 | +210 | +161 | 2.95×10¹⁸ |
| 900 | 10¹⁷ | −0.791 | +1031 | +1032 | +1038 | +1033 | +994 | 2.47×10¹⁴ |
| 900 | 3×10¹⁷ | −0.705 | +937 | +938 | +944 | +939 | +899 | 7.40×10¹⁴ |
| 900 | 10¹⁸ | −0.612 | +833 | +834 | +840 | +835 | +796 | 2.47×10¹⁵ |
| 900 | 3×10¹⁸ | −0.527 | +739 | +740 | +745 | +741 | +701 | 7.40×10¹⁵ |
| 900 | 10¹⁹ | −0.433 | +635 | +636 | +642 | +637 | +597 | 2.47×10¹⁶ |
| 900 | 3×10¹⁹ | −0.348 | +540 | +541 | +547 | +542 | +503 | 7.39×10¹⁶ |
| 900 | 10²⁰ | −0.254 | +437 | +438 | +444 | +439 | +400 | 2.45×10¹⁷ |
| 900 | 3×10²⁰ | −0.167 | +342 | +343 | +350 | +344 | +307 | 7.25×10¹⁷ |
| 900 | 10²¹ | −0.068 | +239 | +240 | +248 | +241 | +208 | 2.30×10¹⁸ |

With four different tenths of the k-points left out of the fit, the mean S at 300 K and 10¹⁹ holes per cm³ is +509.0, +508.7, +507.5 and +510.3.

With electrons, BoltzTraP2's sums give the following, with S in μV/K:

| T (K) | Net doping per cm³ | Fermi level into the band (eV) | S xx | S yy | S zz | Mean S | Mean S in the second model | σ/τ (S/(m s)) |
| --- | --- | --- | --- | --- | --- | --- | --- | --- |
| 300 | 10¹⁷ | −0.121 | −615 | −616 | −615 | −616 | −565 | 4.95×10¹⁵ |
| 300 | 3×10¹⁷ | −0.092 | −521 | −521 | −521 | −521 | −471 | 1.48×10¹⁶ |
| 300 | 10¹⁸ | −0.060 | −418 | −418 | −418 | −418 | −368 | 4.94×10¹⁶ |
| 300 | 3×10¹⁸ | −0.030 | −324 | −325 | −324 | −325 | −276 | 1.48×10¹⁷ |
| 300 | 10¹⁹ | +0.007 | −226 | −226 | −225 | −226 | −181 | 4.92×10¹⁷ |
| 300 | 3×10¹⁹ | +0.051 | −144 | −144 | −143 | −144 | −105 | 1.45×10¹⁸ |
| 300 | 10²⁰ | +0.132 | −76 | −76 | −79 | −77 | −49 | 4.61×10¹⁸ |
| 300 | 3×10²⁰ | +0.270 | −42 | −43 | −36 | −40 | −25 | 1.34×10¹⁹ |
| 600 | 10¹⁷ | −0.296 | −708 | −708 | −707 | −708 | −657 | 4.74×10¹⁵ |
| 600 | 3×10¹⁷ | −0.239 | −613 | −613 | −612 | −613 | −562 | 1.42×10¹⁶ |
| 600 | 10¹⁸ | −0.177 | −510 | −510 | −509 | −510 | −459 | 4.74×10¹⁶ |
| 600 | 3×10¹⁸ | −0.119 | −416 | −416 | −415 | −416 | −365 | 1.42×10¹⁷ |
| 600 | 10¹⁹ | −0.053 | −314 | −314 | −313 | −314 | −264 | 4.72×10¹⁷ |
| 600 | 3×10¹⁹ | +0.015 | −225 | −225 | −224 | −225 | −178 | 1.40×10¹⁸ |
| 600 | 10²⁰ | +0.114 | −138 | −139 | −136 | −138 | −98 | 4.55×10¹⁸ |
| 600 | 3×10²⁰ | +0.262 | −78 | −79 | −59 | −72 | −46 | 1.30×10¹⁹ |
| 900 | 10¹⁷ | −0.494 | −762 | −762 | −754 | −760 | −710 | 4.55×10¹⁵ |
| 900 | 3×10¹⁷ | −0.409 | −667 | −668 | −660 | −665 | −615 | 1.37×10¹⁶ |
| 900 | 10¹⁸ | −0.315 | −563 | −564 | −556 | −561 | −511 | 4.55×10¹⁶ |
| 900 | 3×10¹⁸ | −0.229 | −469 | −470 | −462 | −467 | −417 | 1.36×10¹⁷ |
| 900 | 10¹⁹ | −0.132 | −366 | −367 | −359 | −364 | −315 | 4.54×10¹⁷ |
| 900 | 3×10¹⁹ | −0.038 | −274 | −275 | −266 | −272 | −225 | 1.35×10¹⁸ |
| 900 | 10²⁰ | +0.085 | −180 | −181 | −169 | −177 | −135 | 4.40×10¹⁸ |
| 900 | 3×10²⁰ | +0.247 | −103 | −105 | −83 | −98 | −64 | 1.24×10¹⁹ |

With four different tenths of the k-points left out of the fit, the mean S at 300 K and 10¹⁹ electrons per cm³ is −226.2, −225.1, −225.4 and −226.1.

#### Limits

The error bar on a Seebeck coefficient from the bands alone is its largest change when a tenth of the k-points is left out of the fit. That covers the sampling alone, and not the functional or the model. At the edges HSE06 makes the holes 0.95 times as heavy and the electrons 0.94 times as heavy as r²SCAN does. The mobilities rest on r²SCAN's masses, and where polar phonons rule they go about as the mass to the power −3/2. Spin–orbit coupling is left out of F3-11, though heavy elements make up much of a band edge in the run that relaxed the cell, so that side's mass is uncertain. No power factor of F3-1 is given. It would need the static permittivity and the elastic constants of this cell from DFT. The bands are taken as rigid, and as they are at 0 K. Whether the crystal can be doped so far, or survives these temperatures, isn't decided here.
